# Simulated properties of K2Tl2Ag2Sn9Au3Cl27, polymorph S6 (part 3 of 4)

The nominal charges in K2Tl2Ag2Sn9Au3Cl27 are K +1, Tl +1, Ag +1, Sn +2, Au +1 and Cl -1. A structure search gave the polymorphs and their orderings their names. “The learned potential” is the interatomic potential of that search. PET-MAD and PET-OMat are open learned potentials, and are named wherever they're used. Our DFT code, like VASP, is a plane-wave DFT code. These logs supplement a report on the compound, whose other calculations supply the inputs that aren't derived here.

## NMR shieldings of K2Tl2Ag2Sn9Au3Cl27, polymorph S6

A magnetic field drives currents in the electrons, whose own field at a nucleus is −σB. The shielding tensor σ has principal values σ₁₁ ≤ σ₂₂ ≤ σ₃₃. Their mean is the isotropic shielding, which places a line under fast spinning. The span σ₃₃ − σ₁₁ and the skew, 3(mean − σ₂₂)/span, give the shape of a powder's line at rest. A spectrum shows shifts and not shieldings, δ = σ(reference) − σ, so each reference here is calculated too.

VASP finds the currents by linear response with gauge-including projectors (GIPAW), at a cutoff of 600 eV and with scalar relativity. It has that response neither for hybrids nor with the kinetic-energy density, so the functional is r²SCAN-L, the form of r²SCAN that takes the density's Laplacian in its place, on the structures as r²SCAN+rVV10 relaxed them. Its gaps are too narrow, which tends to stretch the differences between sites. The k-meshes are moved off Γ, which makes them converge faster, and each crystal is run on two. Their difference is the error bar, which leaves out the functional's error, vibrations and spin–orbit coupling. That last omission matters at and beside Sn, Au, Tl.

VASP lists each atom's tensor without and with the field of the sample's own magnetisation. The first is used here, and that field is added for a sphere from the valence electrons' susceptibility, since spherical cores add nothing to another nucleus's isotropic shielding. VASP has two approximations to that susceptibility, and this is the one called vGv, whereas its own second column takes pGv. The tensors are then averaged over the crystal's symmetry, of which VASP may use only a part.

Polymorph S6 has the space group P1 and 45 atoms in its cell. Taken as metals: AgAu3.

For reference, SnCl2, Tl2SnCl6, K2SnCl6, AgAu3 and AgCl are relaxed in the same way and put through the same calculation. They made up the lowest mixture of competing phases at 0 K in the learned potential of the structure search. DFT may favour another mixture, so a sample that split could hold other phases, with other spectra.

### K2Tl2Ag2Sn9Au3Cl27, polymorph S6

Within 0.02 Å its space group is P1, and its cell of 45 atoms has these vectors in Å, which fix x, y and z: a₁ = (10.2082, 0.0000, 0.0000); a₂ = (-1.8769, 10.4029, 0.0000); a₃ = (-0.3891, -3.6916, 12.2586). Each atom's number in VASP's tables for this cell (a supercell has its own), its site and its fractional coordinates are:

```
  1 Cl1   0.56507 0.08242 0.93834
  2 Cl2   0.80964 0.88168 0.92175
  3 Cl3   0.70756 0.04150 0.17942
  4 Cl4   0.58964 0.36395 0.24282
  5 Cl5   0.96391 0.34692 0.30956
  6 Cl6   0.95061 0.16596 0.50555
  7 Cl7   0.11307 0.52459 0.57174
  8 Cl8   0.14232 0.92132 0.57064
  9 Cl9   0.19698 0.91084 0.84987
 10 Cl10  0.47685 0.66293 0.42145
 11 Cl11  0.67933 0.92575 0.61832
 12 Cl12  0.42212 0.72805 0.71027
 13 Cl13  0.29957 0.27162 0.63082
 14 Cl14  0.68826 0.24102 0.69043
 15 Cl15  0.57401 0.51415 0.84091
 16 Cl16  0.65844 0.66314 0.14728
 17 Cl17  0.92450 0.55034 0.80237
 18 Cl18  0.83934 0.64432 0.38923
 19 Cl19  0.98659 0.12155 0.78760
 20 Cl20  0.31865 0.28223 0.96850
 21 Cl21  0.28875 0.58819 0.16888
 22 Cl22  0.24060 0.55882 0.88910
 23 Cl23  0.33126 0.94562 0.14373
 24 Cl24  0.02726 0.84592 0.25803
 25 Cl25  0.06598 0.08774 0.10837
 26 Cl26  0.44875 0.03625 0.43840
 27 Cl27  0.29221 0.27768 0.34542
 28 K1    0.16357 0.66476 0.38644
 29 K2    0.41679 0.04714 0.71131
 30 Ag1   0.07670 0.10269 0.33085
 31 Ag2   0.40915 0.17162 0.10783
 32 Sn1   0.80429 0.11477 0.02775
 33 Sn2   0.90093 0.38210 0.49692
 34 Sn3   0.00811 0.89295 0.72006
 35 Sn4   0.59722 0.68968 0.59350
 36 Sn5   0.75253 0.40339 0.86804
 37 Sn6   0.78183 0.50630 0.19659
 38 Sn7   0.15909 0.43110 0.00963
 39 Sn8   0.09272 0.84254 0.05974
 40 Sn9   0.44724 0.27381 0.49185
 41 Au1   0.90207 0.37179 0.03140
 42 Au2   0.66683 0.44831 0.54975
 43 Au3   0.83768 0.66806 0.66691
 44 Tl1   0.50711 0.78199 0.98129
 45 Tl2   0.71974 0.90338 0.36518
```

| Site | Atoms in the cell | Neighbours (within 1.2 times either atom's nearest, as they are or scaled by covalent radii, with no atom but hydrogen between; a cation among anions lists only those) |
| --- | --- | --- |
| Cl1 | 1 | 1 Sn at 2.59 Å; 1 Ag at 2.78 Å; 1 K at 3.13 Å; 1 Tl at 3.33 Å |
| Cl2 | 1 | 1 Sn at 2.47 Å; 1 Tl at 3.27 Å |
| Cl3 | 1 | 1 Sn at 2.46 Å; 2 Tl at 3.13–3.46 Å |
| Cl4 | 1 | 1 Sn at 2.45 Å; 1 Ag at 2.65 Å |
| Cl5 | 1 | 1 Sn at 2.45 Å; 1 K at 3.47 Å |
| Cl6 | 1 | 1 Sn at 2.46 Å; 1 Ag at 2.60 Å; 1 Tl at 3.34 Å |
| Cl7 | 1 | 1 Sn at 2.41 Å; 1 K at 3.14 Å |
| Cl8 | 1 | 1 Sn at 2.44 Å; 2 K at 3.11–3.15 Å |
| Cl9 | 1 | 1 Sn at 2.45 Å; 1 K at 3.28 Å |
| Cl10 | 1 | 1 Sn at 2.41 Å; 1 K at 3.22 Å; 1 Tl at 3.47 Å |
| Cl11 | 1 | 1 Sn at 2.41 Å; 1 Tl at 3.23 Å; 1 K at 3.29 Å |
| Cl12 | 1 | 1 Sn at 2.38 Å; 1 K at 3.38 Å; 1 Tl at 3.42 Å |
| Cl13 | 1 | 1 Sn at 2.37 Å; 1 K at 3.23 Å |
| Cl14 | 1 | 1 Sn at 2.43 Å; 1 K at 3.21 Å |
| Cl15 | 1 | 1 Sn at 2.40 Å; 1 Tl at 3.11 Å |
| Cl16 | 1 | 1 Sn at 2.45 Å; 2 Tl at 3.16–3.23 Å |
| Cl17 | 1 | 1 Sn at 2.46 Å; 1 Au at 2.62 Å |
| Cl18 | 1 | 1 Sn at 2.48 Å; 1 Tl at 3.27 Å; 1 K at 3.28 Å |
| Cl19 | 1 | 1 Sn at 2.38 Å |
| Cl20 | 1 | 1 Sn at 2.43 Å; 1 Ag at 2.62 Å |
| Cl21 | 1 | 1 Sn at 2.42 Å; 1 K at 3.06 Å |
| Cl22 | 1 | 1 Sn at 2.40 Å; 1 Tl at 3.22 Å |
| Cl23 | 1 | 1 Ag at 2.55 Å; 1 Sn at 2.55 Å; 1 Tl at 3.14 Å |
| Cl24 | 1 | 1 Ag at 2.56 Å; 1 Sn at 2.64 Å; 1 K at 3.30 Å; 1 Tl at 3.55 Å |
| Cl25 | 1 | 1 Sn at 2.56 Å; 1 Ag at 2.81 Å; 1 Sn at 2.92 Å |
| Cl26 | 1 | 1 Sn at 2.42 Å; 1 Tl at 3.36 Å; 1 K at 3.49 Å |
| Cl27 | 1 | 1 Sn at 2.43 Å; 1 Ag at 2.58 Å |
| K1 | 1 | 7 Cl at 3.06–3.47 Å |
| K2 | 1 | 8 Cl at 3.13–3.49 Å |
| Ag1 | 1 | 4 Cl at 2.56–2.81 Å |
| Ag2 | 1 | 4 Cl at 2.55–2.78 Å |
| Sn1 | 1 | 4 Cl at 2.46–2.92 Å |
| Sn2 | 1 | 3 Cl at 2.41–2.46 Å |
| Sn3 | 1 | 3 Cl at 2.38–2.45 Å |
| Sn4 | 1 | 3 Cl at 2.38–2.41 Å |
| Sn5 | 1 | 3 Cl at 2.40–2.46 Å |
| Sn6 | 1 | 3 Cl at 2.45–2.48 Å |
| Sn7 | 1 | 3 Cl at 2.40–2.43 Å |
| Sn8 | 1 | 3 Cl at 2.55–2.64 Å |
| Sn9 | 1 | 3 Cl at 2.37–2.43 Å |
| Au1 | 1 | 4 Sn at 2.63–2.71 Å |
| Au2 | 1 | 3 Sn at 2.58–2.68 Å; 1 Au at 2.67 Å |
| Au3 | 1 | 1 Cl at 2.62 Å |
| Tl1 | 1 | 8 Cl at 3.11–3.46 Å |
| Tl2 | 1 | 8 Cl at 3.13–3.55 Å |

The main mesh makes the crystal repeat after at least 12.8 Å, with 4 k-points. On it r²SCAN-L's least direct gap is 2.31 eV. The ground state ran out of cycles before it met its tolerance, and is used because its last five changed the energy by at most 5.8 μeV per atom. VASP's susceptibility, in 10⁻⁶ cm³ per mole of cells, and its tensors, in ppm, are:

```
Approximate magnetic susceptibility, vGv (10^-6 cm^3/mole)
     1       -728.806076        -13.291440         -4.240495
     2        -13.022134       -723.313003         -0.271968
     3         -5.016534         -0.101038       -735.247629

CSA tensor (J. Mason, Solid State Nucl. Magn. Reson. 2, 285 (1993))
  for chemical shielding  (including the isotropic core contribution)
  BDIR labels direction of applied magnetic field (i.e. B0)
  For BDIR==1, B0 along x-axis, etc.
  Induced field listed along cartesian directions for each BDIR
 ------------------------------------------------------------------------------------------
                 EXCLUDING G=0 CONTRIBUTION              INCLUDING G=0 CONTRIBUTION
 ------------------------------------------------------------------------------------------
  ion  BDIR            X           Y           Z                X           Y           Z
          (   iso_shield        span        skew ) (   iso_shield        span        skew )
 ------------------------------------------------------------------------------------------
    1     1     806.2462    -13.0328     65.8343         816.5399    -12.9450     65.8714
          2     -37.0993    648.0854     16.0526         -36.9785    658.3069     16.0881
          3      61.8140    -11.7440    678.3034          61.8553    -11.7218    688.5641
          (     710.8783    198.5926      0.7596 ) (     721.1370    198.6279      0.7599 )
    2     1     572.8389    -74.7254    -14.3858         583.1326    -74.6376    -14.3487
          2     -43.1869    735.8934    102.7362         -43.0661    746.1149    102.7717
          3      -1.9013    121.8969    646.9066          -1.8601    121.9191    657.1673
          (     651.8796    283.8985      0.6308 ) (     662.1382    283.8079      0.6311 )
    3     1     654.0251      8.4209    -83.5432         664.3188      8.5087    -83.5061
          2      33.5799    659.9254   -146.1462          33.7007    670.1468   -146.1107
          3     -75.7174   -113.1142    714.8671         -75.6762   -113.0919    725.1279
          (     676.2725    306.9888      0.3829 ) (     686.5312    306.9001      0.3837 )
    4     1     738.3394    155.1383    -88.2194         748.6331    155.2261    -88.1823
          2     157.8096    670.7176    -69.5529         157.9304    680.9390    -69.5174
          3     -67.8069    -38.4643    682.9216         -67.7657    -38.4420    693.1824
          (     697.3262    360.9593      0.4515 ) (     707.5848    361.1258      0.4508 )
    5     1     524.5383    -31.4903    -83.4887         534.8320    -31.4025    -83.4516
          2     -72.9060    519.1106    -84.3045         -72.7852    529.3320    -84.2690
          3    -107.9126    -45.6758    774.5448        -107.8714    -45.6536    784.8055
          (     606.0646    382.3352      0.2655 ) (     616.3232    382.1946      0.2664 )
    6     1     665.9534    -99.6130     57.0630         676.2471    -99.5252     57.1001
          2    -113.9094    891.2892     48.2650        -113.7886    901.5107     48.3005
          3      43.0156      8.9962    630.8399          43.0568      9.0184    641.1006
          (     729.3608    364.2252      0.3721 ) (     739.6195    364.1212      0.3714 )
    7     1     734.7423    109.3240     61.6211         745.0360    109.4118     61.6582
          2     102.7423    623.5602    135.3725         102.8631    633.7816    135.4080
          3      66.6200    145.3707    437.2389          66.6612    145.3930    447.4996
          (     598.5138    480.0951      0.0417 ) (     608.7724    480.2525      0.0423 )
    8     1     686.5379     98.6477   -102.0095         696.8316     98.7355   -101.9724
          2      55.1688    656.2224    -72.0268          55.2896    666.4438    -71.9913
          3     -98.7680    -84.5429    757.0255         -98.7268    -84.5206    767.2862
          (     699.9286    287.9139      0.7678 ) (     710.1872    288.0269      0.7664 )
    9     1     732.1518      9.2429    130.8559         742.4455      9.3308    130.8930
          2      12.2527    552.3110    -67.3409          12.3735    562.5325    -67.3054
          3      86.0585    -40.0500    748.9945          86.0997    -40.0277    759.2552
          (     677.8191    323.0984      0.2511 ) (     688.0777    323.1939      0.2508 )
   10     1     618.7063    -19.9919    155.7850         629.0000    -19.9041    155.8221
          2     -19.3604    650.1293    -37.4192         -19.2396    660.3507    -37.3837
          3     174.0273    -60.3970    760.6684         174.0685    -60.3747    770.9291
          (     676.5013    371.4756      0.2999 ) (     686.7599    371.5074      0.2998 )
   11     1     476.5394    -57.1135     69.3317         486.8331    -57.0257     69.3688
          2     -12.1162    813.1456      6.3459         -11.9954    823.3670      6.3814
          3      21.1453     32.8045    429.2213          21.1865     32.8267    439.4820
          (     572.9687    418.3488      0.5035 ) (     583.2274    418.3132      0.5030 )
   12     1     821.2875     65.7813   -141.7401         831.5812     65.8691   -141.7030
          2      33.5296    649.1777     65.2039          33.6504    659.3991     65.2394
          3    -112.2037    103.0663    682.4512        -112.1624    103.0886    692.7119
          (     717.6388    368.3383     -0.0852 ) (     727.8974    368.3941     -0.0858 )
   13     1     727.1809     14.9576   -142.8179         737.4746     15.0454   -142.7808
          2      25.7921    656.3362    -30.1287          25.9129    666.5577    -30.0932
          3    -160.7052    -29.8628    679.3340        -160.6640    -29.8405    689.5947
          (     687.6170    314.0871      0.3470 ) (     697.8756    314.0189      0.3478 )
   14     1     395.0301      4.2599      7.0778         405.3238      4.3477      7.1149
          2     100.0173    590.8622    100.4441         100.1380    601.0836    100.4796
          3      60.5961    101.2488    792.0867          60.6373    101.2711    802.3474
          (     592.6597    458.0677      0.2383 ) (     602.9183    458.1199      0.2384 )
   15     1     710.7086   -135.8730     51.1523         721.0023   -135.7852     51.1894
          2    -164.0012    574.1709    -55.3157        -163.8805    584.3924    -55.2802
          3      29.4754    -47.0399    525.2271          29.5166    -47.0176    535.4878
          (     603.3689    352.1855      0.6925 ) (     613.6275    352.0254      0.6930 )
   16     1     702.5573   -122.4688     11.5000         712.8510   -122.3810     11.5371
          2    -129.2157    677.6784    -26.9007        -129.0949    687.8998    -26.8652
          3      50.7266    -30.6982    593.4772          50.7678    -30.6759    603.7379
          (     657.9043    260.7045      0.8309 ) (     668.1629    260.5093      0.8315 )
   17     1     646.7860    161.2080    -20.4411         657.0797    161.2958    -20.4040
          2      56.0745    578.2569   -267.1484          56.1952    588.4783   -267.1128
          3     -64.7445   -104.2084    614.5184         -64.7032   -104.1862    624.7791
          (     613.1871    443.4172      0.0835 ) (     623.4457    443.4694      0.0833 )
   18     1     450.8331     90.0862    -26.4769         461.1268     90.1740    -26.4398
          2     113.1693    601.2995     56.2750         113.2901    611.5209     56.3105
          3       6.1496     20.3915    782.9921           6.1908     20.4138    793.2528
          (     611.7082    393.3032     -0.2632 ) (     621.9669    393.3815     -0.2635 )
   19     1     584.4915    -93.3951     -6.1630         594.7852    -93.3073     -6.1259
          2     -98.3253    801.8939     80.5366         -98.2045    812.1153     80.5721
          3     -45.2519     91.4500    679.3706         -45.2107     91.4723    689.6313
          (     688.5853    330.5450      0.4458 ) (     698.8439    330.3847      0.4462 )
   20     1     849.0233   -136.7476    -65.8027         859.3170   -136.6598    -65.7656
          2    -116.1904    718.7802     36.4771        -116.0696    729.0017     36.5126
          3     -45.1531     40.4132    697.6938         -45.1118     40.4354    707.9545
          (     755.1658    303.2803      0.7467 ) (     765.4244    303.1368      0.7469 )
   21     1     660.2960     47.9644    121.5516         670.5897     48.0522    121.5888
          2      36.2555    665.7551    101.1383          36.3763    675.9765    101.1738
          3     111.4088    108.1306    756.2024         111.4500    108.1529    766.4631
          (     694.0845    318.0576      0.6802 ) (     704.3431    318.1333      0.6811 )
   22     1     578.7957     78.5349    -70.3859         589.0894     78.6227    -70.3488
          2      77.0084    721.1299   -136.5019          77.1292    731.3514   -136.4664
          3     -42.6227    -89.7024    658.8632         -42.5815    -89.6802    669.1239
          (     652.9296    298.7479      0.8043 ) (     663.1882    298.7719      0.8040 )
   23     1     846.0405     33.7269     38.7904         856.3342     33.8147     38.8275
          2       2.8741    644.9139      3.6135           2.9949    655.1354      3.6490
          3      62.5783      2.3153    683.0344          62.6195      2.3375    693.2952
          (     724.6630    218.9078      0.7663 ) (     734.9216    219.0336      0.7661 )
   24     1     668.0291      0.2973    -70.4599         678.3228      0.3851    -70.4228
          2      14.4282    659.5319    -69.0673          14.5490    669.7533    -69.0318
          3     -58.9818    -77.4676    908.5812         -58.9405    -77.4453    918.8419
          (     745.3807    309.0732      0.8479 ) (     755.6393    308.9690      0.8489 )
   25     1     517.2307   -100.1549     43.6164         527.5244   -100.0671     43.6535
          2     -58.6879    679.7738     49.8537         -58.5671    689.9953     49.8892
          3      -7.7328     39.8560    484.7807          -7.6916     39.8783    495.0414
          (     560.5951    268.5379      0.5045 ) (     570.8537    268.4433      0.5037 )
   26     1     691.9505    -68.2786    -44.6159         702.2442    -68.1907    -44.5788
          2     -90.3750    872.5694     89.8427         -90.2542    882.7908     89.8782
          3     -23.1718     86.5351    622.9767         -23.1306     86.5574    633.2374
          (     729.1655    337.3697      0.5967 ) (     739.4242    337.3019      0.5960 )
   27     1     769.0453    -43.7293    106.8141         779.3390    -43.6415    106.8512
          2     -46.0721    548.3490    -14.4986         -45.9513    558.5705    -14.4631
          3     120.8100    -24.9487    788.0535         120.8513    -24.9264    798.3142
          (     701.8159    359.0144      0.2878 ) (     712.0746    359.0409      0.2881 )
   28     1    1206.1382     -2.4922    -11.0380        1216.4319     -2.4044    -11.0009
          2      -0.5873   1192.9556     -1.4738          -0.4665   1203.1770     -1.4383
          3     -14.8773     -1.9188   1215.6075         -14.8360     -1.8966   1225.8682
          (    1204.9004     32.7061      0.6280 ) (    1215.1590     32.6328      0.6320 )
   29     1    1213.2822      5.1137     13.4578        1223.5759      5.2015     13.4949
          2       5.5156   1192.8574     -7.5593           5.6364   1203.0789     -7.5238
          3      10.5411    -13.7898   1208.0201          10.5823    -13.7675   1218.2808
          (    1204.7199     39.6567     -0.2044 ) (    1214.9785     39.7617     -0.2059 )
   30     1    3355.8666    218.0347   -184.9599        3366.1603    218.1225   -184.9228
          2     208.0329   3550.7337    183.0199         208.1536   3560.9552    183.0554
          3    -183.2289    181.7640   3344.4816        -183.1877    181.7863   3354.7423
          (    3417.0273    681.6491     -0.5036 ) (    3427.2859    681.7634     -0.5034 )
   31     1    3253.1660     92.6610     85.0894        3263.4597     92.7488     85.1265
          2      63.1015   3633.4848    -74.8873          63.2223   3643.7063    -74.8518
          3      83.9406    -71.8576   3490.1173          83.9818    -71.8354   3500.3780
          (    3458.9227    464.5470     -0.2918 ) (    3469.1813    464.5493     -0.2922 )
   32     1    2756.3111    193.9987    -90.3328        2766.6048    194.0865    -90.2957
          2     208.1459   3345.1561    -14.9525         208.2667   3355.3775    -14.9169
          3    -114.4973    -28.4368   2843.0583        -114.4560    -28.4146   2853.3190
          (    2981.5085    761.8438      0.3898 ) (    2991.7671    761.8616      0.3899 )
   33     1    3161.6194    -20.2389    -47.9960        3171.9131    -20.1511    -47.9589
          2     -28.6181   2593.3636     60.6100         -28.4973   2603.5851     60.6456
          3     -82.0714     45.8014   2480.5574         -82.0302     45.8237   2490.8181
          (    2745.1801    713.6745      0.5655 ) (    2755.4387    713.7124      0.5654 )
   34     1    2674.8089    249.8410    112.4591        2685.1026    249.9288    112.4962
          2     227.3339   3023.3885    105.5289         227.4547   3033.6100    105.5645
          3     126.2830    130.1266   2503.7002         126.3243    130.1488   2513.9609
          (    2733.9659    739.7907      0.6348 ) (    2744.2245    739.8961      0.6349 )
   35     1    2857.4334   -245.9152     63.8058        2867.7271   -245.8274     63.8430
          2    -192.8042   2650.4237     67.1367        -192.6834   2660.6452     67.1722
          3      29.4974     47.7252   2419.1709          29.5386     47.7475   2429.4316
          (    2642.3427    618.1813      0.4385 ) (    2652.6013    618.1204      0.4381 )
   36     1    2670.6450    -93.0067    206.3934        2680.9387    -92.9189    206.4305
          2    -138.1211   2667.3813   -194.0961        -138.0003   2677.6028   -194.0606
          3     192.2103   -209.6994   2956.1962         192.2515   -209.6772   2966.4569
          (    2764.7408    613.6004      0.9312 ) (    2774.9994    613.4702      0.9317 )
   37     1    3041.5091    -51.4242   -315.7606        3051.8029    -51.3364   -315.7235
          2     -40.4271   2670.7530     78.6272         -40.3063   2680.9745     78.6628
          3    -264.1502    131.5870   2798.5863        -264.1090    131.6093   2808.8470
          (    2836.9495    686.4922      0.6156 ) (    2847.2081    686.5079      0.6152 )
   38     1    3032.7328    200.8299    -65.5760        3043.0265    200.9177    -65.5389
          2     174.2945   2584.7074    -18.1924         174.4152   2594.9288    -18.1569
          3     -56.6537    -33.2242   2429.1124         -56.6125    -33.2020   2439.3731
          (    2682.1842    684.8193      0.7251 ) (    2692.4428    684.8899      0.7254 )
   39     1    3043.1629     48.8051     45.2847        3053.4567     48.8929     45.3218
          2      84.9307   3192.6588    218.0250          85.0515   3202.8803    218.0605
          3      30.8062    164.2958   3343.2194          30.8474    164.3180   3353.4801
          (    3193.0137    473.5646      0.6902 ) (    3203.2723    473.6781      0.6899 )
   40     1    2826.2626    239.8957     28.8120        2836.5563    239.9835     28.8491
          2     287.0755   2685.6249    100.4825         287.1963   2695.8463    100.5180
          3       2.6404     95.2256   2399.7556           2.6816     95.2478   2410.0163
          (    2637.2144    681.1724      0.5207 ) (    2647.4730    681.3206      0.5210 )
   41     1    6376.4684   -138.6085   -217.1500        6386.7621   -138.5207   -217.1129
          2     -42.7025   5913.4663     14.7122         -42.5817   5923.6878     14.7477
          3     -76.9158    -14.5602   6185.0705         -76.8746    -14.5380   6195.3312
          (    6158.3351    574.3903      0.2324 ) (    6168.5937    574.3451      0.2324 )
   42     1    6750.4340    -14.6300    332.5301        6760.7277    -14.5421    332.5672
          2     156.5428   6656.1582    674.5546         156.6636   6666.3796    674.5901
          3     428.6956    656.0750   5772.2971         428.7368    656.0973   5782.5578
          (    6392.9631   1823.1211     -0.4364 ) (    6403.2217   1823.2531     -0.4362 )
   43     1    6946.0769    193.6815    964.5788        6956.3706    193.7693    964.6159
          2     183.8251   6766.2470    627.0584         183.9458   6776.4684    627.0939
          3    1074.5045    534.9059   5584.5278        1074.5457    534.9281   5594.7885
          (    6432.2839   2774.8316     -0.2329 ) (    6442.5425   2774.9701     -0.2328 )
   44     1    9961.0827    -21.4272    -77.1449        9971.3764    -21.3394    -77.1078
          2       4.0675   9966.9264     83.3001           4.1883   9977.1478     83.3356
          3     -69.3264     58.1504   9920.6362         -69.2852     58.1726   9930.8969
          (    9949.5484    210.2443     -0.0835 ) (    9959.8070    210.2002     -0.0849 )
   45     1    9892.8556      3.5724     12.2197        9903.1493      3.6602     12.2568
          2     -30.0318   9974.1942     16.7535         -29.9111   9984.4157     16.7890
          3       2.4624     -2.5414  10089.5836           2.5036     -2.5191  10099.8443
          (    9985.5445    199.8305      0.1434 ) (    9995.8031    199.7765      0.1445 )
```

The susceptibility's mean is -729.1. For a cell of 1301.8 Å³ that is -0.930×10⁻⁶ by volume, so the sample's own field adds −(8π/3) × (-0.930) = 7.79 ppm. Atom 1's tensor without that term has the diagonal 806.25, 648.09, 678.30, whose mean is 710.88. With the term, and averaged over like atoms, Cl1 has 718.67 ppm. Like atoms differ by at most 0.00 ppm before they are averaged.

| Site | σ₁₁ | σ₂₂ | σ₃₃ | Isotropic |
| --- | --- | --- | --- | --- |
| Cl1 | 644.5 | 668.3 | 843.1 | 718.7 |
| Cl2 | 547.6 | 600.0 | 831.4 | 659.7 |
| Cl3 | 550.2 | 644.7 | 857.2 | 684.1 |
| Cl4 | 551.6 | 650.9 | 912.8 | 705.1 |
| Cl5 | 439.7 | 579.9 | 822.0 | 613.9 |
| Cl6 | 577.7 | 692.1 | 941.7 | 737.2 |
| Cl7 | 369.6 | 599.5 | 849.8 | 606.3 |
| Cl8 | 600.4 | 634.2 | 888.6 | 707.7 |
| Cl9 | 537.5 | 658.6 | 860.7 | 685.6 |
| Cl10 | 517.1 | 647.1 | 888.7 | 684.3 |
| Cl11 | 406.7 | 510.6 | 825.0 | 580.8 |
| Cl12 | 536.0 | 736.0 | 904.3 | 725.4 |
| Cl13 | 556.6 | 659.0 | 870.6 | 695.4 |
| Cl14 | 389.5 | 564.1 | 847.7 | 600.5 |
| Cl15 | 475.8 | 529.9 | 827.8 | 611.2 |
| Cl16 | 571.6 | 593.5 | 832.0 | 665.7 |
| Cl17 | 405.4 | 608.7 | 848.9 | 621.0 |
| Cl18 | 405.5 | 654.1 | 799.0 | 619.5 |
| Cl19 | 555.7 | 647.3 | 886.1 | 696.4 |
| Cl20 | 649.1 | 687.6 | 952.2 | 763.0 |
| Cl21 | 579.0 | 629.6 | 897.1 | 701.9 |
| Cl22 | 551.3 | 580.7 | 850.2 | 660.7 |
| Cl23 | 650.9 | 676.6 | 869.9 | 732.5 |
| Cl24 | 642.4 | 665.7 | 951.4 | 753.2 |
| Cl25 | 456.7 | 523.3 | 725.1 | 568.4 |
| Cl26 | 601.9 | 669.9 | 939.1 | 737.0 |
| Cl27 | 547.3 | 675.1 | 906.4 | 709.6 |
| K1 | 1199.8 | 1205.8 | 1232.5 | 1212.7 |
| K2 | 1191.2 | 1215.3 | 1231.0 | 1212.5 |
| Ag1 | 3026.7 | 3539.2 | 3708.5 | 3424.8 |
| Ag2 | 3211.8 | 3512.0 | 3676.4 | 3466.7 |
| Sn1 | 2657.9 | 2890.3 | 3419.7 | 2989.3 |
| Sn2 | 2463.4 | 2618.4 | 3177.0 | 2753.0 |
| Sn3 | 2450.1 | 2585.1 | 3190.0 | 2741.8 |
| Sn4 | 2386.3 | 2559.9 | 3004.3 | 2650.1 |
| Sn5 | 2561.1 | 2582.0 | 3174.6 | 2772.5 |
| Sn6 | 2571.9 | 2704.0 | 3258.4 | 2844.7 |
| Sn7 | 2430.4 | 2524.3 | 3115.2 | 2690.0 |
| Sn8 | 3018.4 | 3091.9 | 3492.1 | 3200.8 |
| Sn9 | 2363.6 | 2526.6 | 3044.8 | 2645.0 |
| Au1 | 5901.2 | 6121.7 | 6475.5 | 6166.1 |
| Au2 | 5356.6 | 6665.8 | 7179.8 | 6400.8 |
| Au3 | 4945.0 | 6655.4 | 7719.9 | 6440.1 |
| Tl1 | 9849.3 | 9963.3 | 10059.4 | 9957.3 |
| Tl2 | 9898.2 | 9983.7 | 10098.1 | 9993.3 |

The coarser mesh makes the crystal repeat after at least 10.2 Å, with 1 k-points. On it r²SCAN-L's least direct gap is 2.40 eV. The ground state ran out of cycles before it met its tolerance, and is used because its last five changed the energy by at most 4.2 μeV per atom. VASP's susceptibility, in 10⁻⁶ cm³ per mole of cells, and its tensors, in ppm, are:

```
Approximate magnetic susceptibility, vGv (10^-6 cm^3/mole)
     1       -735.047345         28.595715         -0.533253
     2         28.911259       -711.793602         27.450531
     3         -0.271320         27.078814       -680.062653

CSA tensor (J. Mason, Solid State Nucl. Magn. Reson. 2, 285 (1993))
  for chemical shielding  (including the isotropic core contribution)
  BDIR labels direction of applied magnetic field (i.e. B0)
  For BDIR==1, B0 along x-axis, etc.
  Induced field listed along cartesian directions for each BDIR
 ------------------------------------------------------------------------------------------
                 EXCLUDING G=0 CONTRIBUTION              INCLUDING G=0 CONTRIBUTION
 ------------------------------------------------------------------------------------------
  ion  BDIR            X           Y           Z                X           Y           Z
          (   iso_shield        span        skew ) (   iso_shield        span        skew )
 ------------------------------------------------------------------------------------------
    1     1     779.2268     -1.6384    187.0354         789.6548     -1.9705    186.9839
          2     -70.1410    768.2119    -81.0415         -70.4354    778.2720    -81.2493
          3      67.6071   -254.2379   1044.3323          67.4948   -254.4906   1053.8059
          (     863.9237    486.3265      0.7441 ) (     873.9109    486.1974      0.7434 )
    2     1     770.7442    -63.8927     -4.3682         781.1723    -64.2249     -4.4197
          2     -69.1948    697.7301     46.6489         -69.4893    707.7902     46.4411
          3      67.5361    101.0085    712.9066          67.4238    100.7558    722.3801
          (     727.1270    210.7383     -0.5830 ) (     737.1142    211.3086     -0.5738 )
    3     1     740.8827      3.7989    -65.4317         751.3108      3.4668    -65.4833
          2    -140.5126    772.3653   -111.1634        -140.8070    782.4254   -111.3712
          3    -100.9899    -69.3827    766.9869        -101.1022    -69.6354    776.4604
          (     760.0783    263.0029     -0.6891 ) (     770.0655    263.3396     -0.6936 )
    4     1     752.5879    203.9870    -21.2422         763.0159    203.6549    -21.2937
          2      -1.0328    957.2389    -25.4099          -1.3272    967.2990    -25.6177
          3     -81.6242     77.5971    768.7385         -81.7365     77.3444    778.2121
          (     826.1884    323.7464      0.2049 ) (     836.1757    323.3317      0.2071 )
    5     1     475.5299    -73.2366    -72.5338         485.9580    -73.5687    -72.5853
          2     -70.3626    718.6159    -96.1291         -70.6570    728.6760    -96.3369
          3      16.3412    -25.9454    738.0098          16.2289    -26.1981    747.4834
          (     644.0519    343.2015     -0.4059 ) (     654.0391    343.0558     -0.4043 )
    6     1     686.8405    -92.3176     62.3204         697.2686    -92.6497     62.2689
          2     -70.1803    918.2712    -47.5538         -70.4747    928.3313    -47.7616
          3      47.6777     -9.7272    987.7146          47.5654     -9.9799    997.1882
          (     864.2755    363.5329     -0.4495 ) (     874.2627    363.1456     -0.4488 )
    7     1     717.2305    105.1453     94.4234         727.6586    104.8131     94.3719
          2      74.6860    606.1793    186.2062          74.3916    616.2394    185.9984
          3     105.3885    134.9309    404.5486         105.2762    134.6782    414.0222
          (     575.9861    525.1622     -0.0334 ) (     585.9734    525.1713     -0.0358 )
    8     1     711.5854    115.9192   -108.6703         722.0135    115.5871   -108.7218
          2      32.6172    662.0707    -29.8791          32.3227    672.1308    -30.0869
          3    -103.8488    -50.2529    798.7338        -103.9611    -50.5056    808.2074
          (     724.1300    293.1572      0.4892 ) (     734.1172    292.5198      0.4952 )
    9     1     780.6110    -16.9472     76.7075         791.0390    -17.2794     76.6560
          2      91.7297    914.7011   -326.8475          91.4353    924.7612   -327.0553
          3      56.9010   -233.1271    852.4830          56.7887   -233.3798    861.9565
          (     849.2650    591.3360      0.2142 ) (     859.2522    591.5980      0.2133 )
   10     1     514.8827    -16.0550    199.2458         525.3107    -16.3871    199.1943
          2     -51.0246    826.5706     70.3969         -51.3190    836.6307     70.1891
          3     268.5271    -29.7731    684.6213         268.4148    -30.0258    694.0949
          (     675.3582    501.1695     -0.9222 ) (     685.3454    500.8350     -0.9226 )
   11     1     456.3714    -89.6591    -21.7012         466.7995    -89.9912    -21.7527
          2     -29.5537    792.6744    -16.3806         -29.8481    802.7345    -16.5884
          3       7.0625     -7.5604    557.1357           6.9501     -7.8131    566.6092
          (     602.0605    358.0266      0.3738 ) (     612.0477    357.9337      0.3781 )
   12     1     824.6297     84.8007    -81.9420         835.0577     84.4686    -81.9935
          2      58.9521    965.0917   -136.7969          58.6576    975.1518   -137.0048
          3     -65.6845   -170.4285   1017.2599         -65.7969   -170.6812   1026.7334
          (     935.6604    383.4910      0.7756 ) (     945.6476    382.8402      0.7808 )
   13     1     730.9309     25.0022   -171.5265         741.3590     24.6700   -171.5780
          2      28.3674    697.1255     18.1754          28.0730    707.1856     17.9676
          3    -111.2622    -19.3160    803.7695        -111.3745    -19.5687    813.2431
          (     743.9420    298.6891      0.4295 ) (     753.9292    298.4110      0.4312 )
   14     1     411.1565    121.4589    -29.1709         421.5845    121.1267    -29.2224
          2      39.0084    668.2658     76.7053          38.7140    678.3259     76.4975
          3     -66.2635     33.1155    814.8814         -66.3758     32.8628    824.3550
          (     631.4346    454.6887     -0.3241 ) (     641.4218    453.5575     -0.3250 )
   15     1     661.1661   -153.5508   -162.5210         671.5942   -153.8829   -162.5725
          2    -138.8257    739.3617     25.6465        -139.1201    749.4218     25.4387
          3    -164.0351    -90.0446    816.8063        -164.1474    -90.2973    826.2799
          (     739.1114    457.6234     -0.3983 ) (     749.0986    457.7988     -0.3995 )
   16     1     860.7366     48.9964    -19.7624         871.1647     48.6642    -19.8139
          2    -108.3394    693.7581    -60.2326        -108.6338    703.8181    -60.4404
          3      79.4549    -21.2245    627.2250          79.3425    -21.4772    636.6986
          (     727.2399    264.3575      0.2722 ) (     737.2271    265.4318      0.2706 )
   17     1     661.3177    357.4077    233.4201         671.7457    357.0756    233.3686
          2     -10.9980    723.9195   -162.7331         -11.2925    733.9796   -162.9409
          3     151.4006    -72.5691    614.8764         151.2883    -72.8219    624.3500
          (     666.7045    540.9151     -0.6628 ) (     676.6918    540.6595     -0.6635 )
   18     1     359.9279     22.5149    -37.2795         370.3559     22.1828    -37.3311
          2     119.0365    627.5032     35.7243         118.7421    637.5633     35.5165
          3     126.8019    -26.0949    772.9675         126.6896    -26.3476    782.4410
          (     586.7995    440.6086     -0.3848 ) (     596.7868    439.4888     -0.3858 )
   19     1     702.6486   -144.2130    172.4430         713.0766   -144.5451    172.3915
          2    -232.4082    866.1175   -121.6207        -232.7027    876.1776   -121.8285
          3      32.3780     32.2166    827.1241          32.2657     31.9639    836.5977
          (     798.6300    470.0489      0.0015 ) (     808.6173    470.3455      0.0051 )
   20     1     924.0997   -140.3895    -36.3492         934.5277   -140.7216    -36.4007
          2     -47.4067    922.5619     20.1971         -47.7012    932.6220     19.9893
          3     -74.2517    -66.4614    809.0540         -74.3640    -66.7141    818.5276
          (     885.2385    258.2246      0.1299 ) (     895.2258    259.2867      0.1297 )
   21     1     703.2423     44.4975    125.0473         713.6703     44.1654    124.9957
          2      33.0770    746.2525     71.8365          32.7825    756.3126     71.6287
          3      92.2688     43.6432    822.0763          92.1565     43.3905    831.5499
          (     757.1904    276.4361      0.4269 ) (     767.1776    275.6240      0.4256 )
   22     1     726.0513     63.9535     12.5612         736.4794     63.6214     12.5097
          2     243.8922    767.2376   -112.3227         243.5977    777.2977   -112.5305
          3     149.7116    -22.2262    958.3157         149.5993    -22.4789    967.7892
          (     817.2015    423.2529     -0.6000 ) (     827.1888    422.3727     -0.6008 )
   23     1     861.3355     47.3518     76.1087         871.7636     47.0197     76.0572
          2       6.4845    692.4106   -141.6700           6.1900    702.4707   -141.8778
          3     -22.2368     25.8711    643.2480         -22.3491     25.6184    652.7216
          (     732.3314    267.4715      0.0225 ) (     742.3186    268.2619      0.0210 )
   24     1     625.4531     25.4740    -94.3879         635.8812     25.1418    -94.4394
          2      -8.1187    669.9673    -77.3627          -8.4132    680.0274    -77.5705
          3    -102.8370    -48.7802    923.7270        -102.9493    -49.0329    933.2006
          (     739.7158    372.4270      0.6572 ) (     749.7030    371.9284      0.6570 )
   25     1     477.8766   -120.2424    115.8812         488.3047   -120.5745    115.8297
          2       4.1992    706.7093     -9.7655           3.9047    716.7694     -9.9733
          3      -7.1395    156.2558    459.9025          -7.2519    156.0031    469.3761
          (     548.1628    347.4579      0.2090 ) (     558.1501    347.5687      0.2091 )
   26     1     801.4836   -107.2426     38.7076         811.9117   -107.5747     38.6561
          2    -156.9375    908.8286    -77.1952        -157.2320    918.8887    -77.4030
          3      56.3340     26.5913    895.8780          56.2216     26.3386    905.3516
          (     868.7301    307.7463     -0.1141 ) (     878.7173    308.1080     -0.1087 )
   27     1     797.1107    -41.8872     90.7159         807.5388    -42.2193     90.6644
          2     -58.0318    689.0698     -2.8291         -58.3262    699.1299     -3.0369
          3      82.9591    -42.2439    859.4119          82.8468    -42.4966    868.8854
          (     781.8641    261.2378      0.4004 ) (     791.8514    261.2088      0.3986 )
   28     1    1207.5318     -8.3138    -11.9311        1217.9599     -8.6459    -11.9827
          2       2.4745   1203.8202     -3.4299           2.1801   1213.8803     -3.6377
          3     -14.7212      1.2784   1226.6765         -14.8336      1.0257   1236.1501
          (    1212.6762     34.7209      0.6014 ) (    1222.6634     34.6796      0.5637 )
   29     1    1212.8012      3.7475     13.6038        1223.2293      3.4154     13.5523
          2      10.2565   1197.5184    -10.0178           9.9620   1207.5784    -10.2256
          3       8.3528    -15.4348   1210.2933           8.2405    -15.6875   1219.7669
          (    1206.8710     38.6038     -0.4586 ) (    1216.8582     38.6011     -0.4612 )
   30     1    3356.5008    204.9831   -198.5528        3366.9289    204.6510   -198.6043
          2     288.6784   3502.2613    197.7322         288.3840   3512.3214    197.5243
          3    -289.9215    232.8705   3326.2037        -290.0338    232.6177   3335.6773
          (    3394.9886    775.7916     -0.7106 ) (    3404.9758    775.3505     -0.7108 )
   31     1    3276.6331     91.6308     33.5115        3287.0612     91.2987     33.4600
          2     151.8921   3659.5817   -118.9451         151.5977   3669.6418   -119.1529
          3     376.5040   -105.0449   3375.3284         376.3917   -105.2976   3384.8020
          (    3437.1811    637.5109     -0.4650 ) (    3447.1683    637.3751     -0.4639 )
   32     1    2794.7976    161.2000    -81.2906        2805.2257    160.8679    -81.3422
          2     197.3672   3349.6555     60.1434         197.0728   3359.7156     59.9356
          3     -87.2117    -20.0127   2922.6995         -87.3241    -20.2654   2932.1731
          (    3022.3842    695.3927      0.2805 ) (    3032.3715    694.9111      0.2822 )
   33     1    3179.9715    -28.8545    -10.4241        3190.3995    -29.1867    -10.4756
          2     -21.7547   2657.4379     60.9898         -22.0491   2667.4980     60.7820
          3     -94.2708    -20.0988   2553.5855         -94.3831    -20.3516   2563.0591
          (    2796.9983    639.4832      0.6469 ) (    2806.9855    640.3837      0.6463 )
   34     1    2714.0817    255.9719     50.3652        2724.5098    255.6398     50.3137
          2     194.7868   3053.8980     84.5944         194.4923   3063.9581     84.3866
          3      76.8252    155.7338   2503.0755          76.7128    155.4811   2512.5491
          (    2757.0184    716.7974      0.6495 ) (    2767.0056    716.9938      0.6468 )
   35     1    2870.6923   -238.8480     98.6906        2881.1204   -239.1801     98.6391
          2    -199.9439   2708.4333    135.7794        -200.2383   2718.4934    135.5716
          3      73.3421     50.3276   2440.7216          73.2298     50.0749   2450.1952
          (    2673.2824    664.2149      0.1684 ) (    2683.2697    665.0133      0.1702 )
   36     1    2493.8184     -4.8580    258.9675        2504.2465     -5.1901    258.9160
          2    -184.0181   2733.3790   -193.6983        -184.3125   2743.4391   -193.9061
          3     166.6127   -155.5911   3041.1364         166.5004   -155.8438   3050.6100
          (    2756.1113    780.3392      0.3906 ) (    2766.0985    779.8541      0.3917 )
   37     1    3084.0125     16.3827   -357.4159        3094.4406     16.0506   -357.4674
          2    -100.9376   2697.6806     77.4777        -101.2321   2707.7407     77.2699
          3    -259.9747    120.1881   2785.5524        -260.0870    119.9354   2795.0260
          (    2855.7485    729.0613      0.5814 ) (    2865.7357    729.3350      0.5823 )
   38     1    2999.1522    307.7929    -59.6033        3009.5803    307.4608    -59.6548
          2     174.2599   2645.7683     51.4228         173.9654   2655.8284     51.2149
          3      19.8759   -135.3712   2615.5287          19.7636   -135.6240   2625.0023
          (    2753.4831    608.6310      0.6523 ) (    2763.4703    608.5392      0.6542 )
   39     1    3047.6285     64.5538     62.8938        3058.0566     64.2216     62.8422
          2      91.0628   3154.2365    250.1641          90.7683   3164.2966    249.9563
          3      67.2715    163.8175   3343.8309          67.1592    163.5648   3353.3045
          (    3181.8987    503.3407      0.7634 ) (    3191.8859    502.2065      0.7647 )
   40     1    2809.2307    237.3171      6.6331        2819.6588    236.9849      6.5815
          2     269.5149   2675.9601    131.7899         269.2204   2686.0202    131.5821
          3     -33.6114     76.9063   2385.6914         -33.7237     76.6536   2395.1650
          (    2623.6274    681.6878      0.3941 ) (    2633.6147    681.7656      0.3934 )
   41     1    6939.5430   -298.6490   -101.5385        6949.9711   -298.9811   -101.5900
          2    -101.4247   6347.8904    -95.4042        -101.7191   6357.9505    -95.6120
          3    -137.5439    128.7560   6929.5883        -137.6563    128.5033   6939.0619
          (    6739.0072    803.7378     -0.3816 ) (    6748.9945    804.0299     -0.3810 )
   42     1    6444.3972     59.9935    305.1991        6454.8253     59.6614    305.1476
          2      92.9824   6860.7656    409.8699          92.6879   6870.8257    409.6620
          3     500.9666    548.1757   5893.0336         500.8543    547.9229   5902.5072
          (    6399.3988   1582.0168     -0.1926 ) (    6409.3861   1581.8777     -0.1938 )
   43     1    7131.8641    176.2562   1151.9104        7142.2922    175.9241   1151.8588
          2     211.0114   6900.5420    552.4210         210.7170   6910.6020    552.2131
          3    1152.0352    446.3340   5895.2358        1151.9229    446.0813   5904.7094
          (    6642.5473   2848.6971     -0.1603 ) (    6652.5346   2848.6907     -0.1607 )
   44     1    9922.7128     -3.3297    -79.1429        9933.1409     -3.6618    -79.1944
          2     -21.6546   9977.4150     75.9427         -21.9490   9987.4751     75.7349
          3     -66.9435     23.5274   9978.1589         -67.0558     23.2747   9987.6325
          (    9959.4289    188.9914      0.1252 ) (    9969.4162    188.7030      0.1255 )
   45     1    9930.7236     -3.9479     -7.9021        9941.1517     -4.2800     -7.9536
          2      -3.4831   9954.4590     13.1140          -3.7775   9964.5191     12.9062
          3      39.4929     -0.2956  10047.2998          39.3806     -0.5484  10056.7734
          (    9977.4942    121.9208      0.5565 ) (    9987.4814    121.0345      0.5554 )
```

The susceptibility's mean is -709.0. For a cell of 1301.8 Å³ that is -0.904×10⁻⁶ by volume, so the sample's own field adds −(8π/3) × (-0.904) = 7.58 ppm. Atom 1's tensor without that term has the diagonal 779.23, 768.21, 1044.33, whose mean is 863.92. With the term, and averaged over like atoms, Cl1 has 871.50 ppm. Like atoms differ by at most 0.00 ppm before they are averaged.

| Site | σ₁₁ | σ₂₂ | σ₃₃ | Isotropic |
| --- | --- | --- | --- | --- |
| Cl1 | 688.6 | 750.9 | 1175.1 | 871.5 |
| Cl2 | 608.9 | 775.2 | 820.0 | 734.7 |
| Cl3 | 605.6 | 828.4 | 869.0 | 767.7 |
| Cl4 | 683.3 | 811.5 | 1006.5 | 833.8 |
| Cl5 | 456.9 | 697.8 | 800.2 | 651.6 |
| Cl6 | 663.0 | 926.1 | 1026.5 | 871.9 |
| Cl7 | 318.0 | 589.7 | 843.0 | 583.6 |
| Cl8 | 609.5 | 683.4 | 902.1 | 731.7 |
| Cl9 | 582.0 | 814.7 | 1173.8 | 856.8 |
| Cl10 | 355.4 | 836.9 | 856.5 | 682.9 |
| Cl11 | 453.1 | 564.7 | 811.1 | 609.6 |
| Cl12 | 801.5 | 843.6 | 1184.6 | 943.2 |
| Cl13 | 623.8 | 708.6 | 922.2 | 751.5 |
| Cl14 | 387.5 | 688.1 | 841.4 | 639.0 |
| Cl15 | 487.3 | 807.8 | 945.0 | 746.7 |
| Cl16 | 614.2 | 710.9 | 879.4 | 734.8 |
| Cl17 | 344.1 | 794.0 | 884.8 | 674.3 |
| Cl18 | 346.2 | 650.9 | 786.1 | 594.4 |
| Cl19 | 571.3 | 805.5 | 1041.8 | 806.2 |
| Cl20 | 768.9 | 881.6 | 1027.9 | 892.8 |
| Cl21 | 646.4 | 725.7 | 922.2 | 764.8 |
| Cl22 | 571.2 | 909.3 | 993.9 | 824.8 |
| Cl23 | 606.8 | 738.1 | 874.8 | 739.9 |
| Cl24 | 602.0 | 665.8 | 974.1 | 747.3 |
| Cl25 | 394.1 | 531.6 | 741.6 | 555.7 |
| Cl26 | 716.5 | 887.6 | 1024.8 | 876.3 |
| Cl27 | 676.1 | 754.6 | 937.6 | 789.4 |
| K1 | 1206.1 | 1213.7 | 1240.9 | 1220.3 |
| K2 | 1192.1 | 1220.3 | 1230.9 | 1214.4 |
| Ag1 | 2923.1 | 3586.2 | 3698.3 | 3402.6 |
| Ag2 | 3076.7 | 3543.5 | 3714.2 | 3444.8 |
| Sn1 | 2715.2 | 2964.7 | 3410.1 | 3030.0 |
| Sn2 | 2553.6 | 2666.6 | 3193.6 | 2804.6 |
| Sn3 | 2483.6 | 2609.9 | 3200.3 | 2764.6 |
| Sn4 | 2367.3 | 2643.1 | 3032.1 | 2680.9 |
| Sn5 | 2424.5 | 2661.8 | 3204.7 | 2763.7 |
| Sn6 | 2569.6 | 2721.7 | 3298.6 | 2863.3 |
| Sn7 | 2523.0 | 2628.6 | 3131.5 | 2761.1 |
| Sn8 | 3002.4 | 3061.4 | 3504.7 | 3189.5 |
| Sn9 | 2335.2 | 2541.7 | 3016.7 | 2631.2 |
| Au1 | 6293.5 | 6848.9 | 7097.4 | 6746.6 |
| Au2 | 5565.1 | 6509.1 | 7146.8 | 6407.0 |
| Au3 | 5149.5 | 6802.7 | 7998.2 | 6650.1 |
| Tl1 | 9876.7 | 9959.1 | 10065.3 | 9967.0 |
| Tl2 | 9935.6 | 9962.6 | 10057.0 | 9985.1 |

| Site | Atoms | Isotropic shielding (ppm) | Span (ppm) | Skew |
| --- | --- | --- | --- | --- |
| Cl1 | 1 | 718.7 ± 152.8 | 198.6 ± 287.9 | +0.76 |
| Cl2 | 1 | 659.7 ± 75.0 | 283.8 ± 72.6 | +0.63 |
| Cl3 | 1 | 684.1 ± 83.6 | 306.9 ± 43.5 | +0.38 |
| Cl4 | 1 | 705.1 ± 128.6 | 361.2 ± 38.0 | +0.45 |
| Cl5 | 1 | 613.9 ± 37.8 | 382.2 ± 38.9 | +0.27 |
| Cl6 | 1 | 737.2 ± 134.7 | 364.0 ± 0.5 | +0.37 |
| Cl7 | 1 | 606.3 ± 22.7 | 480.2 ± 44.8 | +0.04 |
| Cl8 | 1 | 707.7 ± 24.0 | 288.1 ± 4.4 | +0.77 |
| Cl9 | 1 | 685.6 ± 171.2 | 323.3 ± 268.5 | +0.25 |
| Cl10 | 1 | 684.3 ± 1.4 | 371.6 ± 129.5 | +0.30 |
| Cl11 | 1 | 580.8 ± 28.9 | 418.2 ± 60.2 | +0.50 |
| Cl12 | 1 | 725.4 ± 217.8 | 368.4 ± 14.7 | -0.09 |
| Cl13 | 1 | 695.4 ± 56.1 | 314.0 ± 15.7 | +0.35 |
| Cl14 | 1 | 600.5 ± 38.6 | 458.2 ± 4.4 | +0.24 |
| Cl15 | 1 | 611.2 ± 135.5 | 352.0 ± 105.8 | +0.69 |
| Cl16 | 1 | 665.7 ± 69.1 | 260.4 ± 4.8 | +0.83 |
| Cl17 | 1 | 621.0 ± 53.3 | 443.5 ± 97.1 | +0.08 |
| Cl18 | 1 | 619.5 ± 25.1 | 393.5 ± 46.4 | -0.26 |
| Cl19 | 1 | 696.4 ± 109.8 | 330.3 ± 140.2 | +0.45 |
| Cl20 | 1 | 763.0 ± 129.9 | 303.1 ± 44.0 | +0.75 |
| Cl21 | 1 | 701.9 ± 62.9 | 318.1 ± 42.2 | +0.68 |
| Cl22 | 1 | 660.7 ± 164.1 | 298.9 ± 123.9 | +0.80 |
| Cl23 | 1 | 732.5 ± 7.5 | 219.0 ± 49.0 | +0.77 |
| Cl24 | 1 | 753.2 ± 5.9 | 309.0 ± 63.1 | +0.85 |
| Cl25 | 1 | 568.4 ± 12.6 | 268.3 ± 79.2 | +0.50 |
| Cl26 | 1 | 737.0 ± 139.3 | 337.2 ± 28.9 | +0.60 |
| Cl27 | 1 | 709.6 ± 79.8 | 359.1 ± 97.6 | +0.29 |
| K1 | 1 | 1212.7 ± 7.6 | 32.7 ± 2.1 | +0.63 |
| K2 | 1 | 1212.5 ± 1.9 | 39.8 ± 1.0 | -0.21 |
| Ag1 | 1 | 3424.8 ± 22.3 | 681.8 ± 93.4 | -0.50 |
| Ag2 | 1 | 3466.7 ± 22.0 | 464.6 ± 172.9 | -0.29 |
| Sn1 | 1 | 2989.3 ± 40.7 | 761.9 ± 67.0 | +0.39 |
| Sn2 | 1 | 2753.0 ± 51.6 | 713.6 ± 73.6 | +0.57 |
| Sn3 | 1 | 2741.8 ± 22.8 | 739.9 ± 23.1 | +0.64 |
| Sn4 | 1 | 2650.1 ± 30.7 | 618.0 ± 46.8 | +0.44 |
| Sn5 | 1 | 2772.5 ± 8.8 | 613.5 ± 166.7 | +0.93 |
| Sn6 | 1 | 2844.7 ± 18.6 | 686.4 ± 42.6 | +0.62 |
| Sn7 | 1 | 2690.0 ± 71.1 | 684.8 ± 76.3 | +0.73 |
| Sn8 | 1 | 3200.8 ± 11.3 | 473.7 ± 28.6 | +0.69 |
| Sn9 | 1 | 2645.0 ± 13.8 | 681.3 ± 0.2 | +0.52 |
| Au1 | 1 | 6166.1 ± 580.5 | 574.3 ± 229.6 | +0.23 |
| Au2 | 1 | 6400.8 ± 6.2 | 1823.2 ± 241.5 | -0.44 |
| Au3 | 1 | 6440.1 ± 210.0 | 2774.9 ± 73.7 | -0.23 |
| Tl1 | 1 | 9957.3 ± 9.7 | 210.1 ± 21.5 | -0.09 |
| Tl2 | 1 | 9993.3 ± 8.3 | 199.9 ± 78.4 | +0.14 |

### SnCl2, a competing phase

Within 0.02 Å its space group is Pnma, and its cell of 12 atoms has these vectors in Å, which fix x, y and z: a₁ = (0.0000, -4.3254, 0.0000); a₂ = (-7.8228, 0.0000, 0.0000); a₃ = (0.0000, 0.0000, -9.2922). Each atom's number in VASP's tables for this cell (a supercell has its own), its site and its fractional coordinates are:

```
  1 Cl1   0.25000 0.97703 0.15232
  2 Cl2   0.25000 0.35693 0.92264
  3 Cl1   0.25000 0.47703 0.34768
  4 Cl1   0.75000 0.02297 0.84768
  5 Cl2   0.75000 0.64307 0.07736
  6 Cl2   0.75000 0.14307 0.42264
  7 Cl2   0.25000 0.85693 0.57736
  8 Cl1   0.75000 0.52297 0.65232
  9 Sn1   0.75000 0.73066 0.42808
 10 Sn1   0.25000 0.26934 0.57192
 11 Sn1   0.25000 0.76934 0.92808
 12 Sn1   0.75000 0.23066 0.07192
```

| Site | Atoms in the cell | Neighbours (within 1.2 times either atom's nearest, as they are or scaled by covalent radii, with no atom but hydrogen between; a cation among anions lists only those) |
| --- | --- | --- |
| Cl1 | 4 | 1 Sn at 2.64 Å; 2 Sn at 3.03 Å |
| Cl2 | 4 | 2 Sn at 2.75 Å; 1 Sn at 3.23 Å |
| Sn1 | 4 | 6 Cl at 2.64–3.23 Å |

The main mesh makes the crystal repeat after at least 31.3 Å, with 128 k-points. On it r²SCAN-L's least direct gap is 3.60 eV. VASP's susceptibility, in 10⁻⁶ cm³ per mole of cells, and its tensors, in ppm, are:

```
Approximate magnetic susceptibility, vGv (10^-6 cm^3/mole)
     1       -172.436090          0.000000          0.000000
     2         -0.000000       -170.633706          0.000000
     3          0.000000          0.000000       -168.154746

CSA tensor (J. Mason, Solid State Nucl. Magn. Reson. 2, 285 (1993))
  for chemical shielding  (including the isotropic core contribution)
  BDIR labels direction of applied magnetic field (i.e. B0)
  For BDIR==1, B0 along x-axis, etc.
  Induced field listed along cartesian directions for each BDIR
 ------------------------------------------------------------------------------------------
                 EXCLUDING G=0 CONTRIBUTION              INCLUDING G=0 CONTRIBUTION
 ------------------------------------------------------------------------------------------
  ion  BDIR            X           Y           Z                X           Y           Z
          (   iso_shield        span        skew ) (   iso_shield        span        skew )
 ------------------------------------------------------------------------------------------
    1     1     740.9092      0.0000     81.2102         751.0454      0.0000     81.2102
          2      -0.0000    689.5889      0.0000          -0.0000    699.5999      0.0000
          3      43.4168     -0.0000    738.8921          43.4168     -0.0000    748.8051
          (     723.1301    124.6433      0.8073 ) (     733.1501    124.6471      0.8075 )
    2     1     596.3518     -0.0000    -29.8303         606.4880     -0.0000    -29.8303
          2      -0.0000    723.8113     -0.0000          -0.0000    733.8222     -0.0000
          3      14.6381     -0.0000    654.4579          14.6381     -0.0000    664.3708
          (     658.2070    128.4361      0.0648 ) (     668.2270    128.3145      0.0672 )
    3     1     740.9092      0.0000    -81.2102         751.0454      0.0000    -81.2102
          2       0.0000    689.5889      0.0000          -0.0000    699.5999      0.0000
          3     -43.4168     -0.0000    738.8921         -43.4168     -0.0000    748.8051
          (     723.1301    124.6433      0.8073 ) (     733.1501    124.6471      0.8075 )
    4     1     740.9092      0.0000     81.2102         751.0454      0.0000     81.2102
          2      -0.0000    689.5889      0.0000          -0.0000    699.5999      0.0000
          3      43.4168     -0.0000    738.8921          43.4168     -0.0000    748.8051
          (     723.1301    124.6433      0.8073 ) (     733.1501    124.6471      0.8075 )
    5     1     596.3518      0.0000    -29.8303         606.4880      0.0000    -29.8303
          2      -0.0000    723.8113     -0.0000          -0.0000    733.8222     -0.0000
          3      14.6381     -0.0000    654.4579          14.6381     -0.0000    664.3708
          (     658.2070    128.4361      0.0648 ) (     668.2270    128.3145      0.0672 )
    6     1     596.3518      0.0000     29.8303         606.4880      0.0000     29.8303
          2       0.0000    723.8113      0.0000          -0.0000    733.8222      0.0000
          3     -14.6381      0.0000    654.4579         -14.6381      0.0000    664.3708
          (     658.2070    128.4361      0.0648 ) (     668.2270    128.3145      0.0672 )
    7     1     596.3518      0.0000     29.8303         606.4880      0.0000     29.8303
          2       0.0000    723.8113     -0.0000           0.0000    733.8222     -0.0000
          3     -14.6381      0.0000    654.4579         -14.6381      0.0000    664.3708
          (     658.2070    128.4361      0.0648 ) (     668.2270    128.3145      0.0672 )
    8     1     740.9092      0.0000    -81.2102         751.0454      0.0000    -81.2102
          2       0.0000    689.5889      0.0000          -0.0000    699.5999      0.0000
          3     -43.4168     -0.0000    738.8921         -43.4168     -0.0000    748.8051
          (     723.1301    124.6433      0.8073 ) (     733.1501    124.6471      0.8075 )
    9     1    3495.9835      0.0000    -12.3939        3506.1197      0.0000    -12.3939
          2      -0.0000   3559.1430     -0.0000          -0.0000   3569.1540     -0.0000
          3     -38.0038     -0.0000   3769.7578         -38.0038     -0.0000   3779.6708
          (    3608.2948    278.3744      0.5297 ) (    3618.3148    278.1549      0.5302 )
   10     1    3495.9835      0.0000    -12.3939        3506.1197      0.0000    -12.3939
          2      -0.0000   3559.1430     -0.0000          -0.0000   3569.1540     -0.0000
          3     -38.0038     -0.0000   3769.7578         -38.0038     -0.0000   3779.6708
          (    3608.2948    278.3744      0.5297 ) (    3618.3148    278.1549      0.5302 )
   11     1    3495.9835      0.0000     12.3939        3506.1197      0.0000     12.3939
          2       0.0000   3559.1430      0.0000           0.0000   3569.1540      0.0000
          3      38.0038      0.0000   3769.7578          38.0038      0.0000   3779.6708
          (    3608.2948    278.3744      0.5297 ) (    3618.3148    278.1549      0.5302 )
   12     1    3495.9835      0.0000     12.3939        3506.1197      0.0000     12.3939
          2       0.0000   3559.1430      0.0000           0.0000   3569.1540      0.0000
          3      38.0038      0.0000   3769.7578          38.0038      0.0000   3779.6708
          (    3608.2948    278.3744      0.5297 ) (    3618.3148    278.1549      0.5302 )
```

The susceptibility's mean is -170.4. For a cell of 314.4 Å³ that is -0.900×10⁻⁶ by volume, so the sample's own field adds −(8π/3) × (-0.900) = 7.54 ppm. Atom 1's tensor without that term has the diagonal 740.91, 689.59, 738.89, whose mean is 723.13. With the term, and averaged over like atoms, Cl1 has 730.67 ppm. Like atoms differ by at most 0.00 ppm before they are averaged.

| Site | σ₁₁ | σ₂₂ | σ₃₃ | Isotropic |
| --- | --- | --- | --- | --- |
| Cl1 | 685.1 | 697.1 | 809.8 | 730.7 |
| Cl2 | 603.0 | 662.9 | 731.4 | 665.7 |
| Sn1 | 3501.3 | 3566.7 | 3779.5 | 3615.8 |

The coarser mesh makes the crystal repeat after at least 23.5 Å, with 54 k-points. On it r²SCAN-L's least direct gap is 3.66 eV. VASP's susceptibility, in 10⁻⁶ cm³ per mole of cells, and its tensors, in ppm, are:

```
Approximate magnetic susceptibility, vGv (10^-6 cm^3/mole)
     1       -172.247886          0.000000          0.000000
     2         -0.000000       -170.469030          0.000000
     3          0.000000          0.000000       -167.485299

CSA tensor (J. Mason, Solid State Nucl. Magn. Reson. 2, 285 (1993))
  for chemical shielding  (including the isotropic core contribution)
  BDIR labels direction of applied magnetic field (i.e. B0)
  For BDIR==1, B0 along x-axis, etc.
  Induced field listed along cartesian directions for each BDIR
 ------------------------------------------------------------------------------------------
                 EXCLUDING G=0 CONTRIBUTION              INCLUDING G=0 CONTRIBUTION
 ------------------------------------------------------------------------------------------
  ion  BDIR            X           Y           Z                X           Y           Z
          (   iso_shield        span        skew ) (   iso_shield        span        skew )
 ------------------------------------------------------------------------------------------
    1     1     740.7505     -0.0000     81.1987         750.8780     -0.0000     81.1987
          2      -0.0000    689.5105     -0.0000          -0.0000    699.5257     -0.0000
          3      42.9307      0.0000    738.3240          42.9307      0.0000    748.2085
          (     722.8617    124.1531      0.8059 ) (     732.8707    124.1581      0.8057 )
    2     1     596.8620      0.0000    -29.6803         606.9896      0.0000    -29.6803
          2      -0.0000    724.1830      0.0000          -0.0000    734.1982      0.0000
          3      14.7651     -0.0000    655.5404          14.7651     -0.0000    665.4248
          (     658.8618    128.2539      0.0559 ) (     668.8709    128.1454      0.0587 )
    3     1     740.7505      0.0000    -81.1987         750.8780      0.0000    -81.1987
          2      -0.0000    689.5105      0.0000          -0.0000    699.5257      0.0000
          3     -42.9307      0.0000    738.3240         -42.9307      0.0000    748.2085
          (     722.8617    124.1531      0.8059 ) (     732.8707    124.1581      0.8057 )
    4     1     740.7505     -0.0000     81.1987         750.8780     -0.0000     81.1987
          2      -0.0000    689.5105     -0.0000          -0.0000    699.5257     -0.0000
          3      42.9307      0.0000    738.3240          42.9307      0.0000    748.2085
          (     722.8617    124.1531      0.8059 ) (     732.8707    124.1581      0.8057 )
    5     1     596.8620      0.0000    -29.6803         606.9896      0.0000    -29.6803
          2      -0.0000    724.1830     -0.0000          -0.0000    734.1982     -0.0000
          3      14.7651     -0.0000    655.5404          14.7651     -0.0000    665.4248
          (     658.8618    128.2539      0.0559 ) (     668.8709    128.1454      0.0587 )
    6     1     596.8620      0.0000     29.6803         606.9896      0.0000     29.6803
          2       0.0000    724.1830     -0.0000           0.0000    734.1982     -0.0000
          3     -14.7651      0.0000    655.5404         -14.7651      0.0000    665.4248
          (     658.8618    128.2539      0.0559 ) (     668.8709    128.1454      0.0587 )
    7     1     596.8620      0.0000     29.6803         606.9896      0.0000     29.6803
          2       0.0000    724.1830      0.0000           0.0000    734.1982      0.0000
          3     -14.7651      0.0000    655.5404         -14.7651      0.0000    665.4248
          (     658.8618    128.2539      0.0559 ) (     668.8709    128.1454      0.0587 )
    8     1     740.7505      0.0000    -81.1987         750.8780      0.0000    -81.1987
          2      -0.0000    689.5105      0.0000          -0.0000    699.5257      0.0000
          3     -42.9307      0.0000    738.3240         -42.9307      0.0000    748.2085
          (     722.8617    124.1531      0.8059 ) (     732.8707    124.1581      0.8057 )
    9     1    3495.8621     -0.0000    -12.4150        3505.9896     -0.0000    -12.4150
          2       0.0000   3558.9405      0.0000           0.0000   3568.9557      0.0000
          3     -38.4103     -0.0000   3769.6714         -38.4103     -0.0000   3779.5559
          (    3608.1580    278.4866      0.5302 ) (    3618.1671    278.2476      0.5306 )
   10     1    3495.8621     -0.0000    -12.4150        3505.9896     -0.0000    -12.4150
          2      -0.0000   3558.9405      0.0000          -0.0000   3568.9557      0.0000
          3     -38.4103      0.0000   3769.6714         -38.4103      0.0000   3779.5559
          (    3608.1580    278.4866      0.5302 ) (    3618.1671    278.2476      0.5306 )
   11     1    3495.8621     -0.0000     12.4150        3505.9896     -0.0000     12.4150
          2      -0.0000   3558.9405     -0.0000          -0.0000   3568.9557     -0.0000
          3      38.4103      0.0000   3769.6714          38.4103      0.0000   3779.5559
          (    3608.1580    278.4866      0.5302 ) (    3618.1671    278.2476      0.5306 )
   12     1    3495.8621     -0.0000     12.4150        3505.9896     -0.0000     12.4150
          2      -0.0000   3558.9405     -0.0000          -0.0000   3568.9557     -0.0000
          3      38.4103      0.0000   3769.6714          38.4103      0.0000   3779.5559
          (    3608.1580    278.4866      0.5302 ) (    3618.1671    278.2476      0.5306 )
```

The susceptibility's mean is -170.1. For a cell of 314.4 Å³ that is -0.898×10⁻⁶ by volume, so the sample's own field adds −(8π/3) × (-0.898) = 7.52 ppm. Atom 1's tensor without that term has the diagonal 740.75, 689.51, 738.32, whose mean is 722.86. With the term, and averaged over like atoms, Cl1 has 730.39 ppm. Like atoms differ by at most 0.00 ppm before they are averaged.

| Site | σ₁₁ | σ₂₂ | σ₃₃ | Isotropic |
| --- | --- | --- | --- | --- |
| Cl1 | 685.0 | 697.1 | 809.1 | 730.4 |
| Cl2 | 603.5 | 663.9 | 731.7 | 666.4 |
| Sn1 | 3501.1 | 3566.5 | 3779.4 | 3615.7 |

| Site | Atoms | Isotropic shielding (ppm) | Span (ppm) | Skew |
| --- | --- | --- | --- | --- |
| Cl1 | 4 | 730.7 ± 0.3 | 124.6 ± 0.5 | +0.81 |
| Cl2 | 4 | 665.7 ± 0.6 | 128.4 ± 0.2 | +0.07 |
| Sn1 | 4 | 3615.8 ± 0.2 | 278.2 ± 0.1 | +0.53 |

### Tl2SnCl6, a competing phase

Within 0.02 Å its space group is P-1, and its cell of 9 atoms has these vectors in Å, which fix x, y and z: a₁ = (6.9654, 0.0000, 0.0000); a₂ = (0.0086, -6.9726, 0.0000); a₃ = (3.4650, 3.4903, -4.9475). Each atom's number in VASP's tables for this cell (a supercell has its own), its site and its fractional coordinates are:

```
  1 Cl1   0.75211 0.25625 0.99304
  2 Cl2   0.23224 0.74914 0.51167
  3 Cl2   0.76776 0.25086 0.48833
  4 Cl1   0.24789 0.74375 0.00696
  5 Cl3   0.26027 0.23395 0.49288
  6 Cl3   0.73973 0.76605 0.50712
  7 Sn1   0.00000 0.00000 0.50000
  8 Tl1   0.25047 0.25008 0.00057
  9 Tl1   0.74953 0.74992 0.99943
```

| Site | Atoms in the cell | Neighbours (within 1.2 times either atom's nearest, as they are or scaled by covalent radii, with no atom but hydrogen between; a cation among anions lists only those) |
| --- | --- | --- |
| Cl1 | 2 | 1 Sn at 2.44 Å; 4 Tl at 3.42–3.55 Å |
| Cl2 | 2 | 1 Sn at 2.44 Å; 4 Tl at 3.39–3.60 Å |
| Cl3 | 2 | 1 Sn at 2.44 Å; 4 Tl at 3.40–3.59 Å |
| Sn1 | 1 | 6 Cl at 2.44 Å |
| Tl1 | 2 | 12 Cl at 3.39–3.60 Å |

The main mesh makes the crystal repeat after at least 34.8 Å, with 125 k-points. On it r²SCAN-L's least direct gap is 2.76 eV. VASP's susceptibility, in 10⁻⁶ cm³ per mole of cells, and its tensors, in ppm, are:

```
Approximate magnetic susceptibility, vGv (10^-6 cm^3/mole)
     1       -141.967652          0.094198         -0.215988
     2          0.233300       -141.730350          0.136954
     3         -0.108652          0.406701       -144.198779

CSA tensor (J. Mason, Solid State Nucl. Magn. Reson. 2, 285 (1993))
  for chemical shielding  (including the isotropic core contribution)
  BDIR labels direction of applied magnetic field (i.e. B0)
  For BDIR==1, B0 along x-axis, etc.
  Induced field listed along cartesian directions for each BDIR
 ------------------------------------------------------------------------------------------
                 EXCLUDING G=0 CONTRIBUTION              INCLUDING G=0 CONTRIBUTION
 ------------------------------------------------------------------------------------------
  ion  BDIR            X           Y           Z                X           Y           Z
          (   iso_shield        span        skew ) (   iso_shield        span        skew )
 ------------------------------------------------------------------------------------------
    1     1     385.3612     -1.3309      4.1045         396.9486     -1.3340      4.1172
          2       1.6704    386.6052     13.5023           1.6597    398.1784     13.4890
          3       3.8908     12.6299    851.5074           3.8944     12.5958    863.1721
          (     541.1579    466.5853      0.9961 ) (     552.7664    466.6607      0.9961 )
    2     1     598.7865    232.1314     -6.8577         610.3740    232.1284     -6.8450
          2     233.4080    637.3832     -8.3905         233.3972    648.9564     -8.4038
          3      -6.4293     -9.8015    383.6269          -6.4258     -9.8356    395.2917
          (     539.9322    469.3802      0.9881 ) (     551.5407    469.3328      0.9880 )
    3     1     598.7865    232.1314     -6.8577         610.3740    232.1284     -6.8450
          2     233.4080    637.3832     -8.3905         233.3972    648.9564     -8.4038
          3      -6.4293     -9.8015    383.6269          -6.4258     -9.8356    395.2917
          (     539.9322    469.3802      0.9881 ) (     551.5407    469.3328      0.9880 )
    4     1     385.3612     -1.3309      4.1045         396.9486     -1.3340      4.1172
          2       1.6704    386.6052     13.5023           1.6597    398.1784     13.4890
          3       3.8908     12.6299    851.5074           3.8944     12.5958    863.1721
          (     541.1579    466.5853      0.9961 ) (     552.7664    466.6607      0.9961 )
    5     1     637.2950   -233.1534      6.8610         648.8824   -233.1565      6.8737
          2    -231.8727    599.7387     -3.8282        -231.8834    611.3119     -3.8415
          3       5.8736     -5.5299    383.5627           5.8771     -5.5640    395.2275
          (     540.1988    468.8426      0.9892 ) (     551.8073    468.7719      0.9896 )
    6     1     637.2950   -233.1534      6.8610         648.8824   -233.1565      6.8737
          2    -231.8727    599.7387     -3.8282        -231.8834    611.3119     -3.8415
          3       5.8736     -5.5299    383.5627           5.8771     -5.5640    395.2275
          (     540.1988    468.8426      0.9892 ) (     551.8073    468.7719      0.9896 )
    7     1    3113.4228     -2.2528     -0.1428        3125.0102     -2.2559     -0.1301
          2       2.5155   3113.2207      1.7161           2.5048   3124.7939      1.7028
          3      -0.7759     -1.7875   3111.1672          -0.7724     -1.8216   3122.8319
          (    3112.6036      2.4890     -0.6796 ) (    3124.2120      2.4086     -0.6629 )
    8     1   10278.4408     -0.2039      8.4939       10290.0283     -0.2069      8.5066
          2      -0.2064  10284.0419     -1.3689          -0.2172  10295.6151     -1.3822
          3       8.4581     -1.3900  10282.2793           8.4616     -1.4241  10293.9440
          (   10281.5873     17.6975     -0.3760 ) (   10293.1958     17.7387     -0.3681 )
    9     1   10278.4408     -0.2039      8.4939       10290.0283     -0.2069      8.5066
          2      -0.2064  10284.0419     -1.3689          -0.2172  10295.6151     -1.3822
          3       8.4581     -1.3900  10282.2793           8.4616     -1.4241  10293.9440
          (   10281.5873     17.6975     -0.3760 ) (   10293.1958     17.7387     -0.3681 )
```

The susceptibility's mean is -142.6. For a cell of 240.3 Å³ that is -0.986×10⁻⁶ by volume, so the sample's own field adds −(8π/3) × (-0.986) = 8.26 ppm. Atom 1's tensor without that term has the diagonal 385.36, 386.61, 851.51, whose mean is 541.16. With the term, and averaged over like atoms, Cl1 has 549.42 ppm. Like atoms differ by at most 0.00 ppm before they are averaged.

| Site | σ₁₁ | σ₂₂ | σ₃₃ | Isotropic |
| --- | --- | --- | --- | --- |
| Cl1 | 393.5 | 394.4 | 860.3 | 549.4 |
| Cl2 | 390.8 | 393.6 | 860.1 | 548.2 |
| Cl3 | 391.4 | 393.8 | 860.1 | 548.5 |
| Sn1 | 3119.4 | 3121.4 | 3121.8 | 3120.9 |
| Tl1 | 10279.9 | 10292.0 | 10297.6 | 10289.8 |

The coarser mesh makes the crystal repeat after at least 27.9 Å, with 64 k-points. On it r²SCAN-L's least direct gap is 2.83 eV. VASP's susceptibility, in 10⁻⁶ cm³ per mole of cells, and its tensors, in ppm, are:

```
Approximate magnetic susceptibility, vGv (10^-6 cm^3/mole)
     1       -141.511508         -2.310589         -0.219406
     2         -2.738726       -141.555484          0.100669
     3         -0.043660          0.211400       -143.860038

CSA tensor (J. Mason, Solid State Nucl. Magn. Reson. 2, 285 (1993))
  for chemical shielding  (including the isotropic core contribution)
  BDIR labels direction of applied magnetic field (i.e. B0)
  For BDIR==1, B0 along x-axis, etc.
  Induced field listed along cartesian directions for each BDIR
 ------------------------------------------------------------------------------------------
                 EXCLUDING G=0 CONTRIBUTION              INCLUDING G=0 CONTRIBUTION
 ------------------------------------------------------------------------------------------
  ion  BDIR            X           Y           Z                X           Y           Z
          (   iso_shield        span        skew ) (   iso_shield        span        skew )
 ------------------------------------------------------------------------------------------
    1     1     385.5268     -1.4424      4.1129         397.0990     -1.3015      4.1250
          2       1.5076    386.7612     13.5161           1.6700    398.3326     13.5021
          3       3.8163     12.6987    851.7839           3.8146     12.6787    863.4346
          (     541.3573    466.7005      0.9961 ) (     552.9554    466.7773      0.9961 )
    2     1     599.1590    232.1082     -6.9369         610.7312    232.2490     -6.9248
          2     233.3396    637.7707     -8.3721         233.5020    649.3421     -8.3861
          3      -6.4908     -9.7382    383.8921          -6.4925     -9.7583    395.5428
          (     540.2739    469.3362      0.9884 ) (     551.8720    469.4865      0.9887 )
    3     1     599.1590    232.1082     -6.9369         610.7312    232.2490     -6.9248
          2     233.3396    637.7707     -8.3721         233.5020    649.3421     -8.3861
          3      -6.4908     -9.7382    383.8921          -6.4925     -9.7583    395.5428
          (     540.2739    469.3362      0.9884 ) (     551.8720    469.4865      0.9887 )
    4     1     385.5268     -1.4424      4.1129         397.0990     -1.3015      4.1250
          2       1.5076    386.7612     13.5161           1.6700    398.3326     13.5021
          3       3.8163     12.6987    851.7839           3.8146     12.6787    863.4346
          (     541.3573    466.7005      0.9961 ) (     552.9554    466.7773      0.9961 )
    5     1     637.4768   -233.2350      6.7581         649.0489   -233.0942      6.7702
          2    -231.9563    599.9514     -3.8546        -231.7939    611.5228     -3.8686
          3       5.8923     -5.4961    383.6209           5.8905     -5.5161    395.2717
          (     540.3497    469.0354      0.9892 ) (     551.9478    468.7912      0.9890 )
    6     1     637.4768   -233.2350      6.7581         649.0489   -233.0942      6.7702
          2    -231.9563    599.9514     -3.8546        -231.7939    611.5228     -3.8686
          3       5.8923     -5.4961    383.6209           5.8905     -5.5161    395.2717
          (     540.3497    469.0354      0.9892 ) (     551.9478    468.7912      0.9890 )
    7     1    3113.6524     -2.5349     -0.1480        3125.2246     -2.3940     -0.1359
          2       2.1472   3113.4197      1.7057           2.3096   3124.9911      1.6917
          3      -0.7787     -1.7404   3111.6857          -0.7804     -1.7605   3123.3365
          (    3112.9193      2.2583     -0.5579 ) (    3124.5174      2.1030     -0.6726 )
    8     1   10278.6584     -0.3645      8.5051       10290.2306     -0.2237      8.5172
          2      -0.3423  10284.2499     -1.3541          -0.1798  10295.8213     -1.3681
          3       8.4572     -1.3766  10282.6552           8.4555     -1.3966  10294.3060
          (   10281.8545     17.7610     -0.3572 ) (   10293.4526     17.7653     -0.3610 )
    9     1   10278.6584     -0.3645      8.5051       10290.2306     -0.2237      8.5172
          2      -0.3423  10284.2499     -1.3541          -0.1798  10295.8213     -1.3681
          3       8.4572     -1.3766  10282.6552           8.4555     -1.3966  10294.3060
          (   10281.8545     17.7610     -0.3572 ) (   10293.4526     17.7653     -0.3610 )
```

The susceptibility's mean is -142.3. For a cell of 240.3 Å³ that is -0.983×10⁻⁶ by volume, so the sample's own field adds −(8π/3) × (-0.983) = 8.24 ppm. Atom 1's tensor without that term has the diagonal 385.53, 386.76, 851.78, whose mean is 541.36. With the term, and averaged over like atoms, Cl1 has 549.60 ppm. Like atoms differ by at most 0.00 ppm before they are averaged.

| Site | σ₁₁ | σ₂₂ | σ₃₃ | Isotropic |
| --- | --- | --- | --- | --- |
| Cl1 | 393.7 | 394.6 | 860.5 | 549.6 |
| Cl2 | 391.2 | 393.8 | 860.6 | 548.5 |
| Cl3 | 391.5 | 394.0 | 860.2 | 548.6 |
| Sn1 | 3119.9 | 3121.6 | 3122.0 | 3121.2 |
| Tl1 | 10280.1 | 10292.2 | 10297.9 | 10290.1 |

| Site | Atoms | Isotropic shielding (ppm) | Span (ppm) | Skew |
| --- | --- | --- | --- | --- |
| Cl1 | 2 | 549.4 ± 0.2 | 466.7 ± 0.1 | +1.00 |
| Cl2 | 2 | 548.2 ± 0.3 | 469.3 ± 0.1 | +0.99 |
| Cl3 | 2 | 548.5 ± 0.1 | 468.7 ± <0.1 | +0.99 |
| Sn1 | 1 | 3120.9 ± 0.3 | 2.4 ± 0.3 | -0.66 |
| Tl1 | 2 | 10289.8 ± 0.2 | 17.7 ± <0.1 | -0.37 |

### K2SnCl6, a competing phase

Within 0.02 Å its space group is P21/c, and its cell of 18 atoms has these vectors in Å, which fix x, y and z: a₁ = (6.9713, 0.0000, 0.0000); a₂ = (0.0000, 7.0304, 0.0000); a₃ = (0.0798, 0.0000, 9.9187). Each atom's number in VASP's tables for this cell (a supercell has its own), its site and its fractional coordinates are:

```
  1 Cl1   0.05549 0.00018 0.25656
  2 Cl2   0.70455 0.21959 0.02396
  3 Cl3   0.77942 0.70619 0.02999
  4 Cl1   0.55549 0.49982 0.75656
  5 Cl2   0.29545 0.78041 0.97604
  6 Cl3   0.27942 0.79381 0.52999
  7 Cl3   0.72058 0.20619 0.47001
  8 Cl2   0.79545 0.71959 0.47604
  9 Cl1   0.94451 0.99982 0.74344
 10 Cl2   0.20455 0.28041 0.52396
 11 Cl1   0.44451 0.50018 0.24344
 12 Cl3   0.22058 0.29381 0.97001
 13 K1    0.98787 0.45473 0.24835
 14 K1    0.01213 0.54527 0.75165
 15 K1    0.48787 0.04527 0.74835
 16 K1    0.51213 0.95473 0.25165
 17 Sn1   0.00000 0.00000 0.50000
 18 Sn1   0.50000 0.50000 0.00000
```

| Site | Atoms in the cell | Neighbours (within 1.2 times either atom's nearest, as they are or scaled by covalent radii, with no atom but hydrogen between; a cation among anions lists only those) |
| --- | --- | --- |
| Cl1 | 4 | 1 Sn at 2.44 Å; 2 K at 3.20–3.23 Å |
| Cl2 | 4 | 1 Sn at 2.45 Å; 3 K at 3.21–3.41 Å |
| Cl3 | 4 | 1 Sn at 2.45 Å; 3 K at 3.16–3.39 Å |
| K1 | 4 | 8 Cl at 3.16–3.41 Å |
| Sn1 | 2 | 6 Cl at 2.44–2.45 Å |

The main mesh makes the crystal repeat after at least 27.9 Å, with 48 k-points. On it r²SCAN-L's least direct gap is 3.21 eV. VASP's susceptibility, in 10⁻⁶ cm³ per mole of cells, and its tensors, in ppm, are:

```
Approximate magnetic susceptibility, vGv (10^-6 cm^3/mole)
     1       -266.869467          0.000000          1.081270
     2          0.000000       -270.016871          0.000000
     3          1.164849          0.000000       -275.583184

CSA tensor (J. Mason, Solid State Nucl. Magn. Reson. 2, 285 (1993))
  for chemical shielding  (including the isotropic core contribution)
  BDIR labels direction of applied magnetic field (i.e. B0)
  For BDIR==1, B0 along x-axis, etc.
  Induced field listed along cartesian directions for each BDIR
 ------------------------------------------------------------------------------------------
                 EXCLUDING G=0 CONTRIBUTION              INCLUDING G=0 CONTRIBUTION
 ------------------------------------------------------------------------------------------
  ion  BDIR            X           Y           Z                X           Y           Z
          (   iso_shield        span        skew ) (   iso_shield        span        skew )
 ------------------------------------------------------------------------------------------
    1     1     388.3271      4.7950    -81.3037         397.7809      4.7950    -81.3250
          2       2.5000    374.9489      5.7224           2.5000    384.5174      5.7224
          3     -83.1375      1.0865    911.1452         -83.1648      1.0865    920.8284
          (     558.1404    552.6068      0.9700 ) (     567.7089    552.7768      0.9701 )
    2     1     567.7762   -259.6481     19.5603         577.2301   -259.6481     19.5389
          2    -259.9077    730.8198    -48.1159        -259.9077    740.3883    -48.1159
          3      23.1615    -48.2811    385.9015          23.1342    -48.2811    395.5847
          (     561.4992    558.8936      0.9182 ) (     571.0677    558.8627      0.9180 )
    3     1     725.4403    253.5290     54.7483         734.8942    253.5290     54.7269
          2     255.0364    572.5031     30.4778         255.0364    582.0716     30.4778
          3      58.8269     27.3758    393.6949          58.7996     27.3758    403.3781
          (     563.8794    547.8358      0.9220 ) (     573.4480    547.7244      0.9219 )
    4     1     388.3271     -4.7950    -81.3037         397.7809     -4.7950    -81.3250
          2      -2.5000    374.9489     -5.7224          -2.5000    384.5174     -5.7224
          3     -83.1375     -1.0865    911.1452         -83.1648     -1.0865    920.8284
          (     558.1404    552.6068      0.9700 ) (     567.7089    552.7768      0.9701 )
    5     1     567.7762   -259.6481     19.5603         577.2301   -259.6481     19.5389
          2    -259.9077    730.8198    -48.1159        -259.9077    740.3883    -48.1159
          3      23.1615    -48.2811    385.9015          23.1342    -48.2811    395.5847
          (     561.4992    558.8936      0.9182 ) (     571.0677    558.8627      0.9180 )
    6     1     725.4403   -253.5290     54.7483         734.8942   -253.5290     54.7269
          2    -255.0364    572.5031    -30.4778        -255.0364    582.0716    -30.4778
          3      58.8269    -27.3758    393.6949          58.7996    -27.3758    403.3781
          (     563.8794    547.8358      0.9220 ) (     573.4480    547.7244      0.9219 )
    7     1     725.4403   -253.5290     54.7483         734.8942   -253.5290     54.7269
          2    -255.0364    572.5031    -30.4778        -255.0364    582.0716    -30.4778
          3      58.8269    -27.3758    393.6949          58.7996    -27.3758    403.3781
          (     563.8794    547.8358      0.9220 ) (     573.4480    547.7244      0.9219 )
    8     1     567.7762    259.6481     19.5603         577.2301    259.6481     19.5389
          2     259.9077    730.8198     48.1159         259.9077    740.3883     48.1159
          3      23.1615     48.2811    385.9015          23.1342     48.2811    395.5847
          (     561.4992    558.8936      0.9182 ) (     571.0677    558.8627      0.9180 )
    9     1     388.3271      4.7950    -81.3037         397.7809      4.7950    -81.3250
          2       2.5000    374.9489      5.7224           2.5000    384.5174      5.7224
          3     -83.1375      1.0865    911.1452         -83.1648      1.0865    920.8284
          (     558.1404    552.6068      0.9700 ) (     567.7089    552.7768      0.9701 )
   10     1     567.7762    259.6481     19.5603         577.2301    259.6481     19.5389
          2     259.9077    730.8198     48.1159         259.9077    740.3883     48.1159
          3      23.1615     48.2811    385.9015          23.1342     48.2811    395.5847
          (     561.4992    558.8936      0.9182 ) (     571.0677    558.8627      0.9180 )
   11     1     388.3271     -4.7950    -81.3037         397.7809     -4.7950    -81.3250
          2      -2.5000    374.9489     -5.7224          -2.5000    384.5174     -5.7224
          3     -83.1375     -1.0865    911.1452         -83.1648     -1.0865    920.8284
          (     558.1404    552.6068      0.9700 ) (     567.7089    552.7768      0.9701 )
   12     1     725.4403    253.5290     54.7483         734.8942    253.5290     54.7269
          2     255.0364    572.5031     30.4778         255.0364    582.0716     30.4778
          3      58.8269     27.3758    393.6949          58.7996     27.3758    403.3781
          (     563.8794    547.8358      0.9220 ) (     573.4480    547.7244      0.9219 )
   13     1    1223.0062     -9.8596      1.2000        1232.4601     -9.8596      1.1786
          2      -9.8850   1218.0439     -2.4949          -9.8850   1227.6125     -2.4949
          3       1.3305     -2.9696   1220.3137           1.3033     -2.9696   1229.9970
          (    1220.4546     21.2063      0.0852 ) (    1230.0232     21.1812      0.0697 )
   14     1    1223.0062     -9.8596      1.2000        1232.4601     -9.8596      1.1786
          2      -9.8850   1218.0439     -2.4949          -9.8850   1227.6125     -2.4949
          3       1.3305     -2.9696   1220.3137           1.3033     -2.9696   1229.9970
          (    1220.4546     21.2063      0.0852 ) (    1230.0232     21.1812      0.0697 )
   15     1    1223.0062      9.8596      1.2000        1232.4601      9.8596      1.1786
          2       9.8850   1218.0439      2.4949           9.8850   1227.6125      2.4949
          3       1.3305      2.9696   1220.3137           1.3033      2.9696   1229.9970
          (    1220.4546     21.2063      0.0852 ) (    1230.0232     21.1812      0.0697 )
   16     1    1223.0062      9.8596      1.2000        1232.4601      9.8596      1.1786
          2       9.8850   1218.0439      2.4949           9.8850   1227.6125      2.4949
          3       1.3305      2.9696   1220.3137           1.3033      2.9696   1229.9970
          (    1220.4546     21.2063      0.0852 ) (    1230.0232     21.1812      0.0697 )
   17     1    3100.3174      2.3936     -1.5477        3109.7713      2.3936     -1.5690
          2       4.9897   3103.2890     -4.0592           4.9897   3112.8575     -4.0592
          3       3.0244     -0.7997   3102.7527           2.9971     -0.7997   3112.4360
          (    3102.1197      9.4486     -0.1886 ) (    3111.6883      9.4976     -0.1963 )
   18     1    3100.3174     -2.3936     -1.5477        3109.7713     -2.3936     -1.5690
          2      -4.9897   3103.2890      4.0592          -4.9897   3112.8575      4.0592
          3       3.0244      0.7997   3102.7527           2.9971      0.7997   3112.4360
          (    3102.1197      9.4486     -0.1886 ) (    3111.6883      9.4976     -0.1963 )
```

The susceptibility's mean is -270.8. For a cell of 486.1 Å³ that is -0.925×10⁻⁶ by volume, so the sample's own field adds −(8π/3) × (-0.925) = 7.75 ppm. Atom 1's tensor without that term has the diagonal 388.33, 374.95, 911.15, whose mean is 558.14. With the term, and averaged over like atoms, Cl1 has 565.89 ppm. Like atoms differ by at most 0.00 ppm before they are averaged.

| Site | σ₁₁ | σ₂₂ | σ₃₃ | Isotropic |
| --- | --- | --- | --- | --- |
| Cl1 | 378.9 | 387.1 | 931.7 | 565.9 |
| Cl2 | 375.3 | 398.3 | 934.2 | 569.2 |
| Cl3 | 381.9 | 403.3 | 929.6 | 571.6 |
| K1 | 1217.8 | 1227.7 | 1239.0 | 1228.2 |
| Sn1 | 3104.8 | 3110.5 | 3114.3 | 3109.9 |

The coarser mesh makes the crystal repeat after at least 19.8 Å, with 18 k-points. On it r²SCAN-L's least direct gap is 3.37 eV. VASP's susceptibility, in 10⁻⁶ cm³ per mole of cells, and its tensors, in ppm, are:

```
Approximate magnetic susceptibility, vGv (10^-6 cm^3/mole)
     1       -270.285869          0.000000          0.925012
     2          0.000000       -268.772459          0.000000
     3          1.307912          0.000000       -276.232457

CSA tensor (J. Mason, Solid State Nucl. Magn. Reson. 2, 285 (1993))
  for chemical shielding  (including the isotropic core contribution)
  BDIR labels direction of applied magnetic field (i.e. B0)
  For BDIR==1, B0 along x-axis, etc.
  Induced field listed along cartesian directions for each BDIR
 ------------------------------------------------------------------------------------------
                 EXCLUDING G=0 CONTRIBUTION              INCLUDING G=0 CONTRIBUTION
 ------------------------------------------------------------------------------------------
  ion  BDIR            X           Y           Z                X           Y           Z
          (   iso_shield        span        skew ) (   iso_shield        span        skew )
 ------------------------------------------------------------------------------------------
    1     1     390.4211      4.9800    -81.3818         400.0096      4.9800    -81.3960
          2       2.2980    376.9558      5.6976           2.2980    386.4840      5.6976
          3     -83.1620      1.0911    911.7386         -83.1908      1.0911    921.4494
          (     559.7052    551.2180      0.9700 ) (     569.3143    551.3787      0.9700 )
    2     1     569.5606   -259.1268     19.5810         579.1491   -259.1268     19.5668
          2    -259.3172    732.3673    -47.6870        -259.3172    741.8955    -47.6870
          3      22.9787    -47.9632    388.5443          22.9499    -47.9632    398.2550
          (     563.4907    557.3645      0.9188 ) (     573.0999    557.3071      0.9185 )
    3     1     727.0811    252.9914     54.4720         736.6696    252.9914     54.4577
          2     254.4631    574.1203     30.4939         254.4631    583.6484     30.4939
          3      58.6384     27.3149    396.5833          58.6096     27.3149    406.2940
          (     565.9282    546.2990      0.9224 ) (     575.5374    546.2310      0.9224 )
    4     1     390.4211     -4.9800    -81.3818         400.0096     -4.9800    -81.3960
          2      -2.2980    376.9558     -5.6976          -2.2980    386.4840     -5.6976
          3     -83.1620     -1.0911    911.7386         -83.1908     -1.0911    921.4494
          (     559.7052    551.2180      0.9700 ) (     569.3143    551.3787      0.9700 )
    5     1     569.5606   -259.1268     19.5810         579.1491   -259.1268     19.5668
          2    -259.3172    732.3673    -47.6870        -259.3172    741.8955    -47.6870
          3      22.9787    -47.9632    388.5443          22.9499    -47.9632    398.2550
          (     563.4907    557.3645      0.9188 ) (     573.0999    557.3071      0.9185 )
    6     1     727.0811   -252.9914     54.4720         736.6696   -252.9914     54.4577
          2    -254.4631    574.1203    -30.4939        -254.4631    583.6484    -30.4939
          3      58.6384    -27.3149    396.5833          58.6096    -27.3149    406.2940
          (     565.9282    546.2990      0.9224 ) (     575.5374    546.2310      0.9224 )
    7     1     727.0811   -252.9914     54.4720         736.6696   -252.9914     54.4577
          2    -254.4631    574.1203    -30.4939        -254.4631    583.6484    -30.4939
          3      58.6384    -27.3149    396.5833          58.6096    -27.3149    406.2940
          (     565.9282    546.2990      0.9224 ) (     575.5374    546.2310      0.9224 )
    8     1     569.5606    259.1268     19.5810         579.1491    259.1268     19.5668
          2     259.3172    732.3673     47.6870         259.3172    741.8955     47.6870
          3      22.9787     47.9632    388.5443          22.9499     47.9632    398.2550
          (     563.4907    557.3645      0.9188 ) (     573.0999    557.3071      0.9185 )
    9     1     390.4211      4.9800    -81.3818         400.0096      4.9800    -81.3960
          2       2.2980    376.9558      5.6976           2.2980    386.4840      5.6976
          3     -83.1620      1.0911    911.7386         -83.1908      1.0911    921.4494
          (     559.7052    551.2180      0.9700 ) (     569.3143    551.3787      0.9700 )
   10     1     569.5606    259.1268     19.5810         579.1491    259.1268     19.5668
          2     259.3172    732.3673     47.6870         259.3172    741.8955     47.6870
          3      22.9787     47.9632    388.5443          22.9499     47.9632    398.2550
          (     563.4907    557.3645      0.9188 ) (     573.0999    557.3071      0.9185 )
   11     1     390.4211     -4.9800    -81.3818         400.0096     -4.9800    -81.3960
          2      -2.2980    376.9558     -5.6976          -2.2980    386.4840     -5.6976
          3     -83.1620     -1.0911    911.7386         -83.1908     -1.0911    921.4494
          (     559.7052    551.2180      0.9700 ) (     569.3143    551.3787      0.9700 )
   12     1     727.0811    252.9914     54.4720         736.6696    252.9914     54.4577
          2     254.4631    574.1203     30.4939         254.4631    583.6484     30.4939
          3      58.6384     27.3149    396.5833          58.6096     27.3149    406.2940
          (     565.9282    546.2990      0.9224 ) (     575.5374    546.2310      0.9224 )
   13     1    1223.2233     -9.7929      1.2037        1232.8117     -9.7929      1.1895
          2      -9.8768   1218.3161     -2.4762          -9.8768   1227.8443     -2.4762
          3       1.3107     -2.9740   1220.4411           1.2819     -2.9740   1230.1518
          (    1220.6602     21.1140      0.0952 ) (    1230.2693     21.1297      0.0804 )
   14     1    1223.2233     -9.7929      1.2037        1232.8117     -9.7929      1.1895
          2      -9.8768   1218.3161     -2.4762          -9.8768   1227.8443     -2.4762
          3       1.3107     -2.9740   1220.4411           1.2819     -2.9740   1230.1518
          (    1220.6602     21.1140      0.0952 ) (    1230.2693     21.1297      0.0804 )
   15     1    1223.2233      9.7929      1.2037        1232.8117      9.7929      1.1895
          2       9.8768   1218.3161      2.4762           9.8768   1227.8443      2.4762
          3       1.3107      2.9740   1220.4411           1.2819      2.9740   1230.1518
          (    1220.6602     21.1140      0.0952 ) (    1230.2693     21.1297      0.0804 )
   16     1    1223.2233      9.7929      1.2037        1232.8117      9.7929      1.1895
          2       9.8768   1218.3161      2.4762           9.8768   1227.8443      2.4762
          3       1.3107      2.9740   1220.4411           1.2819      2.9740   1230.1518
          (    1220.6602     21.1140      0.0952 ) (    1230.2693     21.1297      0.0804 )
   17     1    3101.8828      2.5662     -1.5124        3111.4713      2.5662     -1.5266
          2       4.9737   3104.4236     -4.0489           4.9737   3113.9517     -4.0489
          3       2.7301     -0.9143   3104.6282           2.7013     -0.9143   3114.3389
          (    3103.6448      9.5281     -0.2254 ) (    3113.2540      9.5310     -0.2374 )
   18     1    3101.8828     -2.5662     -1.5124        3111.4713     -2.5662     -1.5266
          2      -4.9737   3104.4236      4.0489          -4.9737   3113.9517      4.0489
          3       2.7301      0.9143   3104.6282           2.7013      0.9143   3114.3389
          (    3103.6448      9.5281     -0.2254 ) (    3113.2540      9.5310     -0.2374 )
```

The susceptibility's mean is -271.8. For a cell of 486.1 Å³ that is -0.928×10⁻⁶ by volume, so the sample's own field adds −(8π/3) × (-0.928) = 7.78 ppm. Atom 1's tensor without that term has the diagonal 390.42, 376.96, 911.74, whose mean is 559.71. With the term, and averaged over like atoms, Cl1 has 567.48 ppm. Like atoms differ by at most 0.00 ppm before they are averaged.

| Site | σ₁₁ | σ₂₂ | σ₃₃ | Isotropic |
| --- | --- | --- | --- | --- |
| Cl1 | 380.9 | 389.2 | 932.3 | 567.5 |
| Cl2 | 377.9 | 400.7 | 935.2 | 571.3 |
| Cl3 | 384.6 | 405.8 | 930.8 | 573.7 |
| K1 | 1218.1 | 1227.9 | 1239.3 | 1228.4 |
| Sn1 | 3106.3 | 3112.2 | 3115.8 | 3111.4 |

| Site | Atoms | Isotropic shielding (ppm) | Span (ppm) | Skew |
| --- | --- | --- | --- | --- |
| Cl1 | 4 | 565.9 ± 1.6 | 552.8 ± 1.4 | +0.97 |
| Cl2 | 4 | 569.2 ± 2.0 | 558.9 ± 1.5 | +0.92 |
| Cl3 | 4 | 571.6 ± 2.1 | 547.7 ± 1.5 | +0.92 |
| K1 | 4 | 1228.2 ± 0.2 | 21.2 ± 0.1 | +0.07 |
| Sn1 | 2 | 3109.9 ± 1.6 | 9.5 ± 0.1 | -0.20 |

### AgAu3, a competing phase

It has no shieldings, since it has next to no gap in r²SCAN.

### AgCl, a competing phase

Within 0.02 Å its space group is Fm-3m, and its cell of 2 atoms has these vectors in Å, which fix x, y and z: a₁ = (0.0000, 2.7515, 2.7515); a₂ = (2.7515, 0.0000, 2.7515); a₃ = (2.7515, 2.7515, 0.0000). Each atom's number in VASP's tables for this cell (a supercell has its own), its site and its fractional coordinates are:

```
  1 Cl1   0.00000 0.00000 0.00000
  2 Ag1   0.50000 0.50000 0.50000
```

| Site | Atoms in the cell | Neighbours (within 1.2 times either atom's nearest, as they are or scaled by covalent radii, with no atom but hydrogen between; a cation among anions lists only those) |
| --- | --- | --- |
| Cl1 | 1 | 6 Ag at 2.75 Å |
| Ag1 | 1 | 6 Cl at 2.75 Å |

The main mesh makes the crystal repeat after at least 33 Å, with 864 k-points. On it r²SCAN-L's least direct gap is 3.44 eV. VASP's susceptibility, in 10⁻⁶ cm³ per mole of cells, and its tensors, in ppm, are:

```
Approximate magnetic susceptibility, vGv (10^-6 cm^3/mole)
     1        -27.387821         -0.000000          0.000000
     2          0.000000        -27.387821         -0.000000
     3          0.000000          0.000000        -27.387821

CSA tensor (J. Mason, Solid State Nucl. Magn. Reson. 2, 285 (1993))
  for chemical shielding  (including the isotropic core contribution)
  BDIR labels direction of applied magnetic field (i.e. B0)
  For BDIR==1, B0 along x-axis, etc.
  Induced field listed along cartesian directions for each BDIR
 ------------------------------------------------------------------------------------------
                 EXCLUDING G=0 CONTRIBUTION              INCLUDING G=0 CONTRIBUTION
 ------------------------------------------------------------------------------------------
  ion  BDIR            X           Y           Z                X           Y           Z
          (   iso_shield        span        skew ) (   iso_shield        span        skew )
 ------------------------------------------------------------------------------------------
    1     1     919.9201      0.0000      0.0000         932.4583      0.0000      0.0000
          2       0.0000    919.9201     -0.0000           0.0000    932.4583     -0.0000
          3       0.0000      0.0000    919.9201           0.0000      0.0000    932.4583
          (     919.9201      0.0000      0.0000 ) (     932.4583      0.0000      0.0000 )
    2     1    3452.9261     -0.0000      0.0000        3465.4643     -0.0000      0.0000
          2      -0.0000   3452.9261      0.0000          -0.0000   3465.4643      0.0000
          3      -0.0000     -0.0000   3452.9261          -0.0000     -0.0000   3465.4643
          (    3452.9261      0.0000      0.0000 ) (    3465.4643      0.0000      0.0000 )
```

The susceptibility's mean is -27.4. For a cell of 41.7 Å³ that is -1.092×10⁻⁶ by volume, so the sample's own field adds −(8π/3) × (-1.092) = 9.14 ppm. Atom 1's tensor without that term has the diagonal 919.92, 919.92, 919.92, whose mean is 919.92. With the term, and averaged over like atoms, Cl1 has 929.06 ppm. Like atoms differ by at most 0.00 ppm before they are averaged.

| Site | σ₁₁ | σ₂₂ | σ₃₃ | Isotropic |
| --- | --- | --- | --- | --- |
| Cl1 | 929.1 | 929.1 | 929.1 | 929.1 |
| Ag1 | 3462.1 | 3462.1 | 3462.1 | 3462.1 |

The coarser mesh makes the crystal repeat after at least 22 Å, with 256 k-points. On it r²SCAN-L's least direct gap is 3.53 eV. VASP's susceptibility, in 10⁻⁶ cm³ per mole of cells, and its tensors, in ppm, are:

```
Approximate magnetic susceptibility, vGv (10^-6 cm^3/mole)
     1        -27.735935         -0.000000          0.000000
     2         -0.000000        -27.735935         -0.000000
     3         -0.000000         -0.000000        -27.735935

CSA tensor (J. Mason, Solid State Nucl. Magn. Reson. 2, 285 (1993))
  for chemical shielding  (including the isotropic core contribution)
  BDIR labels direction of applied magnetic field (i.e. B0)
  For BDIR==1, B0 along x-axis, etc.
  Induced field listed along cartesian directions for each BDIR
 ------------------------------------------------------------------------------------------
                 EXCLUDING G=0 CONTRIBUTION              INCLUDING G=0 CONTRIBUTION
 ------------------------------------------------------------------------------------------
  ion  BDIR            X           Y           Z                X           Y           Z
          (   iso_shield        span        skew ) (   iso_shield        span        skew )
 ------------------------------------------------------------------------------------------
    1     1     917.1641     -0.0000      0.0000         929.8356     -0.0000      0.0000
          2      -0.0000    917.1641      0.0000          -0.0000    929.8356      0.0000
          3      -0.0000     -0.0000    917.1641          -0.0000     -0.0000    929.8356
          (     917.1641      0.0000      0.0000 ) (     929.8356      0.0000      0.0000 )
    2     1    3453.6900      0.0000      0.0000        3466.3615      0.0000      0.0000
          2      -0.0000   3453.6900      0.0000          -0.0000   3466.3615      0.0000
          3      -0.0000     -0.0000   3453.6900          -0.0000     -0.0000   3466.3615
          (    3453.6900      0.0000      0.0000 ) (    3466.3615      0.0000      0.0000 )
```

The susceptibility's mean is -27.7. For a cell of 41.7 Å³ that is -1.105×10⁻⁶ by volume, so the sample's own field adds −(8π/3) × (-1.105) = 9.26 ppm. Atom 1's tensor without that term has the diagonal 917.16, 917.16, 917.16, whose mean is 917.16. With the term, and averaged over like atoms, Cl1 has 926.42 ppm. Like atoms differ by at most 0.00 ppm before they are averaged.

| Site | σ₁₁ | σ₂₂ | σ₃₃ | Isotropic |
| --- | --- | --- | --- | --- |
| Cl1 | 926.4 | 926.4 | 926.4 | 926.4 |
| Ag1 | 3463.0 | 3463.0 | 3463.0 | 3463.0 |

| Site | Atoms | Isotropic shielding (ppm) | Span (ppm) | Skew |
| --- | --- | --- | --- | --- |
| Cl1 | 1 | 929.1 ± 2.6 | 0.0 ± <0.1 | none |
| Ag1 | 1 | 3462.1 ± 0.9 | 0.0 ± <0.1 | none |

### Shifts

Cl's mean shielding in SnCl2 is 698.2 ppm, so Cl1 has a shift of 698.2 − (718.7) = -20.5 ppm. The others follow in the same way.

| Element | Reference | Its mean shielding (ppm) |
| --- | --- | --- |
| Cl | SnCl2 | 698.2 |
| K | K2SnCl6 | 1228.2 |
| Ag | AgCl | 3462.1 |
| Sn | SnCl2 | 3615.8 |
| Tl | Tl2SnCl6 | 10289.8 |

| Phase | Site | Reference | Shift (ppm) |
| --- | --- | --- | --- |
| S6 | Cl1 | SnCl2 | -20.5 ± 152.7 |
| S6 | Cl2 | SnCl2 | +38.5 ± 74.9 |
| S6 | Cl3 | SnCl2 | +14.1 ± 83.4 |
| S6 | Cl4 | SnCl2 | -6.9 ± 128.5 |
| S6 | Cl5 | SnCl2 | +84.4 ± 37.6 |
| S6 | Cl6 | SnCl2 | -38.9 ± 134.5 |
| S6 | Cl7 | SnCl2 | +91.9 ± 22.9 |
| S6 | Cl8 | SnCl2 | -9.5 ± 23.8 |
| S6 | Cl9 | SnCl2 | +12.6 ± 171.1 |
| S6 | Cl10 | SnCl2 | +13.9 ± 1.5 |
| S6 | Cl11 | SnCl2 | +117.4 ± 28.7 |
| S6 | Cl12 | SnCl2 | -27.2 ± 217.6 |
| S6 | Cl13 | SnCl2 | +2.8 ± 55.9 |
| S6 | Cl14 | SnCl2 | +97.8 ± 38.4 |
| S6 | Cl15 | SnCl2 | +87.0 ± 135.3 |
| S6 | Cl16 | SnCl2 | +32.5 ± 68.9 |
| S6 | Cl17 | SnCl2 | +77.2 ± 53.1 |
| S6 | Cl18 | SnCl2 | +78.7 ± 25.3 |
| S6 | Cl19 | SnCl2 | +1.8 ± 109.7 |
| S6 | Cl20 | SnCl2 | -64.7 ± 129.7 |
| S6 | Cl21 | SnCl2 | -3.7 ± 62.7 |
| S6 | Cl22 | SnCl2 | +37.5 ± 163.9 |
| S6 | Cl23 | SnCl2 | -34.2 ± 7.3 |
| S6 | Cl24 | SnCl2 | -55.0 ± 6.1 |
| S6 | Cl25 | SnCl2 | +129.8 ± 12.8 |
| S6 | Cl26 | SnCl2 | -38.7 ± 139.2 |
| S6 | Cl27 | SnCl2 | -11.4 ± 79.7 |
| SnCl2 | Cl1 | SnCl2 | -32.5 ± 0.5 |
| SnCl2 | Cl2 | SnCl2 | +32.5 ± 0.5 |
| Tl2SnCl6 | Cl1 | SnCl2 | +148.8 ± <0.1 |
| Tl2SnCl6 | Cl2 | SnCl2 | +150.0 ± 0.1 |
| Tl2SnCl6 | Cl3 | SnCl2 | +149.8 ± <0.1 |
| K2SnCl6 | Cl1 | SnCl2 | +132.3 ± 1.4 |
| K2SnCl6 | Cl2 | SnCl2 | +129.0 ± 1.8 |
| K2SnCl6 | Cl3 | SnCl2 | +126.6 ± 1.9 |
| AgCl | Cl1 | SnCl2 | -230.9 ± 2.8 |
| S6 | K1 | K2SnCl6 | +15.5 ± 7.3 |
| S6 | K2 | K2SnCl6 | +15.7 ± 1.7 |
| S6 | Ag1 | AgCl | +37.3 ± 23.1 |
| S6 | Ag2 | AgCl | -4.6 ± 22.8 |
| S6 | Sn1 | SnCl2 | +626.5 ± 40.8 |
| S6 | Sn2 | SnCl2 | +862.9 ± 51.8 |
| S6 | Sn3 | SnCl2 | +874.1 ± 23.0 |
| S6 | Sn4 | SnCl2 | +965.7 ± 30.9 |
| S6 | Sn5 | SnCl2 | +843.3 ± 8.7 |
| S6 | Sn6 | SnCl2 | +771.1 ± 18.7 |
| S6 | Sn7 | SnCl2 | +925.9 ± 71.2 |
| S6 | Sn8 | SnCl2 | +415.0 ± 11.2 |
| S6 | Sn9 | SnCl2 | +970.8 ± 13.7 |
| Tl2SnCl6 | Sn1 | SnCl2 | +495.0 ± 0.4 |
| K2SnCl6 | Sn1 | SnCl2 | +506.0 ± 1.7 |
| S6 | Tl1 | Tl2SnCl6 | +332.5 ± 9.4 |
| S6 | Tl2 | Tl2SnCl6 | +296.5 ± 8.5 |

### Pictures

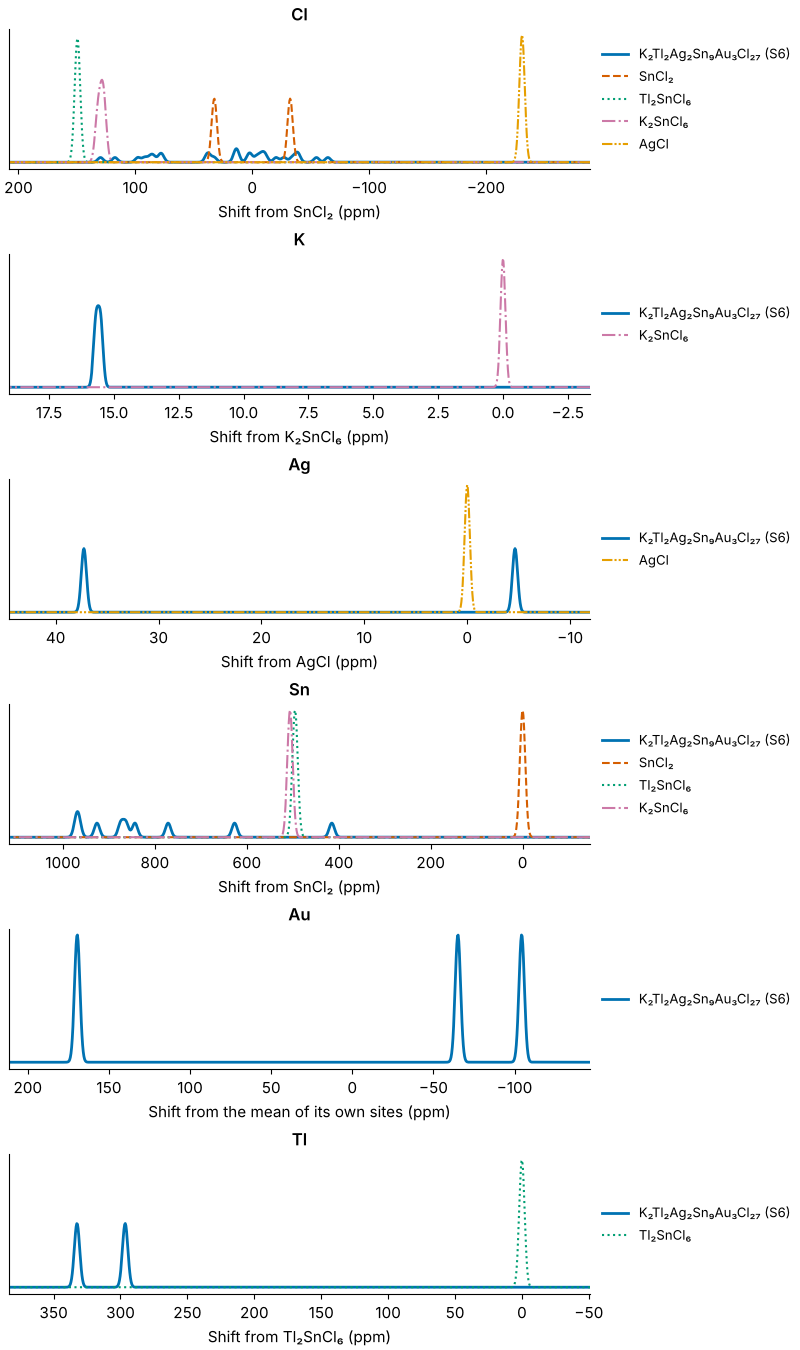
The isotropic NMR lines of K2Tl2Ag2Sn9Au3Cl27 (S6) and of its competing phases, as fast spinning would leave them, in r²SCAN-L. Areas follow the numbers of atoms. The widths are only for drawing, and quadrupolar shifts and broadening are left out.

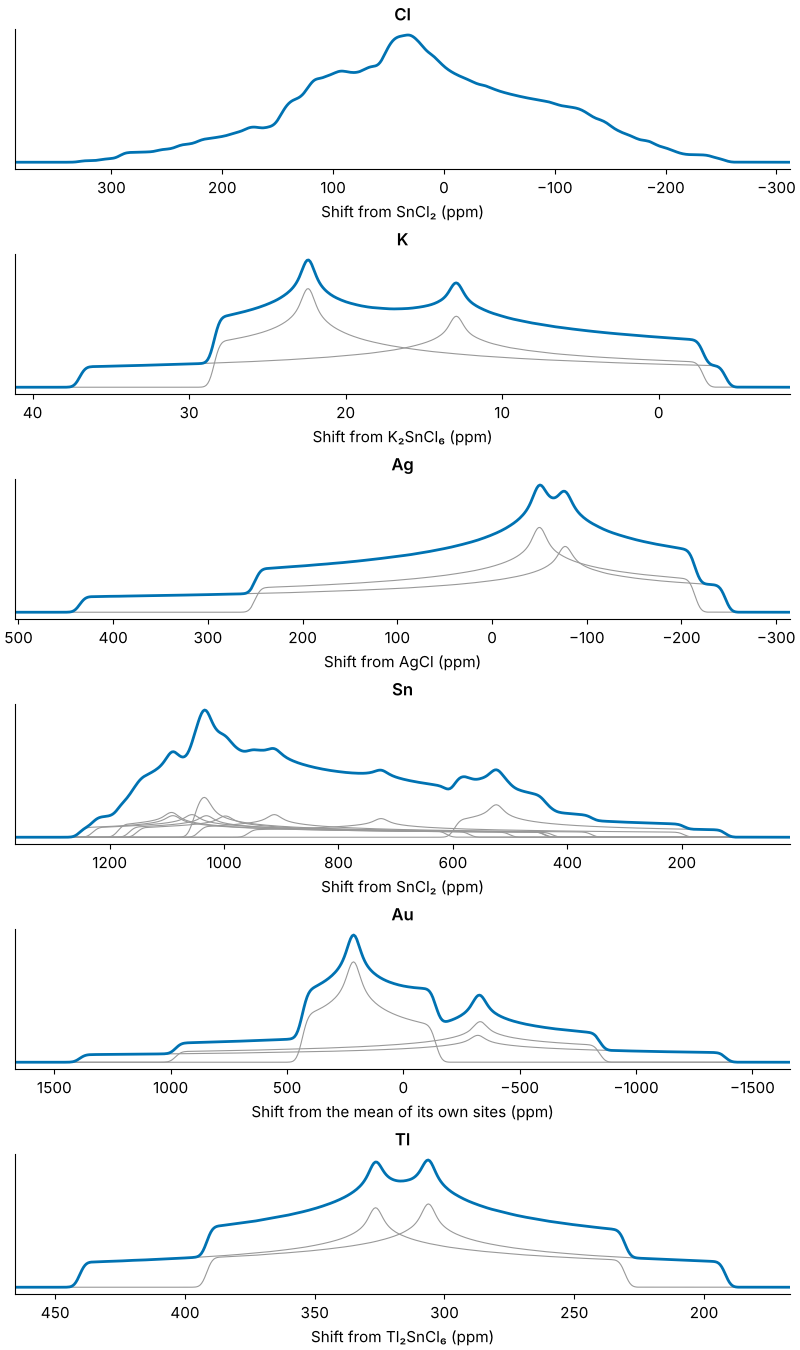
The lines of a powder of K2Tl2Ag2Sn9Au3Cl27 (S6) at rest, from the shieldings' anisotropy alone. Thick lines are the sums, and thin ones single sites. Quadrupolar and dipolar broadening are left out.

Each is the whole time from the start to the converged result. Like runs can differ several times over from one machine to another.

```
```

## Field gradients at the nuclei of K2Tl2Ag2Sn9Au3Cl27, polymorph S6

A nucleus with a spin above 1/2 isn't spherical, so its energy depends on its direction in the gradient of the electric field at its site. That gradient is a traceless tensor, zero at a cubic site, and comes mostly from the atom's own p and d electrons close to the nucleus. It is therefore a sensitive mark of how a site is bonded. Its principal values are ordered so that |Vxx| ≤ |Vyy| ≤ |Vzz|, and it is described by Vzz and the asymmetry η = |Vxx − Vyy|/|Vzz|. The sign of Vzz means little where η is near 1.

VASP finds the tensor from the all-electron density that the PAW method rebuilds inside each atom. The structures are held as they were relaxed in r²SCAN+rVV10, and the dispersion term, which hardly touches the density, is left out here. Each run is made in r²SCAN and again in LAK, a meta-GGA of another design, and the difference is the error bar. Each functional has its own zero of total energy, so the two energies can't be compared. The bar shows how far a value hangs on the functional, and leaves out the error of the structure, vibrations and spin–orbit coupling. Like atoms' values are averaged. A gradient under 0.005×10²¹ V/m² is within the numerical noise, and gets no η or coupling. 

The coupling C_Q = eQVzz/h sets the levels of H = h C_Q [3Iz² − I(I + 1) + η(Ix² − Iy²)]/(4I(2I − 1)), whose transitions in no magnetic field are the lines of quadrupole resonance. Nuclear constants, which are inputs: ³⁵Cl, spin 3/2, Q = -81.7 mb; ³⁹K, spin 3/2, Q = 60.3 mb; ¹⁹⁷Au, spin 3/2, Q = 547 mb; ¹¹⁹Sn's excited level, Q = -132 mb, Eγ = 23.87 keV. The usual NMR nuclei of Ag, Tl have no quadrupole moment, so their gradients split no NMR line.

Polymorph S6 has the space group P1 and 45 atoms in its cell. Taken as metals: AgAu3.

For reference, SnCl2, Tl2SnCl6, K2SnCl6, AgAu3 and AgCl are relaxed in the same way and put through the same calculation. They made up the lowest mixture of competing phases at 0 K in the learned potential of the structure search. DFT may favour another mixture, so a sample that split could hold other phases, with other spectra.

### K2Tl2Ag2Sn9Au3Cl27, polymorph S6

Within 0.02 Å its space group is P1, and its cell of 45 atoms has these vectors in Å, which fix x, y and z: a₁ = (10.2082, -0.0049, -0.0049); a₂ = (-1.8719, 10.4038, 0.0182); a₃ = (-0.3850, -3.7118, 12.2527). Each atom's number in VASP's tables for this cell (a supercell has its own), its site and its fractional coordinates are:

```
  1 Cl1   0.56507 0.08242 0.93834
  2 Cl2   0.80964 0.88168 0.92175
  3 Cl3   0.70756 0.04150 0.17942
  4 Cl4   0.58964 0.36395 0.24282
  5 Cl5   0.96391 0.34692 0.30956
  6 Cl6   0.95061 0.16596 0.50555
  7 Cl7   0.11307 0.52459 0.57174
  8 Cl8   0.14232 0.92132 0.57064
  9 Cl9   0.19698 0.91084 0.84987
 10 Cl10  0.47685 0.66293 0.42145
 11 Cl11  0.67933 0.92575 0.61832
 12 Cl12  0.42212 0.72805 0.71027
 13 Cl13  0.29957 0.27162 0.63082
 14 Cl14  0.68826 0.24102 0.69043
 15 Cl15  0.57401 0.51415 0.84091
 16 Cl16  0.65844 0.66314 0.14728
 17 Cl17  0.92450 0.55034 0.80237
 18 Cl18  0.83934 0.64432 0.38923
 19 Cl19  0.98659 0.12155 0.78760
 20 Cl20  0.31865 0.28223 0.96850
 21 Cl21  0.28875 0.58819 0.16888
 22 Cl22  0.24060 0.55882 0.88910
 23 Cl23  0.33126 0.94562 0.14373
 24 Cl24  0.02726 0.84592 0.25803
 25 Cl25  0.06598 0.08774 0.10837
 26 Cl26  0.44874 0.03625 0.43840
 27 Cl27  0.29221 0.27768 0.34542
 28 K1    0.16357 0.66476 0.38644
 29 K2    0.41679 0.04714 0.71131
 30 Ag1   0.07670 0.10269 0.33085
 31 Ag2   0.40915 0.17162 0.10783
 32 Sn1   0.80429 0.11477 0.02775
 33 Sn2   0.90093 0.38210 0.49692
 34 Sn3   0.00811 0.89295 0.72006
 35 Sn4   0.59722 0.68968 0.59350
 36 Sn5   0.75253 0.40339 0.86804
 37 Sn6   0.78183 0.50630 0.19659
 38 Sn7   0.15909 0.43110 0.00963
 39 Sn8   0.09272 0.84254 0.05974
 40 Sn9   0.44724 0.27381 0.49185
 41 Au1   0.90207 0.37179 0.03140
 42 Au2   0.66683 0.44831 0.54975
 43 Au3   0.83768 0.66806 0.66691
 44 Tl1   0.50711 0.78199 0.98129
 45 Tl2   0.71974 0.90338 0.36518
```

(This table is printed above, under “NMR shieldings of K2Tl2Ag2Sn9Au3Cl27, polymorph S6”.)

The main run is in r²SCAN, on a 3×3×2 mesh of k-points. Its settings, its last cycles and its gradients are:

```
ENCUT = 600
LASPH = True
EDIFF = 9e-06
ISMEAR = 0
SIGMA = 0.03
METAGGA = R2SCAN
LEFG = True

       N       E                     dE             d eps       ncg     rms          rms(c)
DAV:  11    -0.746907332787E+03    0.17706E-03   -0.33079E-04  6400   0.189E-01    0.435E-02
DAV:  12    -0.746907343261E+03   -0.10474E-04   -0.32597E-04  7632   0.829E-02    0.386E-02
DAV:  13    -0.746907350193E+03   -0.69316E-05   -0.21837E-05  4544   0.570E-02
   1 F= -.74690735E+03 E0= -.74690735E+03  d E =-.879026E-48

Electric field gradients (V/A^2)
---------------------------------------------------------------------
 ion       V_xx      V_yy      V_zz      V_xy      V_xz      V_yz
---------------------------------------------------------------------
   1      72.840   -58.635   -14.206    -5.914    34.018    -3.109
   2     -53.919    73.940   -20.021   -32.790   -31.625    92.630
   3     -47.324    -9.007    56.330    49.702   -56.598   -99.612
   4      21.470    18.909   -40.379   131.479    -8.660   -15.863
   5     -50.469   -58.136   108.605    -3.019   -69.588   -34.523
   6     -50.310    97.376   -47.066   -74.735   -31.122     8.611
   7      57.783    -1.602   -56.181    98.395    70.293    45.945
   8       1.391   -59.945    58.554    37.525   -88.019   -54.377
   9      50.298   -84.423    34.125    -5.445    97.008   -43.225
  10     -19.210   -79.628    98.838   -11.228   102.255   -50.009
  11     -75.068   140.151   -65.083    36.460    -7.204    26.441
  12      79.346   -95.043    15.697    -7.505  -120.950     2.999
  13      21.321   -75.217    53.895    27.637  -124.917   -54.780
  14     -73.986   -40.570   114.556    25.091    30.874    62.244
  15      77.498    -4.981   -72.517  -111.661    35.840   -22.606
  16      -3.317    43.858   -40.541  -105.463    42.150   -34.334
  17     -17.587    47.185   -29.598    55.963    -7.952   -86.087
  18     -68.087   -55.987   124.073    -8.335    17.953    55.907
  19     -75.575   129.405   -53.830   -64.847   -34.569    91.504
  20      63.647   -17.081   -46.566  -133.717   -28.735    -5.343
  21     -43.110   -27.147    70.257    39.500    70.235    81.126
  22     -74.659    71.675     2.984    62.691   -44.387  -100.979
  23      37.697    14.905   -52.602    54.640    52.822    12.507
  24     -61.880    12.965    48.915    -0.701   -35.074     6.442
  25     -23.036    59.175   -36.139   -47.203     4.705    30.020
  26     -67.080   135.835   -68.755   -47.403   -18.463    57.631
  27      23.277   -54.427    31.150     0.813   107.250   -44.113
  28       1.659     5.252    -6.912     5.159     8.413     2.922
  29      -5.329     1.689     3.640    -1.685    -7.352     6.149
  30      35.685   -30.238    -5.447   -38.786    39.601   -30.360
  31      32.054   -49.184    17.130   -13.969   -11.217    17.201
  32     101.238  -197.184    95.946   -94.849    19.594    -1.357
  33    -210.593    99.888   110.705    14.260    76.667   -41.356
  34      36.734  -148.838   112.104  -146.958   -33.068   -87.229
  35     -62.121   -48.409   110.530   127.147   -24.892    -4.277
  36      45.402    54.580   -99.982    77.570  -114.464   119.971
  37     -58.997    75.378   -16.381    42.383   150.091   -39.062
  38    -178.644    66.878   111.766  -125.610    24.170    20.085
  39      54.392   -26.984   -27.408   -41.005   -40.459  -112.760
  40     -79.213   -20.785    99.998  -183.007    -8.438   -33.592
  41    -146.417    69.558    76.860   -35.629    27.551     0.097
  42    -238.944   -53.137   292.082  -120.792   -24.950  -279.916
  43      48.156  -165.495   117.338  -217.907  -272.599   -37.301
  44      -9.514   -10.721    20.235     6.082    27.313   -42.164
  45      49.578    -8.360   -41.218     5.625    10.909     1.466
```

For an error bar it is repeated in LAK, on a 3×3×2 mesh of k-points. Its settings, its last cycles and its gradients are:

```
ENCUT = 600
LASPH = True
EDIFF = 9e-06
ISMEAR = 0
SIGMA = 0.03
METAGGA = LAK
LEFG = True

       N       E                     dE             d eps       ncg     rms          rms(c)
DAV:  13     0.554160708111E+03   -0.20919E-04   -0.94768E-06  4176   0.449E-02    0.264E-03
DAV:  14     0.554160689938E+03   -0.18173E-04   -0.60168E-06  3944   0.322E-02    0.184E-03
DAV:  15     0.554160685648E+03   -0.42901E-05   -0.49829E-06  3920   0.322E-02
   1 F= 0.55416069E+03 E0= 0.55416069E+03  d E =-.133770E-42

Electric field gradients (V/A^2)
---------------------------------------------------------------------
 ion       V_xx      V_yy      V_zz      V_xy      V_xz      V_yz
---------------------------------------------------------------------
   1      67.383   -54.579   -12.804    -5.524    33.743    -2.815
   2     -52.998    71.838   -18.839   -31.923   -27.655    86.649
   3     -43.458    -8.625    52.083    46.508   -54.809   -92.535
   4      20.544    18.883   -39.427   121.143    -8.661   -17.064
   5     -46.718   -55.357   102.075     2.106   -66.587   -31.741
   6     -47.288    94.207   -46.919   -71.169   -26.233     8.042
   7      53.689    -0.740   -52.949    93.552    66.319    42.617
   8       2.234   -57.138    54.904    34.310   -82.791   -51.179
   9      48.003   -78.245    30.242    -5.720    92.956   -39.009
  10     -17.567   -76.082    93.649   -11.145    96.554   -47.019
  11     -69.955   132.041   -62.086    35.872    -7.185    25.643
  12      75.551   -89.490    13.939    -7.107  -114.367     3.436
  13      19.674   -70.899    51.225    25.935  -117.631   -52.420
  14     -66.748   -41.310   108.058    25.516    28.392    60.513
  15      73.501    -4.532   -68.969  -102.995    35.087   -22.793
  16      -1.130    41.780   -40.651   -97.624    38.205   -33.308
  17     -15.864    44.518   -28.654    54.574   -11.612   -75.405
  18     -62.362   -55.038   117.400    -6.870    18.147    55.428
  19     -70.791   122.751   -51.960   -60.505   -31.477    85.700
  20      61.427   -17.587   -43.840  -123.673   -28.304    -2.283
  21     -40.434   -24.678    65.112    36.792    65.452    76.040
  22     -72.216    68.402     3.814    58.384   -43.197   -95.593
  23      35.863    11.539   -47.403    52.177    51.950    12.218
  24     -55.381     8.560    46.821    -1.968   -30.293     5.204
  25     -22.875    58.356   -35.481   -42.206     2.261    28.706
  26     -64.342   128.908   -64.565   -43.493   -17.473    53.736
  27      20.046   -51.216    31.170    -3.323   102.070   -41.722
  28       1.849     4.817    -6.666     5.183     8.256     2.815
  29      -5.086     1.797     3.288    -1.478    -7.111     5.626
  30      40.034   -34.520    -5.514   -43.637    44.016   -32.493
  31      37.551   -56.040    18.489   -15.359   -13.475    20.074
  32     103.952  -200.891    96.939   -97.966    21.267    -1.150
  33    -212.396   100.547   111.849    19.139    78.932   -42.159
  34      33.887  -146.191   112.304  -148.128   -33.679   -85.774
  35     -64.489   -49.344   113.833   131.605   -25.785    -3.701
  36      46.428    55.061  -101.489    78.582  -115.483   120.412
  37     -58.116    76.354   -18.238    44.768   152.018   -41.448
  38    -179.935    67.337   112.598  -125.103    24.216    20.267
  39      49.846   -23.717   -26.129   -39.040   -40.590  -108.544
  40     -79.140   -20.218    99.358  -181.539   -10.298   -34.620
  41    -151.395    73.305    78.091   -36.869    28.400     0.550
  42    -249.861   -53.513   303.374  -115.857   -16.634  -286.589
  43      36.068  -160.819   124.751  -219.772  -276.593   -30.946
  44      -8.980    -9.355    18.335     6.206    26.340   -39.221
  45      46.292    -7.241   -39.051     5.357     9.569     0.899
```

At Au2, atom 42 of the table, the tensor's principal values are -106.68, -343.70 and 450.39 V/Å². As 1 V/Å² is 10²⁰ V/m², Vzz = 45.039×10²¹ V/m², and η = |-10.668 − (-34.370)|/45.039 = 0.53. Its coupling is C_Q = eQVzz/h = 0.02418 × (547) × (45.039) = 595.701 MHz. At Sn1 the Mössbauer line splits by (e|QVzz|/2)√(1 + η²/3) c/Eγ = (132×10⁻³¹ × 22.483×10²¹/2) × 1.008 × c/(23.87×10³) = 1.88 mm/s.

| Site | Atoms | Vzz (10²¹ V/m²) | η |
| --- | --- | --- | --- |
| Cl1 | 1 | +8.486 ± 0.489 | 0.39 ± 0.02 |
| Cl2 | 1 | +14.100 ± 0.741 | 0.16 ± 0.04 |
| Cl3 | 1 | +15.616 ± 0.994 | 0.09 ± 0.01 |
| Cl4 | 1 | +15.322 ± 1.055 | 0.46 ± 0.03 |
| Cl5 | 1 | +13.971 ± 0.726 | 0.23 ± 0.07 |
| Cl6 | 1 | +13.087 ± 0.526 | 0.46 ± 0.05 |
| Cl7 | 1 | +16.295 ± 0.913 | 0.10 ± <0.01 |
| Cl8 | 1 | +14.392 ± 0.876 | 0.13 ± 0.01 |
| Cl9 | 1 | +14.448 ± 0.759 | 0.45 ± 0.03 |
| Cl10 | 1 | +16.760 ± 0.898 | 0.19 ± <0.01 |
| Cl11 | 1 | +14.907 ± 0.799 | 0.18 ± <0.01 |
| Cl12 | 1 | +17.281 ± 0.939 | 0.11 ± 0.01 |
| Cl13 | 1 | +17.759 ± 1.000 | 0.17 ± 0.01 |
| Cl14 | 1 | +14.293 ± 0.726 | 0.22 ± <0.01 |
| Cl15 | 1 | +16.290 ± 1.038 | 0.03 ± 0.01 |
| Cl16 | 1 | +14.372 ± 0.919 | 0.27 ± 0.05 |
| Cl17 | 1 | +12.223 ± 0.890 | 0.54 ± 0.08 |
| Cl18 | 1 | +14.110 ± 0.620 | 0.18 ± <0.01 |
| Cl19 | 1 | +18.761 ± 1.117 | 0.08 ± 0.01 |
| Cl20 | 1 | +16.484 ± 1.074 | 0.49 ± 0.02 |
| Cl21 | 1 | +14.983 ± 1.003 | 0.02 ± <0.01 |
| Cl22 | 1 | +16.828 ± 0.853 | 0.18 ± 0.01 |
| Cl23 | 1 | +9.841 ± 0.417 | 0.60 ± 0.02 |
| Cl24 | 1 | -7.206 ± 0.838 | 0.66 ± 0.09 |
| Cl25 | 1 | +8.603 ± 0.409 | 0.38 ± 0.06 |
| Cl26 | 1 | +16.210 ± 0.931 | 0.08 ± <0.01 |
| Cl27 | 1 | +13.967 ± 0.599 | 0.47 ± 0.05 |
| K1 | 1 | -1.207 ± 0.024 | 0.99 ± 0.01 |
| K2 | 1 | +1.165 ± 0.078 | 0.67 ± 0.06 |
| Ag1 | 1 | +8.126 ± 0.910 | 0.30 ± <0.01 |
| Ag2 | 1 | -5.479 ± 0.770 | 0.56 ± 0.03 |
| Sn1 | 1 | -22.483 ± 0.490 | 0.22 ± 0.01 |
| Sn2 | 1 | -22.958 ± 0.341 | 0.34 ± 0.01 |
| Sn3 | 1 | -25.323 ± 0.086 | 0.12 ± <0.01 |
| Sn4 | 1 | -18.338 ± 0.623 | 0.31 ± 0.01 |
| Sn5 | 1 | -23.346 ± 0.202 | 0.11 ± <0.01 |
| Sn6 | 1 | -20.128 ± 0.345 | 0.13 ± 0.01 |
| Sn7 | 1 | -23.414 ± 0.067 | 0.08 ± <0.01 |
| Sn8 | 1 | -15.575 ± 0.636 | 0.10 ± 0.02 |
| Sn9 | 1 | -23.769 ± 0.136 | 0.22 ± <0.01 |
| Au1 | 1 | -15.533 ± 0.527 | 0.06 ± 0.01 |
| Au2 | 1 | +45.039 ± 1.464 | 0.53 ± 0.05 |
| Au3 | 1 | +38.507 ± 0.434 | 0.95 ± 0.02 |
| Tl1 | 1 | +5.557 ± 0.377 | 0.85 ± 0.03 |
| Tl2 | 1 | +5.143 ± 0.354 | 0.65 ± 0.02 |

| Site | Nucleus | C_Q (MHz) | Lines with no applied or hyperfine field (MHz) |
| --- | --- | --- | --- |
| Cl1 | ³⁵Cl | -16.76 ± 0.97 | 8.59 |
| Cl2 | ³⁵Cl | -27.85 ± 1.46 | 13.99 |
| Cl3 | ³⁵Cl | -30.8 ± 2.0 | 15.4 |
| Cl4 | ³⁵Cl | -30.3 ± 2.1 | 15.7 |
| Cl5 | ³⁵Cl | -27.60 ± 1.43 | 13.92 |
| Cl6 | ³⁵Cl | -25.85 ± 1.04 | 13.37 |
| Cl7 | ³⁵Cl | -32.2 ± 1.8 | 16.1 |
| Cl8 | ³⁵Cl | -28.43 ± 1.73 | 14.26 |
| Cl9 | ³⁵Cl | -28.54 ± 1.50 | 14.75 |
| Cl10 | ³⁵Cl | -33.1 ± 1.8 | 16.7 |
| Cl11 | ³⁵Cl | -29.45 ± 1.58 | 14.80 |
| Cl12 | ³⁵Cl | -34.1 ± 1.9 | 17.1 |
| Cl13 | ³⁵Cl | -35.1 ± 2.0 | 17.6 |
| Cl14 | ³⁵Cl | -28.24 ± 1.43 | 14.24 |
| Cl15 | ³⁵Cl | -32.2 ± 2.1 | 16.1 |
| Cl16 | ³⁵Cl | -28.39 ± 1.82 | 14.37 |
| Cl17 | ³⁵Cl | -24.15 ± 1.76 | 12.66 |
| Cl18 | ³⁵Cl | -27.87 ± 1.22 | 14.02 |
| Cl19 | ³⁵Cl | -37.1 ± 2.2 | 18.5 |
| Cl20 | ³⁵Cl | -32.6 ± 2.1 | 16.9 |
| Cl21 | ³⁵Cl | -29.60 ± 1.98 | 14.80 |
| Cl22 | ³⁵Cl | -33.2 ± 1.7 | 16.7 |
| Cl23 | ³⁵Cl | -19.44 ± 0.82 | 10.29 |
| Cl24 | ³⁵Cl | +14.24 ± 1.65 | 7.62 |
| Cl25 | ³⁵Cl | -16.99 ± 0.81 | 8.70 |
| Cl26 | ³⁵Cl | -32.0 ± 1.8 | 16.0 |
| Cl27 | ³⁵Cl | -27.59 ± 1.18 | 14.28 |
| K1 | ³⁹K | -1.76 ± 0.03 | 1.01 |
| K2 | ³⁹K | +1.70 ± 0.11 | 0.91 |
| Au1 | ¹⁹⁷Au | -205.5 ± 7.0 | 102.8 |
| Au2 | ¹⁹⁷Au | +595.7 ± 19.4 | 311.3 |
| Au3 | ¹⁹⁷Au | +509.3 ± 5.7 | 290.7 |

| Site | Nucleus | Quadrupole splitting (mm/s) |
| --- | --- | --- |
| Sn1 | ¹¹⁹Sn | 1.88 ± 0.04 |
| Sn2 | ¹¹⁹Sn | 1.94 ± 0.03 |
| Sn3 | ¹¹⁹Sn | 2.10 ± 0.01 |
| Sn4 | ¹¹⁹Sn | 1.54 ± 0.05 |
| Sn5 | ¹¹⁹Sn | 1.94 ± 0.02 |
| Sn6 | ¹¹⁹Sn | 1.67 ± 0.03 |
| Sn7 | ¹¹⁹Sn | 1.94 ± 0.01 |
| Sn8 | ¹¹⁹Sn | 1.29 ± 0.05 |
| Sn9 | ¹¹⁹Sn | 1.99 ± 0.01 |

### SnCl2, a competing phase

Within 0.02 Å its space group is Pnma, and its cell of 12 atoms has these vectors in Å, which fix x, y and z: a₁ = (0.0000, -4.3254, 0.0000); a₂ = (-7.8228, 0.0000, 0.0000); a₃ = (0.0000, 0.0000, -9.2922). Each atom's number in VASP's tables for this cell (a supercell has its own), its site and its fractional coordinates are:

(This output is printed above, under “NMR shieldings of K2Tl2Ag2Sn9Au3Cl27, polymorph S6”.)

(This table is printed above, under “NMR shieldings of K2Tl2Ag2Sn9Au3Cl27, polymorph S6”.)

The main run is in r²SCAN, on a 5×3×3 mesh of k-points. Its settings, its last cycles and its gradients are:

```
ENCUT = 600
LASPH = True
EDIFF = 2.4e-06
ISMEAR = 0
SIGMA = 0.03
METAGGA = R2SCAN
LEFG = True

       N       E                     dE             d eps       ncg     rms          rms(c)
DAV:   8    -0.160987393197E+03    0.78641E-04   -0.31849E-05  2096   0.428E-02    0.357E-03
DAV:   9    -0.160987386742E+03    0.64543E-05   -0.14522E-06  1280   0.314E-02    0.192E-03
DAV:  10    -0.160987385603E+03    0.11389E-05   -0.99977E-07  1248   0.258E-02
   1 F= -.16098739E+03 E0= -.16098739E+03  d E =-.126057E-10

Electric field gradients (V/A^2)
---------------------------------------------------------------------
 ion       V_xx      V_yy      V_zz      V_xy      V_xz      V_yz
---------------------------------------------------------------------
   1      17.385   -31.366    13.981     0.000    44.102     0.000
   2     -38.893    52.603   -13.710     0.000   -41.856     0.000
   3      17.385   -31.366    13.981    -0.000   -44.102    -0.000
   4      17.385   -31.366    13.981     0.000    44.102    -0.000
   5     -38.893    52.603   -13.710     0.000   -41.856    -0.000
   6     -38.893    52.603   -13.710    -0.000    41.856    -0.000
   7     -38.893    52.603   -13.710     0.000    41.856    -0.000
   8      17.385   -31.366    13.981     0.000   -44.102    -0.000
   9      44.044    13.116   -57.160    -0.000    48.588    -0.000
  10      44.044    13.116   -57.160    -0.000    48.588    -0.000
  11      44.044    13.116   -57.160     0.000   -48.588    -0.000
  12      44.044    13.116   -57.160    -0.000   -48.588    -0.000
```

For an error bar it is repeated in LAK, on a 5×3×3 mesh of k-points. Its settings, its last cycles and its gradients are:

```
ENCUT = 600
LASPH = True
EDIFF = 2.4e-06
ISMEAR = 0
SIGMA = 0.03
METAGGA = LAK
LEFG = True

       N       E                     dE             d eps       ncg     rms          rms(c)
DAV:  13     0.102049093063E+03    0.11405E-04   -0.17001E-06  1080   0.349E-02    0.914E-04
DAV:  14     0.102049084479E+03   -0.85842E-05   -0.13020E-06  1032   0.334E-02    0.626E-04
DAV:  15     0.102049083479E+03   -0.99978E-06   -0.10153E-06   960   0.246E-02
   1 F= 0.10204908E+03 E0= 0.10204908E+03  d E =-.330906E-11

Electric field gradients (V/A^2)
---------------------------------------------------------------------
 ion       V_xx      V_yy      V_zz      V_xy      V_xz      V_yz
---------------------------------------------------------------------
   1      15.684   -31.225    15.540     0.000    42.095     0.000
   2     -37.367    50.617   -13.250     0.000   -39.119     0.000
   3      15.684   -31.225    15.540    -0.000   -42.095     0.000
   4      15.684   -31.225    15.540     0.000    42.095    -0.000
   5     -37.367    50.617   -13.250    -0.000   -39.119    -0.000
   6     -37.367    50.617   -13.250     0.000    39.119    -0.000
   7     -37.367    50.617   -13.250     0.000    39.119    -0.000
   8      15.684   -31.225    15.540     0.000   -42.095    -0.000
   9      43.535    14.803   -58.338    -0.000    46.703     0.000
  10      43.535    14.803   -58.338     0.000    46.703    -0.000
  11      43.535    14.803   -58.338     0.000   -46.703    -0.000
  12      43.535    14.803   -58.338    -0.000   -46.703    -0.000
```

At Cl2, atom 2 of the table, the tensor's principal values are 17.41, 52.60 and -70.01 V/Å². As 1 V/Å² is 10²⁰ V/m², Vzz = -7.001×10²¹ V/m², and η = |1.741 − (5.260)|/7.001 = 0.50. Its coupling is C_Q = eQVzz/h = 0.02418 × (-81.7) × (-7.001) = 13.831 MHz. At Sn1 the Mössbauer line splits by (e|QVzz|/2)√(1 + η²/3) c/Eγ = (132×10⁻³¹ × 7.671×10²¹/2) × 1.070 × c/(23.87×10³) = 0.68 mm/s.

| Site | Atoms | Vzz (10²¹ V/m²) | η |
| --- | --- | --- | --- |
| Cl1 | 4 | +5.982 ± 0.211 | 0.05 ± 0.03 |
| Cl2 | 4 | -7.001 ± 0.377 | 0.50 ± 0.03 |
| Sn1 | 4 | -7.671 ± 0.020 | 0.66 ± 0.05 |

| Site | Nucleus | C_Q (MHz) | Lines with no applied or hyperfine field (MHz) |
| --- | --- | --- | --- |
| Cl1 | ³⁵Cl | -11.82 ± 0.42 | 5.91 |
| Cl2 | ³⁵Cl | +13.83 ± 0.74 | 7.20 |

| Site | Nucleus | Quadrupole splitting (mm/s) |
| --- | --- | --- |
| Sn1 | ¹¹⁹Sn | 0.68 ± 0.01 |

### Tl2SnCl6, a competing phase

Within 0.02 Å its space group is P-1, and its cell of 9 atoms has these vectors in Å, which fix x, y and z: a₁ = (6.9654, 0.0094, 0.0003); a₂ = (3.4655, 6.0548, 0.0018); a₃ = (3.4620, 2.0400, 5.7026). Each atom's number in VASP's tables for this cell (a supercell has its own), its site and its fractional coordinates are:

```
  1 Cl1   0.75211 0.25625 0.73679
  2 Cl2   0.23224 0.74914 0.76253
  3 Cl2   0.76776 0.25086 0.23748
  4 Cl1   0.24789 0.74375 0.26321
  5 Cl3   0.26027 0.23395 0.25893
  6 Cl3   0.73973 0.76605 0.74107
  7 Sn1   0.00000 0.00000 0.50000
  8 Tl1   0.25047 0.25008 0.75049
  9 Tl1   0.74953 0.74992 0.24951
```

(This table is printed above, under “NMR shieldings of K2Tl2Ag2Sn9Au3Cl27, polymorph S6”.)

The main run is in r²SCAN, on a 4×4×4 mesh of k-points. Its settings, its last cycles and its gradients are:

```
ENCUT = 600
LASPH = True
EDIFF = 1.8e-06
ISMEAR = 0
SIGMA = 0.03
METAGGA = R2SCAN
LEFG = True

       N       E                     dE             d eps       ncg     rms          rms(c)
DAV:  14    -0.178314677616E+03    0.91952E-05   -0.48555E-06  3568   0.440E-02    0.594E-02
DAV:  15    -0.178314674950E+03    0.26664E-05   -0.73146E-06  3488   0.215E-02    0.470E-02
DAV:  16    -0.178314673193E+03    0.17573E-05   -0.38849E-06  2988   0.239E-02
   1 F= -.17831467E+03 E0= -.17831467E+03  d E =-.453960-107

Electric field gradients (V/A^2)
---------------------------------------------------------------------
 ion       V_xx      V_yy      V_zz      V_xy      V_xz      V_yz
---------------------------------------------------------------------
   1     -71.889    78.451    -6.562    -1.807    -1.367    99.293
   2      26.415   -36.848    10.433   -59.159    90.983   -53.896
   3      26.415   -36.848    10.433   -59.159    90.983   -53.896
   4     -71.889    78.451    -6.562    -1.807    -1.367    99.293
   5      45.166   -41.642    -3.524    60.233   -90.201   -45.393
   6      45.166   -41.642    -3.524    60.233   -90.201   -45.393
   7      -0.486     0.653    -0.167     0.290     0.098     0.841
   8       1.114    -0.633    -0.481     1.170     1.167    -0.689
   9       1.114    -0.633    -0.481     1.170     1.167    -0.689
```

For an error bar it is repeated in LAK, on a 4×4×4 mesh of k-points. Its settings, its last cycles and its gradients are:

```
ENCUT = 600
LASPH = True
EDIFF = 1.8e-06
ISMEAR = 0
SIGMA = 0.03
METAGGA = LAK
LEFG = True

       N       E                     dE             d eps       ncg     rms          rms(c)
DAV:   9     0.131343121982E+03   -0.10664E-04   -0.28814E-06  3408   0.314E-02    0.765E-03
DAV:  10     0.131343128353E+03    0.63710E-05   -0.10104E-06  3048   0.136E-02    0.204E-03
DAV:  11     0.131343128257E+03   -0.95950E-07   -0.36892E-07  2616   0.170E-02
   1 F= 0.13134313E+03 E0= 0.13134313E+03  d E =-.743544E-50

Electric field gradients (V/A^2)
---------------------------------------------------------------------
 ion       V_xx      V_yy      V_zz      V_xy      V_xz      V_yz
---------------------------------------------------------------------
   1     -69.868    76.191    -6.323    -1.759    -1.328    96.576
   2      25.777   -35.785    10.008   -57.544    88.422   -52.402
   3      25.777   -35.785    10.008   -57.544    88.422   -52.402
   4     -69.868    76.191    -6.323    -1.759    -1.328    96.576
   5      43.824   -40.494    -3.330    58.573   -87.670   -44.180
   6      43.824   -40.494    -3.330    58.573   -87.670   -44.180
   7      -0.503     0.675    -0.172     0.287     0.081     0.851
   8       1.053    -0.604    -0.449     1.097     1.099    -0.663
   9       1.053    -0.604    -0.449     1.097     1.099    -0.663
```

At Cl2, atom 2 of the table, the tensor's principal values are -72.03, -72.95 and 144.98 V/Å². As 1 V/Å² is 10²⁰ V/m², Vzz = 14.498×10²¹ V/m², and η = |-7.203 − (-7.295)|/14.498 = 0.01. Its coupling is C_Q = eQVzz/h = 0.02418 × (-81.7) × (14.498) = -28.641 MHz. At Sn1 the Mössbauer line splits by (e|QVzz|/2)√(1 + η²/3) c/Eγ = (132×10⁻³¹ × 0.123×10²¹/2) × 1.005 × c/(23.87×10³) = 0.01 mm/s.

| Site | Atoms | Vzz (10²¹ V/m²) | η |
| --- | --- | --- | --- |
| Cl1 | 2 | +14.398 ± 0.400 | 0.00 ± <0.01 |
| Cl2 | 2 | +14.498 ± 0.404 | 0.01 ± <0.01 |
| Cl3 | 2 | +14.476 ± 0.403 | 0.01 ± <0.01 |
| Sn1 | 1 | +0.123 ± 0.002 | 0.17 ± 0.01 |
| Tl1 | 2 | -0.210 ± 0.011 | 0.87 ± 0.01 |

| Site | Nucleus | C_Q (MHz) | Lines with no applied or hyperfine field (MHz) |
| --- | --- | --- | --- |
| Cl1 | ³⁵Cl | -28.44 ± 0.79 | 14.22 |
| Cl2 | ³⁵Cl | -28.64 ± 0.80 | 14.32 |
| Cl3 | ³⁵Cl | -28.60 ± 0.80 | 14.30 |

| Site | Nucleus | Quadrupole splitting (mm/s) |
| --- | --- | --- |
| Sn1 | ¹¹⁹Sn | 0.01 ± <0.01 |

### K2SnCl6, a competing phase

Within 0.02 Å its space group is P21/c, and its cell of 18 atoms has these vectors in Å, which fix x, y and z: a₁ = (6.9713, 0.0000, 0.0023); a₂ = (0.0000, 7.0304, 0.0000); a₃ = (0.0766, 0.0000, 9.9187). Each atom's number in VASP's tables for this cell (a supercell has its own), its site and its fractional coordinates are:

(This output is printed above, under “NMR shieldings of K2Tl2Ag2Sn9Au3Cl27, polymorph S6”.)

(This table is printed above, under “NMR shieldings of K2Tl2Ag2Sn9Au3Cl27, polymorph S6”.)

The main run is in r²SCAN, on a 4×4×3 mesh of k-points. Its settings, its last cycles and its gradients are:

```
ENCUT = 600
LASPH = True
EDIFF = 3.6e-06
ISMEAR = 0
SIGMA = 0.03
METAGGA = R2SCAN
LEFG = True

       N       E                     dE             d eps       ncg     rms          rms(c)
DAV:   8    -0.186682988400E+03   -0.40476E-05   -0.13420E-05  4000   0.387E-02    0.138E-02
DAV:   9    -0.186682999705E+03   -0.11305E-04   -0.19824E-06  2984   0.256E-02    0.570E-03
DAV:  10    -0.186682998501E+03    0.12038E-05   -0.10453E-06  3144   0.259E-02
   1 F= -.18668300E+03 E0= -.18668300E+03  d E =-.149784E-32

Electric field gradients (V/A^2)
---------------------------------------------------------------------
 ion       V_xx      V_yy      V_zz      V_xy      V_xz      V_yz
---------------------------------------------------------------------
   1     -71.889   -78.739   150.628    -1.860   -36.507     0.968
   2      -2.120    75.951   -73.831  -109.529    20.236   -19.188
   3      72.313     0.186   -72.499   109.013    20.148    20.958
   4     -71.889   -78.739   150.628     1.860   -36.507    -0.968
   5      -2.120    75.951   -73.831  -109.529    20.236   -19.188
   6      72.313     0.186   -72.499  -109.013    20.148   -20.958
   7      72.313     0.186   -72.499  -109.013    20.148   -20.958
   8      -2.120    75.951   -73.831   109.529    20.236    19.188
   9     -71.889   -78.739   150.628    -1.860   -36.507     0.968
  10      -2.120    75.951   -73.831   109.529    20.236    19.188
  11     -71.889   -78.739   150.628     1.860   -36.507    -0.968
  12      72.313     0.186   -72.499   109.013    20.148    20.958
  13       0.582     0.854    -1.436     5.833    -0.561     0.113
  14       0.582     0.854    -1.436     5.833    -0.561     0.113
  15       0.582     0.854    -1.436    -5.833    -0.561    -0.113
  16       0.582     0.854    -1.436    -5.833    -0.561    -0.113
  17       2.830     1.405    -4.235    -1.206    -0.334    -0.284
  18       2.830     1.405    -4.235     1.206    -0.334     0.284
```

For an error bar it is repeated in LAK, on a 4×4×3 mesh of k-points. Its settings, its last cycles and its gradients are:

```
ENCUT = 600
LASPH = True
EDIFF = 3.6e-06
ISMEAR = 0
SIGMA = 0.03
METAGGA = LAK
LEFG = True

       N       E                     dE             d eps       ncg     rms          rms(c)
DAV:   9     0.314159609556E+02   -0.73539E-05   -0.55770E-06  3404   0.255E-02    0.118E-02
DAV:  10     0.314159843226E+02    0.23367E-04   -0.15404E-06  3104   0.266E-02    0.579E-03
DAV:  11     0.314159860907E+02    0.17681E-05   -0.12623E-06  2980   0.233E-02
   1 F= 0.31415986E+02 E0= 0.31415986E+02  d E =-.218702E-22

Electric field gradients (V/A^2)
---------------------------------------------------------------------
 ion       V_xx      V_yy      V_zz      V_xy      V_xz      V_yz
---------------------------------------------------------------------
   1     -68.370   -74.799   143.168    -1.516   -34.809     0.782
   2      -2.142    72.314   -70.172  -104.046    19.283   -18.469
   3      68.929    -0.040   -68.889   103.684    19.247    20.130
   4     -68.370   -74.799   143.168     1.516   -34.809    -0.782
   5      -2.142    72.314   -70.172  -104.046    19.283   -18.469
   6      68.929    -0.040   -68.889  -103.684    19.247   -20.130
   7      68.929    -0.040   -68.889  -103.684    19.247   -20.130
   8      -2.142    72.314   -70.172   104.046    19.283    18.469
   9     -68.370   -74.799   143.168    -1.516   -34.809     0.782
  10      -2.142    72.314   -70.172   104.046    19.283    18.469
  11     -68.370   -74.799   143.168     1.516   -34.809    -0.782
  12      68.929    -0.040   -68.889   103.684    19.247    20.130
  13       0.524     0.744    -1.269     5.510    -0.531    -0.064
  14       0.524     0.744    -1.269     5.510    -0.531    -0.064
  15       0.524     0.744    -1.269    -5.510    -0.531     0.064
  16       0.524     0.744    -1.269    -5.510    -0.531     0.064
  17       2.911     1.527    -4.438    -1.237    -0.353    -0.361
  18       2.911     1.527    -4.438     1.237    -0.353     0.361
```

At Cl1, atom 1 of the table, the tensor's principal values are -76.48, -79.99 and 156.47 V/Å². As 1 V/Å² is 10²⁰ V/m², Vzz = 15.647×10²¹ V/m², and η = |-7.648 − (-7.999)|/15.647 = 0.02. Its coupling is C_Q = eQVzz/h = 0.02418 × (-81.7) × (15.647) = -30.911 MHz. At Sn1 the Mössbauer line splits by (e|QVzz|/2)√(1 + η²/3) c/Eγ = (132×10⁻³¹ × 0.427×10²¹/2) × 1.068 × c/(23.87×10³) = 0.04 mm/s.

| Site | Atoms | Vzz (10²¹ V/m²) | η |
| --- | --- | --- | --- |
| Cl1 | 4 | +15.647 ± 0.772 | 0.02 ± <0.01 |
| Cl2 | 4 | +15.644 ± 0.771 | 0.07 ± <0.01 |
| Cl3 | 4 | +15.468 ± 0.749 | 0.07 ± <0.01 |
| K1 | 4 | +0.656 ± 0.040 | 0.58 ± 0.01 |
| Sn1 | 2 | -0.427 ± 0.021 | 0.65 ± 0.03 |

| Site | Nucleus | C_Q (MHz) | Lines with no applied or hyperfine field (MHz) |
| --- | --- | --- | --- |
| Cl1 | ³⁵Cl | -30.9 ± 1.5 | 15.5 |
| Cl2 | ³⁵Cl | -30.9 ± 1.5 | 15.5 |
| Cl3 | ³⁵Cl | -30.6 ± 1.5 | 15.3 |
| K1 | ³⁹K | +0.957 ± 0.058 | 0.504 |

| Site | Nucleus | Quadrupole splitting (mm/s) |
| --- | --- | --- |
| Sn1 | ¹¹⁹Sn | 0.04 ± <0.01 |

### AgAu3, a competing phase

Within 0.02 Å its space group is Pm-3m, and its cell of 4 atoms has these vectors in Å, which fix x, y and z: a₁ = (4.0944, 0.0000, 0.0000); a₂ = (0.0000, 4.0944, 0.0000); a₃ = (0.0000, 0.0000, 4.0944). Each atom's number in VASP's tables for this cell (a supercell has its own), its site and its fractional coordinates are:

```
  1 Ag1   0.50000 0.50000 0.50000
  2 Au1   0.50000 0.00000 0.00000
  3 Au1   0.00000 0.50000 0.00000
  4 Au1   0.00000 0.00000 0.50000
```

| Site | Atoms in the cell | Neighbours (within 1.2 times either atom's nearest, as they are or scaled by covalent radii, with no atom but hydrogen between; a cation among anions lists only those) |
| --- | --- | --- |
| Ag1 | 1 | 12 Au at 2.90 Å |
| Au1 | 3 | 4 Ag at 2.90 Å; 8 Au at 2.90 Å |

The main run is in r²SCAN, on a 10×10×10 mesh of k-points. Its settings, its last cycles and its gradients are:

```
ENCUT = 600
LASPH = True
EDIFF = 8e-07
ISMEAR = 0
SIGMA = 0.1
METAGGA = R2SCAN
LEFG = True

       N       E                     dE             d eps       ncg     rms          rms(c)
DAV:   6    -0.169169558912E+03   -0.20981E-04   -0.24157E-05  9352   0.835E-02    0.238E-02
DAV:   7    -0.169169563223E+03   -0.43108E-05   -0.20797E-06  5624   0.311E-02    0.230E-03
DAV:   8    -0.169169563139E+03    0.83077E-07   -0.62478E-07  4000   0.150E-02
   1 F= -.16916956E+03 E0= -.16916661E+03  d E =-.591060E-02

Electric field gradients (V/A^2)
---------------------------------------------------------------------
 ion       V_xx      V_yy      V_zz      V_xy      V_xz      V_yz
---------------------------------------------------------------------
   1       0.000     0.000     0.000    -0.000    -0.000    -0.000
   2     -42.912    21.456    21.456    -0.000    -0.000    -0.000
   3      21.456   -42.912    21.456     0.000     0.000    -0.000
   4      21.456    21.456   -42.912    -0.000    -0.000    -0.000
```

For an error bar it is repeated in LAK, on a 10×10×10 mesh of k-points. Its settings, its last cycles and its gradients are:

```
ENCUT = 600
LASPH = True
EDIFF = 8e-07
ISMEAR = 0
SIGMA = 0.1
METAGGA = LAK
LEFG = True

       N       E                     dE             d eps       ncg     rms          rms(c)
DAV:   7     0.198627635436E+03    0.16988E-04   -0.35236E-05  7784   0.654E-02    0.413E-03
DAV:   8     0.198627633967E+03   -0.14690E-05   -0.83477E-07  4272   0.218E-02    0.296E-03
DAV:   9     0.198627633738E+03   -0.22931E-06   -0.18433E-06  5584   0.160E-02
   1 F= 0.19862763E+03 E0= 0.19863117E+03  d E =-.707758E-02

Electric field gradients (V/A^2)
---------------------------------------------------------------------
 ion       V_xx      V_yy      V_zz      V_xy      V_xz      V_yz
---------------------------------------------------------------------
   1      -0.000    -0.000     0.000    -0.000    -0.000    -0.000
   2     -44.027    22.013    22.013    -0.000    -0.000    -0.000
   3      22.013   -44.027    22.013    -0.000    -0.000    -0.000
   4      22.013    22.013   -44.027     0.000     0.000    -0.000
```

At Au1, atom 2 of the table, the tensor's principal values are 21.46, 21.46 and -42.91 V/Å². As 1 V/Å² is 10²⁰ V/m², Vzz = -4.291×10²¹ V/m², and η = |2.146 − (2.146)|/4.291 = 0.00. Its coupling is C_Q = eQVzz/h = 0.02418 × (547) × (-4.291) = -56.757 MHz.

| Site | Atoms | Vzz (10²¹ V/m²) | η |
| --- | --- | --- | --- |
| Ag1 | 1 | +0.000 ± <0.001 | none |
| Au1 | 3 | -4.291 ± 0.112 | 0.00 ± <0.01 |

| Site | Nucleus | C_Q (MHz) | Lines with no applied or hyperfine field (MHz) |
| --- | --- | --- | --- |
| Au1 | ¹⁹⁷Au | -56.8 ± 1.5 | 28.4 |

### AgCl, a competing phase

Within 0.02 Å its space group is Fm-3m, and its cell of 2 atoms has these vectors in Å, which fix x, y and z: a₁ = (0.0000, 2.7515, 2.7515); a₂ = (2.7515, 0.0000, 2.7515); a₃ = (2.7515, 2.7515, 0.0000). Each atom's number in VASP's tables for this cell (a supercell has its own), its site and its fractional coordinates are:

```
  1 Cl1   0.00000 0.00000 0.00000
  2 Ag1   0.50000 0.50000 0.50000
```

| Site | Atoms in the cell | Neighbours (within 1.2 times either atom's nearest, as they are or scaled by covalent radii, with no atom but hydrogen between; a cation among anions lists only those) |
| --- | --- | --- |
| Cl1 | 1 | 6 Ag at 2.75 Å |
| Ag1 | 1 | 6 Cl at 2.75 Å |

The main run is in r²SCAN, on a 7×7×7 mesh of k-points. Its settings, its last cycles and its gradients are:

```
ENCUT = 600
LASPH = True
EDIFF = 4e-07
ISMEAR = 0
SIGMA = 0.03
METAGGA = R2SCAN
LEFG = True

       N       E                     dE             d eps       ncg     rms          rms(c)
DAV:   6    -0.265770903294E+02   -0.37844E-05   -0.62251E-06  2080   0.193E-02    0.817E-03
DAV:   7    -0.265770920667E+02   -0.17372E-05   -0.99772E-07  1760   0.676E-03    0.119E-03
DAV:   8    -0.265770921416E+02   -0.74905E-07   -0.10991E-07  1248   0.304E-03
   1 F= -.26577092E+02 E0= -.26577092E+02  d E =-.134324E-19

Electric field gradients (V/A^2)
---------------------------------------------------------------------
 ion       V_xx      V_yy      V_zz      V_xy      V_xz      V_yz
---------------------------------------------------------------------
   1      -0.000    -0.000     0.000     0.001     0.001     0.001
   2      -0.000    -0.000     0.000     0.004     0.004     0.004
```

For an error bar it is repeated in LAK, on a 7×7×7 mesh of k-points. Its settings, its last cycles and its gradients are:

```
ENCUT = 600
LASPH = True
EDIFF = 4e-07
ISMEAR = 0
SIGMA = 0.03
METAGGA = LAK
LEFG = True

       N       E                     dE             d eps       ncg     rms          rms(c)
DAV:   6     0.282025089493E+02   -0.34443E-05   -0.52231E-05  1760   0.936E-02    0.733E-03
DAV:   7     0.282025070350E+02   -0.19143E-05   -0.61651E-06  1904   0.137E-02    0.283E-03
DAV:   8     0.282025068972E+02   -0.13780E-06   -0.61375E-07  1712   0.102E-02
   1 F= 0.28202507E+02 E0= 0.28202507E+02  d E =-.373074E-38

Electric field gradients (V/A^2)
---------------------------------------------------------------------
 ion       V_xx      V_yy      V_zz      V_xy      V_xz      V_yz
---------------------------------------------------------------------
   1      -0.000    -0.000     0.000     0.001     0.001     0.001
   2      -0.000    -0.000     0.000     0.005     0.005     0.005
```

Every gradient is under 0.005×10²¹ V/m², which is the numerical noise.

| Site | Atoms | Vzz (10²¹ V/m²) | η |
| --- | --- | --- | --- |
| Cl1 | 1 | +0.000 ± <0.001 | none |
| Ag1 | 1 | +0.001 ± <0.001 | none |

### Mössbauer parameters from our DFT code

A Mössbauer spectrum senses three things at a nucleus. The electrons' density there moves the centre of the lines, which is the isomer shift. An electric field gradient splits them through the nucleus's quadrupole moment, and a magnetic field splits them through its magnetic moment.

The VASP runs don't give the electrons' total density at a nucleus, so a second plane-wave program, our DFT code, was given the same cell and atomic positions for S6, SnCl2, Tl2SnCl6 and K2SnCl6. It was set to use r²SCAN and HSE06, a cutoff of 500 eV, Gaussian smearing and no spin–orbit coupling, with the atoms held still. Its PAW datasets are its own defaults, not VASP's. It was given no Hubbard U.

Our DFT code returns values at every nucleus. Those at Sn, which this study treats as a Mössbauer element, are listed below, rounded and with the atoms numbered as in VASP's tables. The column 'density' is the electrons' density at the nucleus in e/Å³. The last six columns are the Cartesian components of the electric field gradient in 10²¹ V/m².

```
S6, r²SCAN, 2×2×2 k-points, smearing of 0.03 eV
warnings on these values: gradients_without_spin_orbit
atom site       density       xx       yy       zz       xy       xz       yz
  32 Sn1    1235632.062   10.231  -20.159    9.928   -9.724    1.907   -0.099
  33 Sn2    1235604.391  -21.549   10.128   11.421    1.318    7.841   -4.351
  34 Sn3    1235594.959    3.816  -15.171   11.354  -14.895   -3.317   -8.936
  35 Sn4    1235556.715   -6.369   -5.069   11.437   12.956   -2.626   -0.483
  36 Sn5    1235612.430    4.600    5.611  -10.211    8.020  -11.818   12.301
  37 Sn6    1235618.577   -6.014    7.605   -1.590    4.377   15.411   -3.937
  38 Sn7    1235588.099  -18.233    6.811   11.422  -12.914    2.479    2.074
  39 Sn8    1235705.356    5.712   -2.709   -3.003   -4.311   -4.188  -11.651
  40 Sn9    1235582.112   -8.011   -2.097   10.108  -18.599   -0.660   -3.393

S6, HSE06, 2×2×2 k-points, smearing of 0.03 eV
warnings on these values: gradients_without_spin_orbit
atom site       density       xx       yy       zz       xy       xz       yz
  32 Sn1    1234524.378   11.147  -21.946   10.798  -10.665    2.146   -0.112
  33 Sn2    1234495.311  -23.715   11.218   12.497    1.724    8.748   -4.691
  34 Sn3    1234487.271    4.088  -16.706   12.618  -16.514   -3.678   -9.934
  35 Sn4    1234448.456   -7.171   -5.342   12.513   15.089   -2.512   -0.094
  36 Sn5    1234504.918    5.104    6.265  -11.368    8.949  -13.171   13.434
  37 Sn6    1234511.045   -6.702    8.400   -1.699    5.048   16.964   -4.161
  38 Sn7    1234480.595  -20.405    7.684   12.721  -14.257    2.767    2.321
  39 Sn8    1234600.345    6.093   -2.949   -3.144   -4.492   -4.492  -12.333
  40 Sn9    1234474.344   -8.915   -2.388   11.304  -20.697   -0.887   -3.751
```

```
SnCl2, r²SCAN, 4×3×2 k-points, smearing of 0.03 eV
warnings on these values: gradients_without_spin_orbit
atom site       density       xx       yy       zz       xy       xz       yz
   9 Sn1    1235738.475    4.603    1.280   -5.883    0.000    5.114    0.000
  10 Sn1    1235738.475    4.603    1.280   -5.883    0.000    5.114    0.000
  11 Sn1    1235738.475    4.603    1.280   -5.883    0.000   -5.114    0.000
  12 Sn1    1235738.475    4.603    1.280   -5.883    0.000   -5.114    0.000

SnCl2, HSE06, 4×3×2 k-points, smearing of 0.03 eV
warnings on these values: gradients_without_spin_orbit
atom site       density       xx       yy       zz       xy       xz       yz
   9 Sn1    1234632.503    4.701    1.327   -6.028    0.000    5.322    0.000
  10 Sn1    1234632.503    4.701    1.327   -6.028    0.000    5.322    0.000
  11 Sn1    1234632.503    4.701    1.327   -6.028    0.000   -5.322    0.000
  12 Sn1    1234632.503    4.701    1.327   -6.028    0.000   -5.322    0.000
```

```
Tl2SnCl6, r²SCAN, 3×3×3 k-points, smearing of 0.03 eV
warnings on these values: gradients_without_spin_orbit
atom site       density       xx       yy       zz       xy       xz       yz
   7 Sn1    1235482.492   -0.051    0.070   -0.019    0.034    0.011    0.090

Tl2SnCl6, HSE06, 3×3×3 k-points, smearing of 0.03 eV
warnings on these values: gradients_without_spin_orbit
atom site       density       xx       yy       zz       xy       xz       yz
   7 Sn1    1234369.222   -0.058    0.077   -0.020    0.035    0.011    0.098
```

```
K2SnCl6, r²SCAN, 3×3×2 k-points, smearing of 0.03 eV
warnings on these values: gradients_without_spin_orbit
atom site       density       xx       yy       zz       xy       xz       yz
  17 Sn1    1235482.578    0.288    0.142   -0.430   -0.123   -0.030   -0.103
  18 Sn1    1235482.578    0.288    0.142   -0.430    0.123   -0.030    0.103

K2SnCl6, HSE06, 3×3×2 k-points, smearing of 0.03 eV
warnings on these values: gradients_without_spin_orbit
atom site       density       xx       yy       zz       xy       xz       yz
  17 Sn1    1234369.340    0.315    0.155   -0.470   -0.141   -0.025   -0.124
  18 Sn1    1234369.340    0.315    0.155   -0.470    0.141   -0.025    0.124
```

The warning gradients_without_spin_orbit means that spin–orbit coupling, which was left out, can change the field gradients at and near heavy atoms.

Where a site has several atoms, its value is their mean. Where r²SCAN gives a and HSE06 gives b, the result is (a + b)/2 ± |a − b|/2. That ± shows how much the choice of functional matters. It leaves out any error that both runs share, such as from the structure or from the atoms' vibrations.

The isomer shift between two sites of one isotope is δ = α Δρ, where Δρ is the difference between the electrons' densities at their nuclei. The factor α depends on how the nucleus's size changes when it is excited, and can have either sign. These runs don't give α, so no shift is stated in mm/s, and whether a spectrometer would resolve two sites is left open. The ratios between one element's differences in density are still those between its differences in isomer shift. A measured line also moves with the atoms' vibrations (the second-order Doppler shift), which isn't included.

Nearly all of the density at a nucleus comes from the innermost shells, which bonding hardly changes, and its total depends on the functional. So a difference is only taken within one functional, from a calculated site that serves as the element's zero. The zero for Sn is Sn1 of SnCl2. There r²SCAN's total minus HSE06's is 1235738.475 − 1234632.503 = +1105.972 e/Å³.

| Phase | Site | Atoms | r²SCAN | HSE06 | Density difference Δρ (e/Å³) |
| --- | --- | --- | --- | --- | --- |
| S6 | Sn1 | 1 | 1235632.062 − 1235738.475 = -106.413 | 1234524.378 − 1234632.503 = -108.125 | -107.27 ± 0.86 |
| S6 | Sn2 | 1 | 1235604.391 − 1235738.475 = -134.084 | 1234495.311 − 1234632.503 = -137.192 | -135.64 ± 1.55 |
| S6 | Sn3 | 1 | 1235594.959 − 1235738.475 = -143.516 | 1234487.271 − 1234632.503 = -145.232 | -144.37 ± 0.86 |
| S6 | Sn4 | 1 | 1235556.715 − 1235738.475 = -181.760 | 1234448.456 − 1234632.503 = -184.047 | -182.90 ± 1.14 |
| S6 | Sn5 | 1 | 1235612.430 − 1235738.475 = -126.045 | 1234504.918 − 1234632.503 = -127.585 | -126.81 ± 0.77 |
| S6 | Sn6 | 1 | 1235618.577 − 1235738.475 = -119.898 | 1234511.045 − 1234632.503 = -121.458 | -120.68 ± 0.78 |
| S6 | Sn7 | 1 | 1235588.099 − 1235738.475 = -150.376 | 1234480.595 − 1234632.503 = -151.908 | -151.14 ± 0.77 |
| S6 | Sn8 | 1 | 1235705.356 − 1235738.475 = -33.119 | 1234600.345 − 1234632.503 = -32.158 | -32.64 ± 0.48 |
| S6 | Sn9 | 1 | 1235582.112 − 1235738.475 = -156.363 | 1234474.344 − 1234632.503 = -158.159 | -157.26 ± 0.90 |
| SnCl2 | Sn1 | 4 | 1235738.475 − 1235738.475 = +0.000 | 1234632.503 − 1234632.503 = +0.000 | 0 (by definition) |
| Tl2SnCl6 | Sn1 | 1 | 1235482.492 − 1235738.475 = -255.983 | 1234369.222 − 1234632.503 = -263.281 | -259.63 ± 3.65 |
| K2SnCl6 | Sn1 | 2 | 1235482.578 − 1235738.475 = -255.897 | 1234369.340 − 1234632.503 = -263.163 | -259.53 ± 3.63 |

Among the sites of Sn in S6, Sn4 and Sn8 lie farthest apart in density, and so in isomer shift. Their difference is 1235556.715 − 1235705.356 = -148.641 e/Å³ in r²SCAN and 1234448.456 − 1234600.345 = -151.889 e/Å³ in HSE06, or -150.26 ± 1.62 e/Å³. Between S6 and a competing phase, the two sites of Sn in the table that an isomer shift would separate least are Sn8 of S6 and Sn1 of SnCl2. Their difference is 1235705.356 − 1235738.475 = -33.119 e/Å³ in r²SCAN and 1234600.345 − 1234632.503 = -32.158 e/Å³ in HSE06, or -32.64 ± 0.48 e/Å³.

The field gradient sets the quadrupole splitting, and our DFT code's is a second program's value to set beside VASP's. Each atom's tensor above is diagonalised by itself, and the site's eigenvalues are named so that |Vzz| ≥ |Vyy| ≥ |Vxx|. The asymmetry is η = (Vxx − Vyy)/Vzz. The eigenvalues are in 10²¹ V/m².

| Phase | Site | Functional | Vxx | Vyy | Vzz | η |
| --- | --- | --- | --- | --- | --- | --- |
| S6 | Sn1 | r²SCAN | +9.072 | +13.938 | -23.010 | (9.072 − 13.938)/(-23.010) = 0.211 |
| S6 | Sn1 | HSE06 | +9.826 | +15.266 | -25.092 | (9.826 − 15.266)/(-25.092) = 0.217 |
| S6 | Sn2 | r²SCAN | +7.530 | +15.941 | -23.471 | (7.530 − 15.941)/(-23.471) = 0.358 |
| S6 | Sn2 | HSE06 | +8.508 | +17.412 | -25.920 | (8.508 − 17.412)/(-25.920) = 0.344 |
| S6 | Sn3 | r²SCAN | +11.261 | +14.479 | -25.741 | (11.261 − 14.479)/(-25.741) = 0.125 |
| S6 | Sn3 | HSE06 | +12.396 | +16.099 | -28.496 | (12.396 − 16.099)/(-28.496) = 0.130 |
| S6 | Sn4 | r²SCAN | +6.353 | +12.419 | -18.773 | (6.353 − 12.419)/(-18.773) = 0.323 |
| S6 | Sn4 | HSE06 | +8.144 | +13.321 | -21.465 | (8.144 − 13.321)/(-21.465) = 0.241 |
| S6 | Sn5 | r²SCAN | +10.724 | +13.279 | -24.003 | (10.724 − 13.279)/(-24.003) = 0.106 |
| S6 | Sn5 | HSE06 | +11.813 | +14.749 | -26.561 | (11.813 − 14.749)/(-26.561) = 0.111 |
| S6 | Sn6 | r²SCAN | +8.830 | +11.771 | -20.599 | (8.830 − 11.771)/(-20.599) = 0.143 |
| S6 | Sn6 | HSE06 | +9.768 | +12.954 | -22.722 | (9.768 − 12.954)/(-22.722) = 0.140 |
| S6 | Sn7 | r²SCAN | +11.000 | +12.969 | -23.969 | (11.000 − 12.969)/(-23.969) = 0.082 |
| S6 | Sn7 | HSE06 | +12.224 | +14.451 | -26.675 | (12.224 − 14.451)/(-26.675) = 0.083 |
| S6 | Sn8 | r²SCAN | +7.353 | +8.806 | -16.159 | (7.353 − 8.806)/(-16.159) = 0.090 |
| S6 | Sn8 | HSE06 | +7.831 | +9.287 | -17.118 | (7.831 − 9.287)/(-17.118) = 0.085 |
| S6 | Sn9 | r²SCAN | +9.295 | +14.806 | -24.101 | (9.295 − 14.806)/(-24.101) = 0.229 |
| S6 | Sn9 | HSE06 | +10.489 | +16.370 | -26.859 | (10.489 − 16.370)/(-26.859) = 0.219 |
| SnCl2 | Sn1 | r²SCAN | +1.280 | +6.684 | -7.964 | (1.280 − 6.684)/(-7.964) = 0.679 |
| SnCl2 | Sn1 | HSE06 | +1.327 | +6.893 | -8.220 | (1.327 − 6.893)/(-8.220) = 0.677 |
| Tl2SnCl6 | Sn1 | r²SCAN | -0.054 | -0.078 | +0.132 | (-0.054 − (-0.078))/0.132 = 0.182 |
| Tl2SnCl6 | Sn1 | HSE06 | -0.060 | -0.085 | +0.144 | (-0.060 − (-0.085))/0.144 = 0.174 |
| K2SnCl6 | Sn1 | r²SCAN | +0.093 | +0.359 | -0.452 | (0.093 − 0.359)/(-0.452) = 0.588 |
| K2SnCl6 | Sn1 | HSE06 | +0.098 | +0.399 | -0.497 | (0.098 − 0.399)/(-0.497) = 0.606 |

Taken together, the runs give these gradients.

| Phase | Site | Atoms | Vzz (10²¹ V/m²) | η |
| --- | --- | --- | --- | --- |
| S6 | Sn1 | 1 | -24.05 ± 1.04 | 0.21 ± <0.01 |
| S6 | Sn2 | 1 | -24.70 ± 1.22 | 0.35 ± 0.01 |
| S6 | Sn3 | 1 | -27.12 ± 1.38 | 0.13 ± <0.01 |
| S6 | Sn4 | 1 | -20.12 ± 1.35 | 0.28 ± 0.04 |
| S6 | Sn5 | 1 | -25.28 ± 1.28 | 0.11 ± <0.01 |
| S6 | Sn6 | 1 | -21.66 ± 1.06 | 0.14 ± <0.01 |
| S6 | Sn7 | 1 | -25.32 ± 1.35 | 0.08 ± <0.01 |
| S6 | Sn8 | 1 | -16.64 ± 0.48 | 0.09 ± <0.01 |
| S6 | Sn9 | 1 | -25.48 ± 1.38 | 0.22 ± 0.01 |
| SnCl2 | Sn1 | 4 | -8.09 ± 0.13 | 0.68 ± <0.01 |
| Tl2SnCl6 | Sn1 | 1 | +0.14 ± 0.01 | 0.18 ± <0.01 |
| K2SnCl6 | Sn1 | 2 | -0.47 ± 0.02 | 0.60 ± 0.01 |

The DFT code runs printed above had no spin, so they give no magnetic field at a nucleus.

### Pictures

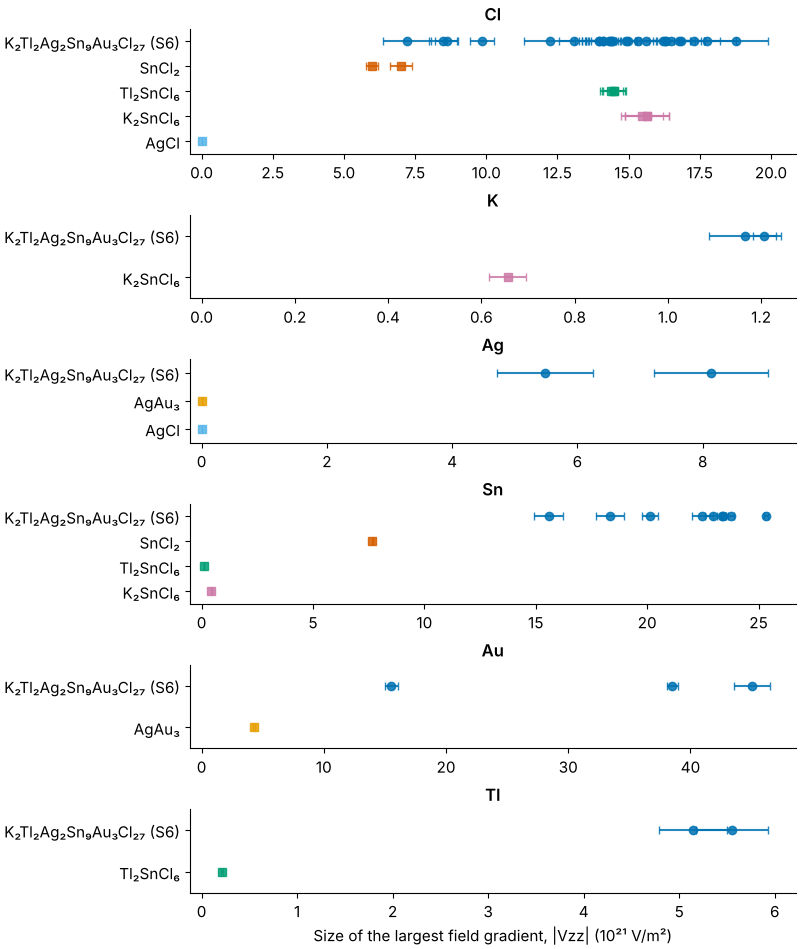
The size of the largest principal field gradient, |Vzz|, at each site of K2Tl2Ag2Sn9Au3Cl27 (S6), as circles, and of its competing phases, as squares, in VASP's r²SCAN. A bar is the change to LAK. Each element has its own scale.

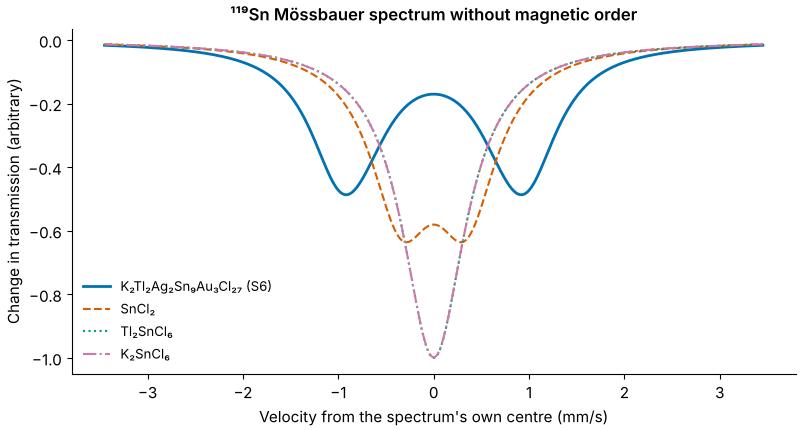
The ¹¹⁹Sn Mössbauer spectrum of a powder with no static magnetic field, from VASP's gradients in r²SCAN. Lines are drawn 0.8 mm/s wide. Isomer shifts aren't drawn, so every site is centred on zero.

Each is the whole time from the start to the converged result. Like runs can differ several times over from one machine to another.

```
Our DFT code, r²SCAN, densities at the nuclei, K2Tl2Ag2Sn9Au3Cl27 (S6), 45 atoms, 500 eV, 2×2×2 k-points: 1.3 min on 16 virtual CPU cores (Intel(R) Xeon(R) Processor @ 2.50GHz)
Our DFT code, HSE06, densities at the nuclei, K2Tl2Ag2Sn9Au3Cl27 (S6), 45 atoms, 500 eV, 2×2×2 k-points: 7.9 min on 16 virtual CPU cores (Intel(R) Xeon(R) Processor)
Our DFT code, r²SCAN, densities at the nuclei, SnCl2, 12 atoms, 500 eV, 4×3×2 k-points: 0.17 min on 16 virtual CPU cores (Intel(R) Xeon(R) Processor @ 2.50GHz)
Our DFT code, HSE06, densities at the nuclei, SnCl2, 12 atoms, 500 eV, 4×3×2 k-points: 0.93 min on 16 virtual CPU cores (Intel(R) Xeon(R) Processor @ 2.50GHz)
Our DFT code, r²SCAN, densities at the nuclei, Tl2SnCl6, 9 atoms, 500 eV, 3×3×3 k-points: 0.20 min on 16 virtual CPU cores (Intel(R) Xeon(R) Processor @ 2.50GHz)
Our DFT code, HSE06, densities at the nuclei, Tl2SnCl6, 9 atoms, 500 eV, 3×3×3 k-points: 0.85 min on 16 virtual CPU cores (Intel(R) Xeon(R) Processor @ 2.50GHz)
Our DFT code, r²SCAN, densities at the nuclei, K2SnCl6, 18 atoms, 500 eV, 3×3×2 k-points: 0.15 min on 16 virtual CPU cores (Intel(R) Xeon(R) Processor @ 2.50GHz)
Our DFT code, HSE06, densities at the nuclei, K2SnCl6, 18 atoms, 500 eV, 3×3×2 k-points: 5.8 min on 16 virtual CPU cores (Intel(R) Xeon(R) Processor @ 2.50GHz)
```

Further known sources of error: the PAW files or their frozen cores.

## Core-level photoemission of K2Tl2Ag2Sn9Au3Cl27, polymorph S6

A core electron's binding energy is the cost of taking it out, and has two parts. The first is the depth of its level in the ground state, which follows the electrostatic potential at the atom. The second is the energy that the other electrons gain as they screen the hole. The second's change between crystals can outweigh the first's, so both are calculated. What the hole adds to the depth is E(hole) − E(ground) + the level in that supercell + the images' correction, or in a metal less the Fermi level in place of that correction. Softer PAW files move the zero of all levels, so a supercell's level differs from that in the crystal's own cell.

The depths come from the crystal's own cell, in r²SCAN at a cutoff of 500 eV, on the structure that r²SCAN+rVV10 relaxed. They are repeated in LAK, a meta-GGA of another design, for an error bar. A level includes exchange and correlation, and feels the potential over its own shell, so its shifts differ from shell to shell, and from those of the electrostatic potential at the core. The holes are made one at a time in supercells, in the same functional at 450 eV with the atoms held, and with softer PAW files for the atoms that only screen. They are made on sites that are picked to differ in depth and in neighbours, and each other site takes the screening of the one that is most like it in both.

Every energy with a hole holds a constant of that atom's PAW file, so the sums below aren't binding energies, and only their differences between crystals or sites have meaning. Each crystal's energies are counted from its own valence top, or from its Fermi level if it has no gap. A spectrometer counts from the Fermi level, whose place in a gap depends on the sample, so a measurement would shift all of one insulator's lines together, and their spacings are the safer test. Spin–orbit partners, multiplets and satellites aren't calculated.

Polymorph S6 has the space group P1 and 45 atoms in its cell. Taken as metals: AgAu3.

For reference, SnCl2, Tl2SnCl6, K2SnCl6, AgAu3 and AgCl are relaxed in the same way and put through the same calculation. They made up the lowest mixture of competing phases at 0 K in the learned potential of the structure search. DFT may favour another mixture, so a sample that split could hold other phases, with other spectra.

### K2Tl2Ag2Sn9Au3Cl27, polymorph S6

Within 0.02 Å its space group is P1, and its cell of 45 atoms has these vectors in Å, which fix x, y and z: a₁ = (10.2082, -0.0049, -0.0049); a₂ = (-1.8719, 10.4038, 0.0182); a₃ = (-0.3850, -3.7118, 12.2527). Each atom's number in VASP's tables for this cell (a supercell has its own), its site and its fractional coordinates are:

(This output is printed above, under “Field gradients at the nuclei of K2Tl2Ag2Sn9Au3Cl27, polymorph S6”.)

(This table is printed above, under “NMR shieldings of K2Tl2Ag2Sn9Au3Cl27, polymorph S6”.)

The ground state in r²SCAN, on a 3×3×2 mesh, where the highest filled level is at 0.8188 and the lowest empty one at 3.1624 eV. Its core levels, by atom, are:

```
       N       E                     dE             d eps       ncg     rms          rms(c)
DAV:  13    -0.746600499234E+03    0.76600E-05   -0.68615E-06  4032   0.364E-02
   1 F= -.74660050E+03 E0= -.74660050E+03  d E =-.129856E-33

the core state eigenenergies are
   1-  1s  -2776.3418  2s   -254.3683  2p   -193.2585
   2-  1s  -2776.6141  2s   -254.6392  2p   -193.5296
   3-  1s  -2776.3835  2s   -254.4110  2p   -193.3012
   4-  1s  -2776.5957  2s   -254.6094  2p   -193.5008
   5-  1s  -2776.7033  2s   -254.7375  2p   -193.6271
   6-  1s  -2776.8700  2s   -254.8738  2p   -193.7661
   7-  1s  -2776.4469  2s   -254.4701  2p   -193.3607
   8-  1s  -2776.4600  2s   -254.4974  2p   -193.3866
   9-  1s  -2776.5843  2s   -254.6112  2p   -193.5014
  10-  1s  -2776.6300  2s   -254.6551  2p   -193.5455
  11-  1s  -2776.5854  2s   -254.6263  2p   -193.5153
  12-  1s  -2776.6541  2s   -254.6766  2p   -193.5673
  13-  1s  -2776.2821  2s   -254.3045  2p   -193.1951
  14-  1s  -2776.4851  2s   -254.5264  2p   -193.4154
  15-  1s  -2776.3665  2s   -254.3973  2p   -193.2872
  16-  1s  -2776.4678  2s   -254.4959  2p   -193.3861
  17-  1s  -2776.7331  2s   -254.7543  2p   -193.6451
  18-  1s  -2776.7413  2s   -254.7739  2p   -193.6636
  19-  1s  -2776.4072  2s   -254.4272  2p   -193.3181
  20-  1s  -2776.6549  2s   -254.6636  2p   -193.5554
  21-  1s  -2776.3634  2s   -254.3959  2p   -193.2855
  22-  1s  -2776.2939  2s   -254.3206  2p   -193.2109
  23-  1s  -2776.5228  2s   -254.5343  2p   -193.4258
  24-  1s  -2776.4438  2s   -254.4559  2p   -193.3473
  25-  1s  -2776.5803  2s   -254.6113  2p   -193.5012
  26-  1s  -2776.5788  2s   -254.5978  2p   -193.4887
  27-  1s  -2776.8812  2s   -254.8898  2p   -193.7817
  28-  1s  -3553.0975  2s   -357.5985  2p   -284.5528
  29-  1s  -3553.0141  2s   -357.5123  2p   -284.4669
  30-  1s -25428.8387  2s  -3762.2220  2p  -3379.8931  3s   -694.9718  3p   -568.1394
       3d   -368.0746
  31-  1s -25428.7754  2s  -3762.1508  2p  -3379.8224  3s   -694.8981  3p   -568.0657
       3d   -368.0008
  32-  1s -29119.8122  2s  -4416.4894  2p  -3970.3014  3s   -858.6823  3p   -711.6581
       3d   -485.3894  4s   -135.9115  4p    -90.9952
  33-  1s -29119.9879  2s  -4416.6664  2p  -3970.4776  3s   -858.8654  3p   -711.8412
       3d   -485.5722  4s   -136.1003  4p    -91.1832
  34-  1s -29119.8655  2s  -4416.5423  2p  -3970.3533  3s   -858.7445  3p   -711.7203
       3d   -485.4509  4s   -135.9843  4p    -91.0673
  35-  1s -29120.1513  2s  -4416.8170  2p  -3970.6278  3s   -859.0261  3p   -712.0018
       3d   -485.7315  4s   -136.2743  4p    -91.3559
  36-  1s -29119.7746  2s  -4416.4586  2p  -3970.2696  3s   -858.6585  3p   -711.6343
       3d   -485.3654  4s   -135.8955  4p    -90.9792
  37-  1s -29119.8927  2s  -4416.5731  2p  -3970.3845  3s   -858.7705  3p   -711.7463
       3d   -485.4774  4s   -136.0049  4p    -91.0885
  38-  1s -29119.8402  2s  -4416.5155  2p  -3970.3266  3s   -858.7168  3p   -711.6926
       3d   -485.4234  4s   -135.9536  4p    -91.0358
  39-  1s -29119.5939  2s  -4416.2885  2p  -3970.1008  3s   -858.4723  3p   -711.4482
       3d   -485.1806  4s   -135.6951  4p    -90.7834
  40-  1s -29119.8939  2s  -4416.5711  2p  -3970.3818  3s   -858.7772  3p   -711.7530
       3d   -485.4833  4s   -136.0220  4p    -91.1049
  41-  1s -80958.7999  2s -14324.8709  2p -12391.6867  3s  -3398.7682  3p  -2836.4702
       3d  -2237.7210  4s   -747.2106  4p   -561.7811  4d   -338.8907  4f    -91.1332
  42-  1s -80958.7958  2s -14324.8637  2p -12391.6797  3s  -3398.7592  3p  -2836.4612
       3d  -2237.7119  4s   -747.2007  4p   -561.7711  4d   -338.8805  4f    -91.1226
  43-  1s -80958.3264  2s -14324.3761  2p -12391.1921  3s  -3398.2780  3p  -2835.9801
       3d  -2237.2287  4s   -746.7307  4p   -561.3016  4d   -338.4111  4f    -90.6551
  44-  1s -85808.6829  2s -15316.9945  2p -13180.9166  3s  -3672.0013  3p  -3055.5827
       3d  -2419.0725  4s   -827.1846  4p   -624.0608  4d   -385.7941  4f   -122.0240
       5p    -75.6643
  45-  1s -85808.9658  2s -15317.2762  2p -13181.1984  3s  -3672.2822  3p  -3055.8636
       3d  -2419.3534  4s   -827.4643  4p   -624.3403  4d   -386.0735  4f   -122.3032
       5p    -75.9413
```

The ground state in LAK, on a 3×3×2 mesh, where the highest filled level is at 0.9063 and the lowest empty one at 3.3824 eV. Its core levels, by atom, are:

```
       N       E                     dE             d eps       ncg     rms          rms(c)
DAV:  13     0.554341292090E+03    0.32436E-05   -0.90971E-06  4280   0.358E-02
   1 F= 0.55434129E+03 E0= 0.55434129E+03  d E =-.150036E-22

the core state eigenenergies are
   1-  1s  -2781.1269  2s   -257.0010  2p   -195.7408
   2-  1s  -2781.4155  2s   -257.2913  2p   -196.0308
   3-  1s  -2781.2046  2s   -257.0781  2p   -195.8178
   4-  1s  -2781.4010  2s   -257.2652  2p   -196.0057
   5-  1s  -2781.5092  2s   -257.3934  2p   -196.1323
   6-  1s  -2781.6465  2s   -257.5007  2p   -196.2419
   7-  1s  -2781.2701  2s   -257.1340  2p   -195.8744
   8-  1s  -2781.3015  2s   -257.1749  2p   -195.9147
   9-  1s  -2781.3995  2s   -257.2703  2p   -196.0103
  10-  1s  -2781.4637  2s   -257.3287  2p   -196.0691
  11-  1s  -2781.3762  2s   -257.2629  2p   -196.0015
  12-  1s  -2781.4790  2s   -257.3417  2p   -196.0822
  13-  1s  -2781.1083  2s   -256.9695  2p   -195.7101
  14-  1s  -2781.2772  2s   -257.1650  2p   -195.9036
  15-  1s  -2781.1761  2s   -257.0532  2p   -195.7926
  16-  1s  -2781.2894  2s   -257.1625  2p   -195.9023
  17-  1s  -2781.5000  2s   -257.3784  2p   -196.1177
  18-  1s  -2781.5400  2s   -257.4225  2p   -196.1615
  19-  1s  -2781.2356  2s   -257.1002  2p   -195.8405
  20-  1s  -2781.4608  2s   -257.3163  2p   -196.0574
  21-  1s  -2781.2083  2s   -257.0783  2p   -195.8184
  22-  1s  -2781.0921  2s   -256.9620  2p   -195.7019
  23-  1s  -2781.2618  2s   -257.1264  2p   -195.8669
  24-  1s  -2781.2295  2s   -257.0905  2p   -195.8314
  25-  1s  -2781.3315  2s   -257.2186  2p   -195.9573
  26-  1s  -2781.4096  2s   -257.2686  2p   -196.0095
  27-  1s  -2781.6619  2s   -257.5217  2p   -196.2624
  28-  1s  -3559.0785  2s   -360.5331  2p   -287.5300
  29-  1s  -3558.9975  2s   -360.4490  2p   -287.4461
  30-  1s -25450.1010  2s  -3773.8622  2p  -3392.5870  3s   -699.6071  3p   -572.7886
       3d   -372.9798
  31-  1s -25450.0353  2s  -3773.7895  2p  -3392.5148  3s   -699.5297  3p   -572.7112
       3d   -372.9026
  32-  1s -29141.8056  2s  -4428.6293  2p  -3983.4740  3s   -863.3381  3p   -716.3997
       3d   -490.6174  4s   -137.9331  4p    -92.9097
  33-  1s -29141.9618  2s  -4428.7858  2p  -3983.6297  3s   -863.5032  3p   -716.5649
       3d   -490.7821  4s   -138.1141  4p    -93.0896
  34-  1s -29141.8388  2s  -4428.6595  2p  -3983.5033  3s   -863.3803  3p   -716.4420
       3d   -490.6589  4s   -137.9987  4p    -92.9740
  35-  1s -29142.0971  2s  -4428.9047  2p  -3983.7478  3s   -863.6381  3p   -716.6998
       3d   -490.9156  4s   -138.2836  4p    -93.2572
  36-  1s -29141.7390  2s  -4428.5681  2p  -3983.4118  3s   -863.2873  3p   -716.3489
       3d   -490.5661  4s   -137.9005  4p    -92.8771
  37-  1s -29141.8750  2s  -4428.7012  2p  -3983.5452  3s   -863.4173  3p   -716.4789
       3d   -490.6962  4s   -138.0254  4p    -93.0018
  38-  1s -29141.8077  2s  -4428.6260  2p  -3983.4699  3s   -863.3446  3p   -716.4062
       3d   -490.6235  4s   -137.9586  4p    -92.9327
  39-  1s -29141.6083  2s  -4428.4452  2p  -3983.2907  3s   -863.1419  3p   -716.2035
       3d   -490.4219  4s   -137.7112  4p    -92.6942
  40-  1s -29141.8571  2s  -4428.6775  2p  -3983.5208  3s   -863.4032  3p   -716.4649
       3d   -490.6815  4s   -138.0310  4p    -93.0060
  41-  1s -80992.8056  2s -14346.3446  2p -12415.2428  3s  -3408.3471  3p  -2846.5961
       3d  -2249.1709  4s   -751.7344  4p   -566.2465  4d   -343.3997  4f    -94.9985
  42-  1s -80992.8239  2s -14346.3590  2p -12415.2576  3s  -3408.3589  3p  -2846.6079
       3d  -2249.1828  4s   -751.7437  4p   -566.2556  4d   -343.4084  4f    -95.0067
  43-  1s -80992.3409  2s -14345.8554  2p -12414.7541  3s  -3407.8630  3p  -2846.1122
       3d  -2248.6849  4s   -751.2599  4p   -565.7719  4d   -342.9243  4f    -94.5250
  44-  1s -85843.4805  2s -15339.1771  2p -13205.4288  3s  -3682.0043  3p  -3066.1948
       3d  -2431.0146  4s   -831.9130  4p   -628.7280  4d   -390.5329  4f   -126.2074
       5p    -77.0384
  45-  1s -85843.7784  2s -15339.4733  2p -13205.7251  3s  -3682.2996  3p  -3066.4901
       3d  -2431.3099  4s   -832.2067  4p   -629.0215  4d   -390.8262  4f   -126.5005
       5p    -77.3282
```

A level's depth is the highest filled level less its own energy:

| Site | Shell | Depth in r²SCAN (eV) | Depth in LAK (eV) |
| --- | --- | --- | --- |
| Cl1 | 2p | 194.077 | 196.647 |
| Cl2 | 2p | 194.348 | 196.937 |
| Cl3 | 2p | 194.120 | 196.724 |
| Cl4 | 2p | 194.320 | 196.912 |
| Cl5 | 2p | 194.446 | 197.039 |
| Cl6 | 2p | 194.585 | 197.148 |
| Cl7 | 2p | 194.180 | 196.781 |
| Cl8 | 2p | 194.205 | 196.821 |
| Cl9 | 2p | 194.320 | 196.917 |
| Cl10 | 2p | 194.364 | 196.975 |
| Cl11 | 2p | 194.334 | 196.908 |
| Cl12 | 2p | 194.386 | 196.988 |
| Cl13 | 2p | 194.014 | 196.616 |
| Cl14 | 2p | 194.234 | 196.810 |
| Cl15 | 2p | 194.106 | 196.699 |
| Cl16 | 2p | 194.205 | 196.809 |
| Cl17 | 2p | 194.464 | 197.024 |
| Cl18 | 2p | 194.482 | 197.068 |
| Cl19 | 2p | 194.137 | 196.747 |
| Cl20 | 2p | 194.374 | 196.964 |
| Cl21 | 2p | 194.104 | 196.725 |
| Cl22 | 2p | 194.030 | 196.608 |
| Cl23 | 2p | 194.245 | 196.773 |
| Cl24 | 2p | 194.166 | 196.738 |
| Cl25 | 2p | 194.320 | 196.864 |
| Cl26 | 2p | 194.308 | 196.916 |
| Cl27 | 2p | 194.601 | 197.169 |
| K1 | 2p | 285.372 | 288.436 |
| K2 | 2p | 285.286 | 288.352 |
| Ag1 | 3d | 368.893 | 373.886 |
| Ag2 | 3d | 368.820 | 373.809 |
| Sn1 | 3d | 486.208 | 491.524 |
| Sn2 | 3d | 486.391 | 491.688 |
| Sn3 | 3d | 486.270 | 491.565 |
| Sn4 | 3d | 486.550 | 491.822 |
| Sn5 | 3d | 486.184 | 491.472 |
| Sn6 | 3d | 486.296 | 491.602 |
| Sn7 | 3d | 486.242 | 491.530 |
| Sn8 | 3d | 485.999 | 491.328 |
| Sn9 | 3d | 486.302 | 491.588 |
| Au1 | 4f | 91.952 | 95.905 |
| Au2 | 4f | 91.941 | 95.913 |
| Au3 | 4f | 91.474 | 95.431 |
| Tl1 | 4f | 122.843 | 127.114 |
| Tl2 | 4f | 123.122 | 127.407 |

Its holes are made in a supercell of 45 atoms, in which a hole's images lie at least 10.2 Å away. The electron leaves the cell, whose charge a uniform background cancels.

The charge's images are screened by the electrons' permittivity, which r²SCAN gives, for independent particles and at zero frequency, as:

```
  frequency dependent      REAL DIELECTRIC FUNCTION (independent particle, no local field effects) density-density
     E(ev)        X           Y           Z
  ------------------------------------------------
    0.000000    4.555556    4.592009    4.323140
```

Only the diagonal is shown and used.

With it, Ewald's sum for a point charge in this supercell gives 0.412 eV, which the images have taken off the hole's energy and is added back.

A hole in Cl3's 2p shell, on a 2×2×2 mesh. The settings with the hole are below, and then the last cycles without it and with it.

```
ENCUT = 450
LREAL = Auto
NBANDS = 158
ISMEAR = 0
SIGMA = 0.03
METAGGA = R2SCAN
ICORELEVEL = 2
CLNT = 1
CLN = 2
CLL = 1
CLZ = 1
NELECT = 300.0

       N       E                     dE             d eps       ncg     rms          rms(c)
DAV:   7    -0.748498506589E+03   -0.19129E-04   -0.72498E-04  3368   0.616E-02    0.344E-02
DAV:   8    -0.748498498258E+03    0.83317E-05   -0.45060E-05  1424   0.338E-02
   1 F= -.74849850E+03 E0= -.74849850E+03  d E =-.755749E-16
the core state eigenenergies are
   1-  1s  -2776.4335  2s   -254.4615  2p   -193.3516

       N       E                     dE             d eps       ncg     rms          rms(c)
DAV:  14    -0.836027176381E+03    0.37294E-04   -0.71724E-04  3072   0.117E-01    0.550E-02
DAV:  15    -0.836027198000E+03   -0.21619E-04   -0.34840E-04  2448   0.430E-02
   1 F= -.83602720E+03 E0= -.83602720E+03  d E =-.490344E-11
```

VASP's list of core levels for the supercell without the hole has it at -193.3516 eV. So the hole adds (-836.027) − (-748.498) + (-193.352) + 0.412 = -280.468 eV to the level's depth.

A hole in Cl8's 2p shell, on a 2×2×2 mesh. The settings with the hole are below, and then the last cycles without it and with it.

```
ENCUT = 450
LREAL = Auto
NBANDS = 158
ISMEAR = 0
SIGMA = 0.03
METAGGA = R2SCAN
ICORELEVEL = 2
CLNT = 1
CLN = 2
CLL = 1
CLZ = 1
NELECT = 300.0

       N       E                     dE             d eps       ncg     rms          rms(c)
DAV:   7    -0.748498480705E+03   -0.13337E-04   -0.75731E-04  3344   0.627E-02    0.346E-02
DAV:   8    -0.748498473554E+03    0.71501E-05   -0.47569E-05  1448   0.337E-02
   1 F= -.74849847E+03 E0= -.74849847E+03  d E =-.743561E-16
the core state eigenenergies are
   1-  1s  -2776.5089  2s   -254.5481  2p   -193.4372

       N       E                     dE             d eps       ncg     rms          rms(c)
DAV:  13    -0.835749436872E+03    0.51486E-04   -0.92061E-04  3128   0.908E-02    0.552E-02
DAV:  14    -0.835749452416E+03   -0.15544E-04   -0.19261E-04  2304   0.335E-02
   1 F= -.83574945E+03 E0= -.83574945E+03  d E =-.310359E-15
```

VASP's list of core levels for the supercell without the hole has it at -193.4372 eV. So the hole adds (-835.749) − (-748.498) + (-193.437) + 0.412 = -280.276 eV to the level's depth.

A hole in Cl13's 2p shell, on a 2×2×2 mesh. The settings with the hole are below, and then the last cycles without it and with it.

```
ENCUT = 450
LREAL = Auto
NBANDS = 158
ISMEAR = 0
SIGMA = 0.03
METAGGA = R2SCAN
ICORELEVEL = 2
CLNT = 1
CLN = 2
CLL = 1
CLZ = 1
NELECT = 300.0

       N       E                     dE             d eps       ncg     rms          rms(c)
DAV:   7    -0.748496220382E+03   -0.14998E-04   -0.73686E-04  3360   0.620E-02    0.342E-02
DAV:   8    -0.748496213466E+03    0.69161E-05   -0.45489E-05  1424   0.331E-02
   1 F= -.74849621E+03 E0= -.74849621E+03  d E =-.853523E-16
the core state eigenenergies are
   1-  1s  -2776.3339  2s   -254.3579  2p   -193.2484

       N       E                     dE             d eps       ncg     rms          rms(c)
DAV:  12    -0.835949500269E+03   -0.20768E-03   -0.30848E-03  2688   0.149E-01    0.191E-01
DAV:  13    -0.835949462786E+03    0.37483E-04   -0.40316E-04  2800   0.564E-02
   1 F= -.83594946E+03 E0= -.83594946E+03  d E =-.274410E-14
```

VASP's list of core levels for the supercell without the hole has it at -193.2484 eV. So the hole adds (-835.949) − (-748.496) + (-193.248) + 0.412 = -280.290 eV to the level's depth.

A hole in Cl17's 2p shell, on a 2×2×2 mesh. The settings with the hole are below, and then the last cycles without it and with it.

```
ENCUT = 450
LREAL = Auto
NBANDS = 158
ISMEAR = 0
SIGMA = 0.03
METAGGA = R2SCAN
ICORELEVEL = 2
CLNT = 1
CLN = 2
CLL = 1
CLZ = 1
NELECT = 300.0

       N       E                     dE             d eps       ncg     rms          rms(c)
DAV:   7    -0.748496449704E+03   -0.12444E-04   -0.75350E-04  3344   0.625E-02    0.341E-02
DAV:   8    -0.748496442462E+03    0.72421E-05   -0.47870E-05  1440   0.337E-02
   1 F= -.74849644E+03 E0= -.74849644E+03  d E =-.814829E-16
the core state eigenenergies are
   1-  1s  -2776.7757  2s   -254.7975  2p   -193.6883

       N       E                     dE             d eps       ncg     rms          rms(c)
DAV:  14    -0.835881463099E+03   -0.27504E-03   -0.16759E-03  3408   0.125E-01    0.580E-02
DAV:  15    -0.835881488714E+03   -0.25615E-04   -0.32976E-04  2568   0.479E-02
   1 F= -.83588149E+03 E0= -.83588149E+03  d E =-.122362E-20
```

VASP's list of core levels for the supercell without the hole has it at -193.6883 eV. So the hole adds (-835.881) − (-748.496) + (-193.688) + 0.412 = -280.661 eV to the level's depth.

A hole in Cl23's 2p shell, on a 2×2×2 mesh. The settings with the hole are below, and then the last cycles without it and with it.

```
ENCUT = 450
LREAL = Auto
NBANDS = 158
ISMEAR = 0
SIGMA = 0.03
METAGGA = R2SCAN
ICORELEVEL = 2
CLNT = 1
CLN = 2
CLL = 1
CLZ = 1
NELECT = 300.0

       N       E                     dE             d eps       ncg     rms          rms(c)
DAV:   7    -0.748497793800E+03   -0.18868E-04   -0.65893E-04  3328   0.584E-02    0.334E-02
DAV:   8    -0.748497786090E+03    0.77106E-05   -0.39721E-05  1408   0.325E-02
   1 F= -.74849779E+03 E0= -.74849779E+03  d E =-.838627E-16
the core state eigenenergies are
   1-  1s  -2776.5848  2s   -254.5956  2p   -193.4873

       N       E                     dE             d eps       ncg     rms          rms(c)
DAV:  17    -0.835899164133E+03    0.53063E-04   -0.19170E-04  2352   0.666E-02    0.472E-02
DAV:  18    -0.835899159752E+03    0.43802E-05   -0.70698E-05  1432   0.244E-02
   1 F= -.83589916E+03 E0= -.83589916E+03  d E =-.190909E-17
```

VASP's list of core levels for the supercell without the hole has it at -193.4873 eV. So the hole adds (-835.899) − (-748.498) + (-193.487) + 0.412 = -280.477 eV to the level's depth.

A hole in Cl25's 2p shell, on a 2×2×2 mesh. The settings with the hole are below, and then the last cycles without it and with it.

```
ENCUT = 450
LREAL = Auto
NBANDS = 158
ISMEAR = 0
SIGMA = 0.03
METAGGA = R2SCAN
ICORELEVEL = 2
CLNT = 1
CLN = 2
CLL = 1
CLZ = 1
NELECT = 300.0

       N       E                     dE             d eps       ncg     rms          rms(c)
DAV:   7    -0.748498598091E+03   -0.14091E-04   -0.74447E-04  3352   0.621E-02    0.343E-02
DAV:   8    -0.748498590724E+03    0.73673E-05   -0.46846E-05  1424   0.334E-02
   1 F= -.74849859E+03 E0= -.74849859E+03  d E =-.924444E-16
the core state eigenenergies are
   1-  1s  -2776.6290  2s   -254.6607  2p   -193.5506

       N       E                     dE             d eps       ncg     rms          rms(c)
DAV:  15    -0.835915166569E+03   -0.26326E-04   -0.45429E-04  2712   0.491E-02    0.571E-02
DAV:  16    -0.835915156769E+03    0.98008E-05   -0.24280E-05  1432   0.205E-02
   1 F= -.83591516E+03 E0= -.83591516E+03  d E =-.294732E-22
```

VASP's list of core levels for the supercell without the hole has it at -193.5506 eV. So the hole adds (-835.915) − (-748.499) + (-193.551) + 0.412 = -280.555 eV to the level's depth.

A hole in Cl26's 2p shell, on a 2×2×2 mesh. The settings with the hole are below, and then the last cycles without it and with it.

```
ENCUT = 450
LREAL = Auto
NBANDS = 158
ISMEAR = 0
SIGMA = 0.03
METAGGA = R2SCAN
ICORELEVEL = 2
CLNT = 1
CLN = 2
CLL = 1
CLZ = 1
NELECT = 300.0

       N       E                     dE             d eps       ncg     rms          rms(c)
DAV:   7    -0.748497432181E+03   -0.16192E-04   -0.73439E-04  3344   0.615E-02    0.339E-02
DAV:   8    -0.748497424419E+03    0.77615E-05   -0.44558E-05  1424   0.334E-02
   1 F= -.74849742E+03 E0= -.74849742E+03  d E =-.800597E-16
the core state eigenenergies are
   1-  1s  -2776.6382  2s   -254.6577  2p   -193.5486

       N       E                     dE             d eps       ncg     rms          rms(c)
DAV:  14    -0.835732830061E+03   -0.15070E-03   -0.63375E-04  2712   0.909E-02    0.435E-02
DAV:  15    -0.835732839488E+03   -0.94264E-05   -0.20380E-04  2304   0.378E-02
   1 F= -.83573284E+03 E0= -.83573284E+03  d E =-.279593E-13
```

VASP's list of core levels for the supercell without the hole has it at -193.5486 eV. So the hole adds (-835.733) − (-748.497) + (-193.549) + 0.412 = -280.372 eV to the level's depth.

A hole in Cl27's 2p shell, on a 2×2×2 mesh. The settings with the hole are below, and then the last cycles without it and with it.

```
ENCUT = 450
LREAL = Auto
NBANDS = 158
ISMEAR = 0
SIGMA = 0.03
METAGGA = R2SCAN
ICORELEVEL = 2
CLNT = 1
CLN = 2
CLL = 1
CLZ = 1
NELECT = 300.0

       N       E                     dE             d eps       ncg     rms          rms(c)
DAV:   7    -0.748496709148E+03   -0.10457E-04   -0.78098E-04  3336   0.638E-02    0.340E-02
DAV:   8    -0.748496702447E+03    0.67012E-05   -0.52229E-05  1464   0.349E-02
   1 F= -.74849670E+03 E0= -.74849670E+03  d E =-.804880E-16
the core state eigenenergies are
   1-  1s  -2776.9401  2s   -254.9494  2p   -193.8412

       N       E                     dE             d eps       ncg     rms          rms(c)
DAV:  14    -0.835577002041E+03   -0.18702E-03   -0.61612E-04  2976   0.745E-02    0.682E-02
DAV:  15    -0.835576995584E+03    0.64569E-05   -0.16050E-04  2120   0.613E-02
   1 F= -.83557700E+03 E0= -.83557700E+03  d E =-.101747E-12
```

VASP's list of core levels for the supercell without the hole has it at -193.8412 eV. So the hole adds (-835.577) − (-748.497) + (-193.841) + 0.412 = -280.509 eV to the level's depth.

A hole in K1's 2p shell, on a 2×2×2 mesh. The settings with the hole are below, and then the last cycles without it and with it.

```
ENCUT = 450
LREAL = Auto
NBANDS = 159
ISMEAR = 0
SIGMA = 0.03
NELECT = 302.0
METAGGA = R2SCAN
ICORELEVEL = 2
CLNT = 2
CLN = 2
CLL = 1
CLZ = 1

       N       E                     dE             d eps       ncg     rms          rms(c)
DAV:   8    -0.751007546092E+03    0.60972E-04   -0.16566E-04  2032   0.681E-02    0.477E-02
DAV:   9    -0.751007526279E+03    0.19813E-04   -0.24335E-04  2361   0.499E-02
   1 F= -.75100753E+03 E0= -.75100753E+03  d E =-.841902E-15
the core state eigenenergies are
  28-  1s  -3553.0060  2s   -357.5130  2p   -284.4667

       N       E                     dE             d eps       ncg     rms          rms(c)
DAV:  13    -0.889518439543E+03   -0.12538E-03   -0.14730E-03  2729   0.103E-01    0.765E-02
DAV:  14    -0.889518438185E+03    0.13576E-05   -0.14331E-04  1856   0.522E-02
   1 F= -.88951844E+03 E0= -.88951844E+03  d E =-.981087E-20
```

VASP's list of core levels for the supercell without the hole has it at -284.4667 eV. So the hole adds (-889.518) − (-751.008) + (-284.467) + 0.412 = -422.566 eV to the level's depth.

A hole in K2's 2p shell, on a 2×2×2 mesh. The settings with the hole are below, and then the last cycles without it and with it.

```
ENCUT = 450
LREAL = Auto
NBANDS = 159
ISMEAR = 0
SIGMA = 0.03
NELECT = 302.0
METAGGA = R2SCAN
ICORELEVEL = 2
CLNT = 2
CLN = 2
CLL = 1
CLZ = 1

       N       E                     dE             d eps       ncg     rms          rms(c)
DAV:   8    -0.751003796026E+03    0.10953E-03   -0.38069E-04  2760   0.942E-02    0.777E-02
DAV:   9    -0.751003766500E+03    0.29526E-04   -0.33140E-04  2640   0.469E-02
   1 F= -.75100377E+03 E0= -.75100377E+03  d E =-.101777E-10
the core state eigenenergies are
  28-  1s  -3552.9224  2s   -357.4258  2p   -284.3798

       N       E                     dE             d eps       ncg     rms          rms(c)
DAV:  16    -0.889615070860E+03    0.82306E-04   -0.13225E-03  3328   0.105E-01    0.580E-02
DAV:  17    -0.889615084540E+03   -0.13680E-04   -0.29024E-04  2616   0.508E-02
   1 F= -.88961508E+03 E0= -.88961508E+03  d E =-.137049E-17
```

VASP's list of core levels for the supercell without the hole has it at -284.3798 eV. So the hole adds (-889.615) − (-751.004) + (-284.380) + 0.412 = -422.579 eV to the level's depth.

A hole in Ag1's 3d shell, on a 2×2×2 mesh. The settings with the hole are below, and then the last cycles without it and with it.

```
ENCUT = 450
LREAL = Auto
NBANDS = 162
ISMEAR = 0
SIGMA = 0.03
NELECT = 308.0
METAGGA = R2SCAN
ICORELEVEL = 2
CLNT = 3
CLN = 3
CLL = 2
CLZ = 1

       N       E                     dE             d eps       ncg     rms          rms(c)
DAV:   6    -0.746393226080E+03   -0.10507E-03   -0.16826E-03  3808   0.259E-01    0.688E-02
DAV:   7    -0.746393222032E+03    0.40479E-05   -0.27786E-04  2648   0.530E-02
   1 F= -.74639322E+03 E0= -.74639322E+03  d E =-.883861E-68
the core state eigenenergies are
  30-  1s -25428.7264  2s  -3762.1422  2p  -3379.8083  3s   -694.9502  3p   -568.1178
       3d   -368.0484

       N       E                     dE             d eps       ncg     rms          rms(c)
DAV:  14    -0.117193132699E+04    0.37960E-04   -0.71451E-04  3384   0.101E-01    0.313E-02
DAV:  15    -0.117193135025E+04   -0.23251E-04   -0.27624E-04  2424   0.412E-02
   1 F= -.11719314E+04 E0= -.11719314E+04  d E =-.605804E-15
```

VASP's list of core levels for the supercell without the hole has it at -368.0484 eV. So the hole adds (-1171.931) − (-746.393) + (-368.048) + 0.412 = -793.174 eV to the level's depth.

A hole in Ag2's 3d shell, on a 2×2×2 mesh. The settings with the hole are below, and then the last cycles without it and with it.

```
ENCUT = 450
LREAL = Auto
NBANDS = 162
ISMEAR = 0
SIGMA = 0.03
NELECT = 308.0
METAGGA = R2SCAN
ICORELEVEL = 2
CLNT = 3
CLN = 3
CLL = 2
CLZ = 1

       N       E                     dE             d eps       ncg     rms          rms(c)
DAV:   6    -0.746392915154E+03   -0.99424E-04   -0.13614E-03  3736   0.221E-01    0.643E-02
DAV:   7    -0.746392918624E+03   -0.34694E-05   -0.25042E-04  2352   0.506E-02
   1 F= -.74639292E+03 E0= -.74639292E+03  d E =-.999341E-17
the core state eigenenergies are
  30-  1s -25428.6682  2s  -3762.0760  2p  -3379.7427  3s   -694.8812  3p   -568.0487
       3d   -367.9793

       N       E                     dE             d eps       ncg     rms          rms(c)
DAV:  14    -0.117198600183E+04    0.93897E-04   -0.34939E-04  2600   0.927E-02    0.296E-02
DAV:  15    -0.117198601973E+04   -0.17904E-04   -0.23522E-04  2328   0.401E-02
   1 F= -.11719860E+04 E0= -.11719860E+04  d E =-.272315E-24
```

VASP's list of core levels for the supercell without the hole has it at -367.9793 eV. So the hole adds (-1171.986) − (-746.393) + (-367.979) + 0.412 = -793.160 eV to the level's depth.

A hole in Sn1's 3d shell, on a 2×2×2 mesh. The settings with the hole are below, and then the last cycles without it and with it.

```
ENCUT = 450
LREAL = Auto
NBANDS = 163
ISMEAR = 0
SIGMA = 0.03
NELECT = 310.0
METAGGA = R2SCAN
ICORELEVEL = 2
CLNT = 4
CLN = 3
CLL = 2
CLZ = 1

       N       E                     dE             d eps       ncg     rms          rms(c)
DAV:   7    -0.748480610950E+03    0.45757E-04   -0.68400E-04  4085   0.824E-02    0.346E-02
DAV:   8    -0.748480567520E+03    0.43430E-04   -0.10483E-04  1784   0.601E-02
   1 F= -.74848057E+03 E0= -.74848057E+03  d E =-.397601E-24
the core state eigenenergies are
  32-  1s -29119.8381  2s  -4416.5151  2p  -3970.3271  3s   -858.7076  3p   -711.6834
       3d   -485.4148  4s   -135.9360  4p    -91.0197

       N       E                     dE             d eps       ncg     rms          rms(c)
DAV:  13    -0.997073800780E+03    0.10900E-03   -0.58276E-04  3528   0.112E-01    0.478E-02
DAV:  14    -0.997073805394E+03   -0.46137E-05   -0.24426E-04  2544   0.614E-02
   1 F= -.99707381E+03 E0= -.99707381E+03  d E =-.591281E-21
```

VASP's list of core levels for the supercell without the hole has it at -485.4148 eV. So the hole adds (-997.074) − (-748.481) + (-485.415) + 0.412 = -733.596 eV to the level's depth.

A hole in Sn3's 3d shell, on a 2×2×2 mesh. The settings with the hole are below, and then the last cycles without it and with it.

```
ENCUT = 450
LREAL = Auto
NBANDS = 163
ISMEAR = 0
SIGMA = 0.03
NELECT = 310.0
METAGGA = R2SCAN
ICORELEVEL = 2
CLNT = 4
CLN = 3
CLL = 2
CLZ = 1

       N       E                     dE             d eps       ncg     rms          rms(c)
DAV:   7    -0.748473720392E+03    0.24548E-04   -0.51236E-04  3240   0.701E-02    0.324E-02
DAV:   8    -0.748473694110E+03    0.26282E-04   -0.74591E-05  1648   0.561E-02
   1 F= -.74847369E+03 E0= -.74847369E+03  d E =-.688889E-15
the core state eigenenergies are
  32-  1s -29119.8933  2s  -4416.5700  2p  -3970.3810  3s   -858.7724  3p   -711.7482
       3d   -485.4788  4s   -136.0124  4p    -91.0954

       N       E                     dE             d eps       ncg     rms          rms(c)
DAV:  13    -0.996989069838E+03   -0.66494E-04   -0.47601E-04  3232   0.783E-02    0.460E-02
DAV:  14    -0.996989067244E+03    0.25948E-05   -0.53564E-05  1568   0.348E-02
   1 F= -.99698907E+03 E0= -.99698907E+03  d E =-.249723E-22
```

VASP's list of core levels for the supercell without the hole has it at -485.4788 eV. So the hole adds (-996.989) − (-748.474) + (-485.479) + 0.412 = -733.582 eV to the level's depth.

A hole in Sn4's 3d shell, on a 2×2×2 mesh. The settings with the hole are below, and then the last cycles without it and with it.

```
ENCUT = 450
LREAL = Auto
NBANDS = 163
ISMEAR = 0
SIGMA = 0.03
NELECT = 310.0
METAGGA = R2SCAN
ICORELEVEL = 2
CLNT = 4
CLN = 3
CLL = 2
CLZ = 1

       N       E                     dE             d eps       ncg     rms          rms(c)
DAV:   7    -0.748457861610E+03    0.12462E-04   -0.73362E-04  4098   0.818E-02    0.384E-02
DAV:   8    -0.748457834818E+03    0.26792E-04   -0.80806E-05  1744   0.501E-02
   1 F= -.74845783E+03 E0= -.74845783E+03  d E =-.125606E-10
the core state eigenenergies are
  32-  1s -29120.1749  2s  -4416.8405  2p  -3970.6513  3s   -859.0498  3p   -712.0255
       3d   -485.7552  4s   -136.2980  4p    -91.3796

       N       E                     dE             d eps       ncg     rms          rms(c)
DAV:  13    -0.996861914298E+03   -0.45437E-04   -0.44258E-04  3408   0.734E-02    0.486E-02
DAV:  14    -0.996861923360E+03   -0.90619E-05   -0.20178E-05  1568   0.406E-02
   1 F= -.99686192E+03 E0= -.99686192E+03  d E =-.299863E-28
```

VASP's list of core levels for the supercell without the hole has it at -485.7552 eV. So the hole adds (-996.862) − (-748.458) + (-485.755) + 0.412 = -733.747 eV to the level's depth.

A hole in Sn8's 3d shell, on a 2×2×2 mesh. The settings with the hole are below, and then the last cycles without it and with it.

```
ENCUT = 450
LREAL = Auto
NBANDS = 163
ISMEAR = 0
SIGMA = 0.03
NELECT = 310.0
METAGGA = R2SCAN
ICORELEVEL = 2
CLNT = 4
CLN = 3
CLL = 2
CLZ = 1

       N       E                     dE             d eps       ncg     rms          rms(c)
DAV:   7    -0.748510012494E+03    0.12204E-04   -0.85744E-04  4376   0.894E-02    0.379E-02
DAV:   8    -0.748509971219E+03    0.41275E-04   -0.10711E-04  1848   0.586E-02
   1 F= -.74850997E+03 E0= -.74850997E+03  d E =-.458782E-13
the core state eigenenergies are
  32-  1s -29119.6294  2s  -4416.3235  2p  -3970.1360  3s   -858.5062  3p   -711.4821
       3d   -485.2146  4s   -135.7269  4p    -90.8150

       N       E                     dE             d eps       ncg     rms          rms(c)
DAV:  13    -0.996893071775E+03    0.67641E-04   -0.11029E-03  4464   0.120E-01    0.638E-02
DAV:  14    -0.996893052787E+03    0.18987E-04   -0.18223E-04  2256   0.683E-02
   1 F= -.99689305E+03 E0= -.99689305E+03  d E =-.527718E-25
```

VASP's list of core levels for the supercell without the hole has it at -485.2146 eV. So the hole adds (-996.893) − (-748.510) + (-485.215) + 0.412 = -733.186 eV to the level's depth.

A hole in Au1's 4f shell, on a 2×2×2 mesh. The settings with the hole are below, and then the last cycles without it and with it.

```
ENCUT = 450
LREAL = Auto
NBANDS = 162
ISMEAR = 0
SIGMA = 0.03
NELECT = 308.0
METAGGA = R2SCAN
ICORELEVEL = 2
CLNT = 5
CLN = 4
CLL = 3
CLZ = 1

       N       E                     dE             d eps       ncg     rms          rms(c)
DAV:   7    -0.747775933854E+03   -0.13699E-03   -0.23251E-03  3410   0.118E-01    0.850E-02
DAV:   8    -0.747775931799E+03    0.20551E-05   -0.38356E-04  3216   0.886E-02
   1 F= -.74777593E+03 E0= -.74777593E+03  d E =-.461311E-38
the core state eigenenergies are
  41-  1s -80958.8522  2s -14324.9229  2p -12391.7389  3s  -3398.8160  3p  -2836.5178
       3d  -2237.7693  4s   -747.2515  4p   -561.8212  4d   -338.9302  4f    -91.1712

       N       E                     dE             d eps       ncg     rms          rms(c)
DAV:  15    -0.111385273204E+04   -0.15781E-03   -0.17714E-03  3040   0.112E-01    0.808E-02
DAV:  16    -0.111385272913E+04    0.29151E-05   -0.56045E-05  1536   0.466E-02
   1 F= -.11138527E+04 E0= -.11138527E+04  d E =-.287738E-58
```

VASP's list of core levels for the supercell without the hole has it at -91.1712 eV. So the hole adds (-1113.853) − (-747.776) + (-91.171) + 0.412 = -456.836 eV to the level's depth.

A hole in Au2's 4f shell, on a 2×2×2 mesh. The settings with the hole are below, and then the last cycles without it and with it.

```
ENCUT = 450
LREAL = Auto
NBANDS = 162
ISMEAR = 0
SIGMA = 0.03
NELECT = 308.0
METAGGA = R2SCAN
ICORELEVEL = 2
CLNT = 5
CLN = 4
CLL = 3
CLZ = 1

       N       E                     dE             d eps       ncg     rms          rms(c)
DAV:   7    -0.747780023461E+03   -0.16471E-05   -0.14267E-03  4422   0.267E-01    0.883E-02
DAV:   8    -0.747779992138E+03    0.31323E-04   -0.22877E-04  2588   0.108E-01
   1 F= -.74777999E+03 E0= -.74777999E+03  d E =-.400960E-29
the core state eigenenergies are
  41-  1s -80958.8411  2s -14324.9096  2p -12391.7257  3s  -3398.8021  3p  -2836.5040
       3d  -2237.7553  4s   -747.2385  4p   -561.8083  4d   -338.9173  4f    -91.1582

       N       E                     dE             d eps       ncg     rms          rms(c)
DAV:  15    -0.111380769604E+04    0.72087E-04   -0.11346E-04  1704   0.633E-02    0.963E-02
DAV:  16    -0.111380766702E+04    0.29016E-04   -0.14505E-04  1896   0.851E-02
   1 F= -.11138077E+04 E0= -.11138077E+04  d E =-.123917E-29
```

VASP's list of core levels for the supercell without the hole has it at -91.1582 eV. So the hole adds (-1113.808) − (-747.780) + (-91.158) + 0.412 = -456.774 eV to the level's depth.

A hole in Au3's 4f shell, on a 2×2×2 mesh. The settings with the hole are below, and then the last cycles without it and with it.

```
ENCUT = 450
LREAL = Auto
NBANDS = 162
ISMEAR = 0
SIGMA = 0.03
NELECT = 308.0
METAGGA = R2SCAN
ICORELEVEL = 2
CLNT = 5
CLN = 4
CLL = 3
CLZ = 1

       N       E                     dE             d eps       ncg     rms          rms(c)
DAV:   9    -0.747787555088E+03    0.50952E-04   -0.56353E-05  1562   0.962E-02    0.348E-02
DAV:  10    -0.747787552624E+03    0.24640E-05   -0.14642E-04  2080   0.547E-02
   1 F= -.74778755E+03 E0= -.74778755E+03  d E =-.409603E-37
the core state eigenenergies are
  41-  1s -80958.3889  2s -14324.4391  2p -12391.2553  3s  -3398.3376  3p  -2836.0396
       3d  -2237.2888  4s   -746.7845  4p   -561.3548  4d   -338.4638  4f    -90.7065

       N       E                     dE             d eps       ncg     rms          rms(c)
DAV:  14    -0.111424718145E+04   -0.22580E-04   -0.54307E-04  2704   0.743E-02    0.984E-02
DAV:  15    -0.111424716973E+04    0.11719E-04   -0.80786E-05  1624   0.414E-02
   1 F= -.11142472E+04 E0= -.11142472E+04  d E =-.253056E-93
```

VASP's list of core levels for the supercell without the hole has it at -90.7065 eV. So the hole adds (-1114.247) − (-747.788) + (-90.707) + 0.412 = -456.754 eV to the level's depth.

A hole in Tl1's 4f shell, on a 2×2×2 mesh. The settings with the hole are below, and then the last cycles without it and with it.

```
ENCUT = 450
LREAL = Auto
NBANDS = 164
ISMEAR = 0
SIGMA = 0.03
NELECT = 312.0
METAGGA = R2SCAN
ICORELEVEL = 2
CLNT = 6
CLN = 4
CLL = 3
CLZ = 1

       N       E                     dE             d eps       ncg     rms          rms(c)
DAV:   6    -0.748323659287E+03   -0.40578E-04   -0.12391E-03  4052   0.133E-01    0.900E-02
DAV:   7    -0.748323671182E+03   -0.11894E-04   -0.35439E-04  2784   0.559E-02
   1 F= -.74832367E+03 E0= -.74832367E+03  d E =-.118493-106
the core state eigenenergies are
  44-  1s -85808.7443  2s -15317.0586  2p -13180.9805  3s  -3672.0690  3p  -3055.6505
       3d  -2419.1398  4s   -827.2579  4p   -624.1346  4d   -385.8685  4f   -122.0988
       5p    -75.7467

       N       E                     dE             d eps       ncg     rms          rms(c)
DAV:  17    -0.994307468490E+03   -0.55340E-04   -0.71532E-04  2856   0.638E-02    0.133E-01
DAV:  18    -0.994307460761E+03    0.77292E-05   -0.95075E-05  1556   0.333E-02
   1 F= -.99430746E+03 E0= -.99430746E+03  d E =-.269373E-34
```

VASP's list of core levels for the supercell without the hole has it at -122.0988 eV. So the hole adds (-994.307) − (-748.324) + (-122.099) + 0.412 = -367.670 eV to the level's depth.

A hole in Tl2's 4f shell, on a 2×2×2 mesh. The settings with the hole are below, and then the last cycles without it and with it.

```
ENCUT = 450
LREAL = Auto
NBANDS = 164
ISMEAR = 0
SIGMA = 0.03
NELECT = 312.0
METAGGA = R2SCAN
ICORELEVEL = 2
CLNT = 6
CLN = 4
CLL = 3
CLZ = 1

       N       E                     dE             d eps       ncg     rms          rms(c)
DAV:   6    -0.748334481762E+03   -0.53438E-04   -0.14094E-03  4076   0.132E-01    0.913E-02
DAV:   7    -0.748334487769E+03   -0.60073E-05   -0.36422E-04  2736   0.621E-02
   1 F= -.74833449E+03 E0= -.74833449E+03  d E =-.189630-113
the core state eigenenergies are
  44-  1s -85809.0264  2s -15317.3394  2p -13181.2614  3s  -3672.3490  3p  -3055.9305
       3d  -2419.4199  4s   -827.5367  4p   -624.4133  4d   -386.1471  4f   -122.3772
       5p    -76.0228

       N       E                     dE             d eps       ncg     rms          rms(c)
DAV:  13    -0.994022675016E+03   -0.63126E-04   -0.79801E-04  3384   0.730E-02    0.612E-02
DAV:  14    -0.994022666037E+03    0.89793E-05   -0.52140E-05  1596   0.236E-02
   1 F= -.99402267E+03 E0= -.99402267E+03  d E =-.141155E-77
```

VASP's list of core levels for the supercell without the hole has it at -122.3772 eV. So the hole adds (-994.023) − (-748.334) + (-122.377) + 0.412 = -367.653 eV to the level's depth.

| Site | Depth (eV) | Hole taken from | What it adds (eV) | Sum (eV) |
| --- | --- | --- | --- | --- |
| Cl1 | 194.077 | Cl23 | -280.477 | -86.399 |
| Cl2 | 194.348 | Cl26 | -280.372 | -86.024 |
| Cl3 | 194.120 | Cl3 | -280.468 | -86.348 |
| Cl4 | 194.320 | Cl27 | -280.509 | -86.190 |
| Cl5 | 194.446 | Cl13 | -280.290 | -85.844 |
| Cl6 | 194.585 | Cl27 | -280.509 | -85.924 |
| Cl7 | 194.180 | Cl13 | -280.290 | -86.110 |
| Cl8 | 194.205 | Cl8 | -280.276 | -86.071 |
| Cl9 | 194.320 | Cl13 | -280.290 | -85.969 |
| Cl10 | 194.364 | Cl26 | -280.372 | -86.008 |
| Cl11 | 194.334 | Cl26 | -280.372 | -86.038 |
| Cl12 | 194.386 | Cl26 | -280.372 | -85.986 |
| Cl13 | 194.014 | Cl13 | -280.290 | -86.276 |
| Cl14 | 194.234 | Cl13 | -280.290 | -86.055 |
| Cl15 | 194.106 | Cl3 | -280.468 | -86.362 |
| Cl16 | 194.205 | Cl3 | -280.468 | -86.263 |
| Cl17 | 194.464 | Cl17 | -280.661 | -86.197 |
| Cl18 | 194.482 | Cl26 | -280.372 | -85.890 |
| Cl19 | 194.137 | Cl13 | -280.290 | -86.153 |
| Cl20 | 194.374 | Cl27 | -280.509 | -86.135 |
| Cl21 | 194.104 | Cl13 | -280.290 | -86.185 |
| Cl22 | 194.030 | Cl3 | -280.468 | -86.438 |
| Cl23 | 194.245 | Cl23 | -280.477 | -86.232 |
| Cl24 | 194.166 | Cl23 | -280.477 | -86.310 |
| Cl25 | 194.320 | Cl25 | -280.555 | -86.235 |
| Cl26 | 194.308 | Cl26 | -280.372 | -86.064 |
| Cl27 | 194.601 | Cl27 | -280.509 | -85.909 |
| K1 | 285.372 | K1 | -422.566 | -137.194 |
| K2 | 285.286 | K2 | -422.579 | -137.293 |
| Ag1 | 368.893 | Ag1 | -793.174 | -424.281 |
| Ag2 | 368.820 | Ag2 | -793.160 | -424.341 |
| Sn1 | 486.208 | Sn1 | -733.596 | -247.388 |
| Sn2 | 486.391 | Sn3 | -733.582 | -247.191 |
| Sn3 | 486.270 | Sn3 | -733.582 | -247.312 |
| Sn4 | 486.550 | Sn4 | -733.747 | -247.197 |
| Sn5 | 486.184 | Sn3 | -733.582 | -247.398 |
| Sn6 | 486.296 | Sn3 | -733.582 | -247.286 |
| Sn7 | 486.242 | Sn3 | -733.582 | -247.340 |
| Sn8 | 485.999 | Sn8 | -733.186 | -247.186 |
| Sn9 | 486.302 | Sn3 | -733.582 | -247.280 |
| Au1 | 91.952 | Au1 | -456.836 | -364.884 |
| Au2 | 91.941 | Au2 | -456.774 | -364.832 |
| Au3 | 91.474 | Au3 | -456.754 | -365.280 |
| Tl1 | 122.843 | Tl1 | -367.670 | -244.828 |
| Tl2 | 123.122 | Tl2 | -367.653 | -244.531 |

### SnCl2, a competing phase

Within 0.02 Å its space group is Pnma, and its cell of 12 atoms has these vectors in Å, which fix x, y and z: a₁ = (0.0000, -4.3254, 0.0000); a₂ = (-7.8228, 0.0000, 0.0000); a₃ = (0.0000, 0.0000, -9.2922). Each atom's number in VASP's tables for this cell (a supercell has its own), its site and its fractional coordinates are:

(This output is printed above, under “NMR shieldings of K2Tl2Ag2Sn9Au3Cl27, polymorph S6”.)

(This table is printed above, under “NMR shieldings of K2Tl2Ag2Sn9Au3Cl27, polymorph S6”.)

The ground state in r²SCAN, on a 5×3×3 mesh, where the highest filled level is at 1.5821 and the lowest empty one at 5.0544 eV. Its core levels, by atom, are:

```
       N       E                     dE             d eps       ncg     rms          rms(c)
DAV:  10    -0.160915646631E+03   -0.57436E-06   -0.15333E-06  1248   0.344E-02
   1 F= -.16091565E+03 E0= -.16091565E+03  d E =-.102091E-24

the core state eigenenergies are
   1-  1s  -2775.4896  2s   -253.5125  2p   -192.4032
   2-  1s  -2775.3813  2s   -253.4202  2p   -192.3094
   3-  1s  -2775.4896  2s   -253.5125  2p   -192.4032
   4-  1s  -2775.4896  2s   -253.5125  2p   -192.4032
   5-  1s  -2775.3813  2s   -253.4202  2p   -192.3094
   6-  1s  -2775.3813  2s   -253.4202  2p   -192.3094
   7-  1s  -2775.3813  2s   -253.4202  2p   -192.3094
   8-  1s  -2775.4896  2s   -253.5125  2p   -192.4032
   9-  1s -29118.6362  2s  -4415.3303  2p  -3969.1432  3s   -857.5111  3p   -710.4870
       3d   -484.2192  4s   -134.7353  4p    -89.8257
  10-  1s -29118.6362  2s  -4415.3303  2p  -3969.1432  3s   -857.5111  3p   -710.4870
       3d   -484.2192  4s   -134.7353  4p    -89.8257
  11-  1s -29118.6362  2s  -4415.3303  2p  -3969.1432  3s   -857.5111  3p   -710.4870
       3d   -484.2192  4s   -134.7353  4p    -89.8257
  12-  1s -29118.6362  2s  -4415.3303  2p  -3969.1432  3s   -857.5111  3p   -710.4870
       3d   -484.2192  4s   -134.7353  4p    -89.8257
```

The ground state in LAK, on a 5×3×3 mesh, where the highest filled level is at 1.6720 and the lowest empty one at 5.3747 eV. Its core levels, by atom, are:

```
       N       E                     dE             d eps       ncg     rms          rms(c)
DAV:  11     0.102091027965E+03   -0.15639E-05   -0.14288E-06  1128   0.330E-02
   1 F= 0.10209103E+03 E0= 0.10209103E+03  d E =-.862423E-12

the core state eigenenergies are
   1-  1s  -2780.1861  2s   -256.0642  2p   -194.8037
   2-  1s  -2780.0684  2s   -255.9626  2p   -194.7008
   3-  1s  -2780.1861  2s   -256.0642  2p   -194.8037
   4-  1s  -2780.1861  2s   -256.0642  2p   -194.8037
   5-  1s  -2780.0684  2s   -255.9626  2p   -194.7008
   6-  1s  -2780.0684  2s   -255.9626  2p   -194.7008
   7-  1s  -2780.0684  2s   -255.9626  2p   -194.7008
   8-  1s  -2780.1861  2s   -256.0642  2p   -194.8037
   9-  1s -29140.6260  2s  -4427.4635  2p  -3982.3101  3s   -862.1495  3p   -715.2110
       3d   -489.4300  4s   -136.6978  4p    -91.6808
  10-  1s -29140.6260  2s  -4427.4635  2p  -3982.3101  3s   -862.1495  3p   -715.2110
       3d   -489.4300  4s   -136.6978  4p    -91.6808
  11-  1s -29140.6260  2s  -4427.4635  2p  -3982.3101  3s   -862.1495  3p   -715.2110
       3d   -489.4300  4s   -136.6978  4p    -91.6808
  12-  1s -29140.6260  2s  -4427.4635  2p  -3982.3101  3s   -862.1495  3p   -715.2110
       3d   -489.4300  4s   -136.6978  4p    -91.6808
```

A level's depth is the highest filled level less its own energy:

| Site | Shell | Depth in r²SCAN (eV) | Depth in LAK (eV) |
| --- | --- | --- | --- |
| Cl1 | 2p | 193.985 | 196.476 |
| Cl2 | 2p | 193.892 | 196.373 |
| Sn1 | 3d | 485.801 | 491.102 |

Its holes are made in a supercell of 48 atoms, in which a hole's images lie at least 11.7 Å away. The electron leaves the cell, whose charge a uniform background cancels.

The charge's images are screened by the electrons' permittivity, which r²SCAN gives, for independent particles and at zero frequency, as:

```
  frequency dependent      REAL DIELECTRIC FUNCTION (independent particle, no local field effects) density-density
     E(ev)        X           Y           Z          XY          YZ          ZX
  --------------------------------------------------------------------------------------------------------------
    0.000000    5.025092    5.294377    4.857470    0.000000    0.000000    0.000000
```

With it, Ewald's sum for a point charge in this supercell gives 0.381 eV, which the images have taken off the hole's energy and is added back.

A hole in Cl2's 2p shell, on a 2×2×2 mesh. The settings with the hole are below, and then the last cycles without it and with it.

```
ENCUT = 450
LREAL = Auto
NBANDS = 152
ISMEAR = 0
SIGMA = 0.03
METAGGA = R2SCAN
ICORELEVEL = 2
CLNT = 1
CLN = 2
CLL = 1
CLZ = 1
NELECT = 288.0

       N       E                     dE             d eps       ncg     rms          rms(c)
DAV:   6    -0.643545893440E+03   -0.24027E-04   -0.73725E-04  2176   0.618E-02    0.334E-02
DAV:   7    -0.643545908504E+03   -0.15064E-04   -0.52756E-05  1048   0.201E-02
   1 F= -.64354591E+03 E0= -.64354591E+03  d E =-.398722E-18
the core state eigenenergies are
   1-  1s  -2775.3451  2s   -253.3816  2p   -192.2711

       N       E                     dE             d eps       ncg     rms          rms(c)
DAV:  14    -0.732375512437E+03   -0.12256E-03   -0.20783E-04  1448   0.314E-02    0.811E-02
DAV:  15    -0.732375488744E+03    0.23692E-04   -0.20110E-04  1568   0.497E-02
   1 F= -.73237549E+03 E0= -.73237549E+03  d E =-.814493E-11
```

VASP's list of core levels for the supercell without the hole has it at -192.2711 eV. So the hole adds (-732.375) − (-643.546) + (-192.271) + 0.381 = -280.720 eV to the level's depth.

A hole in Sn1's 3d shell, on a 2×2×2 mesh. The settings with the hole are below, and then the last cycles without it and with it.

```
ENCUT = 450
LREAL = Auto
NBANDS = 157
ISMEAR = 0
SIGMA = 0.03
NELECT = 298.0
METAGGA = R2SCAN
ICORELEVEL = 2
CLNT = 2
CLN = 3
CLL = 2
CLZ = 1

       N       E                     dE             d eps       ncg     rms          rms(c)
DAV:   6    -0.643552882280E+03    0.80069E-05   -0.99877E-04  2771   0.887E-02    0.323E-02
DAV:   7    -0.643552884652E+03   -0.23712E-05   -0.13525E-04  1356   0.370E-02
   1 F= -.64355288E+03 E0= -.64355288E+03  d E =-.208769E-19
the core state eigenenergies are
  33-  1s -29118.5838  2s  -4415.2763  2p  -3969.0895  3s   -857.4540  3p   -710.4299
       3d   -484.1625  4s   -134.6728  4p    -89.7628

       N       E                     dE             d eps       ncg     rms          rms(c)
DAV:  12    -0.893051903026E+03    0.48314E-04   -0.24551E-04  1876   0.497E-02    0.606E-02
DAV:  13    -0.893051892078E+03    0.10949E-04   -0.19461E-04  1710   0.709E-02
   1 F= -.89305189E+03 E0= -.89305189E+03  d E =-.572220E-15
```

VASP's list of core levels for the supercell without the hole has it at -484.1625 eV. So the hole adds (-893.052) − (-643.553) + (-484.163) + 0.381 = -733.281 eV to the level's depth.

| Site | Depth (eV) | Hole taken from | What it adds (eV) | Sum (eV) |
| --- | --- | --- | --- | --- |
| Cl1 | 193.985 | Cl2 | -280.720 | -86.735 |
| Cl2 | 193.892 | Cl2 | -280.720 | -86.828 |
| Sn1 | 485.801 | Sn1 | -733.281 | -247.479 |

### Tl2SnCl6, a competing phase

Within 0.02 Å its space group is P-1, and its cell of 9 atoms has these vectors in Å, which fix x, y and z: a₁ = (6.9654, 0.0094, 0.0003); a₂ = (3.4655, 6.0548, 0.0018); a₃ = (3.4620, 2.0400, 5.7026). Each atom's number in VASP's tables for this cell (a supercell has its own), its site and its fractional coordinates are:

(This output is printed above, under “Field gradients at the nuclei of K2Tl2Ag2Sn9Au3Cl27, polymorph S6”.)

(This table is printed above, under “NMR shieldings of K2Tl2Ag2Sn9Au3Cl27, polymorph S6”.)

The ground state in r²SCAN, on a 4×4×4 mesh, where the highest filled level is at -0.0754 and the lowest empty one at 2.7460 eV. Its core levels, by atom, are:

```
       N       E                     dE             d eps       ncg     rms          rms(c)
DAV:   9    -0.178260689161E+03    0.58972E-06   -0.11584E-06  2856   0.120E-02
   1 F= -.17826069E+03 E0= -.17826069E+03  d E =-.435223-107

the core state eigenenergies are
   1-  1s  -2776.2545  2s   -254.2908  2p   -193.1802
   2-  1s  -2776.2468  2s   -254.2834  2p   -193.1728
   3-  1s  -2776.2468  2s   -254.2834  2p   -193.1728
   4-  1s  -2776.2545  2s   -254.2908  2p   -193.1802
   5-  1s  -2776.2495  2s   -254.2861  2p   -193.1755
   6-  1s  -2776.2495  2s   -254.2861  2p   -193.1755
   7-  1s -29120.1765  2s  -4416.7911  2p  -3970.6025  3s   -859.0237  3p   -711.9990
       3d   -485.7242  4s   -136.3183  4p    -91.4014
   8-  1s -85808.7609  2s -15317.0682  2p -13180.9905  3s  -3672.0722  3p  -3055.6536
       3d  -2419.1435  4s   -827.2516  4p   -624.1273  4d   -385.8602  4f   -122.0895
       5p    -75.7227
   9-  1s -85808.7609  2s -15317.0682  2p -13180.9905  3s  -3672.0722  3p  -3055.6536
       3d  -2419.1435  4s   -827.2516  4p   -624.1273  4d   -385.8602  4f   -122.0895
       5p    -75.7227
```

The ground state in LAK, on a 4×4×4 mesh, where the highest filled level is at -0.0751 and the lowest empty one at 2.9722 eV. Its core levels, by atom, are:

```
       N       E                     dE             d eps       ncg     rms          rms(c)
DAV:  12     0.131357206630E+03    0.16619E-06   -0.17630E-07  2480   0.105E-02
   1 F= 0.13135721E+03 E0= 0.13135721E+03  d E =-.274294E-48

the core state eigenenergies are
   1-  1s  -2781.0460  2s   -256.9285  2p   -195.6675
   2-  1s  -2781.0381  2s   -256.9210  2p   -195.6599
   3-  1s  -2781.0381  2s   -256.9210  2p   -195.6599
   4-  1s  -2781.0460  2s   -256.9285  2p   -195.6675
   5-  1s  -2781.0409  2s   -256.9237  2p   -195.6627
   6-  1s  -2781.0409  2s   -256.9237  2p   -195.6627
   7-  1s -29142.2198  2s  -4428.9675  2p  -3983.8112  3s   -863.7139  3p   -716.7755
       3d   -490.9888  4s   -138.4037  4p    -93.3764
   8-  1s -85843.5933  2s -15339.2851  2p -13205.5371  3s  -3682.1090  3p  -3066.2995
       3d  -2431.1196  4s   -832.0127  4p   -628.8270  4d   -390.6312  4f   -126.3051
       5p    -77.1240
   9-  1s -85843.5933  2s -15339.2851  2p -13205.5371  3s  -3682.1090  3p  -3066.2995
       3d  -2431.1196  4s   -832.0127  4p   -628.8270  4d   -390.6312  4f   -126.3051
       5p    -77.1240
```

A level's depth is the highest filled level less its own energy:

| Site | Shell | Depth in r²SCAN (eV) | Depth in LAK (eV) |
| --- | --- | --- | --- |
| Cl1 | 2p | 193.105 | 195.592 |
| Cl2 | 2p | 193.097 | 195.585 |
| Cl3 | 2p | 193.100 | 195.588 |
| Sn1 | 3d | 485.649 | 490.914 |
| Tl1 | 4f | 122.014 | 126.230 |

Its holes are made in a supercell of 36 atoms, in which a hole's images lie at least 9.9 Å away. The electron leaves the cell, whose charge a uniform background cancels.

The charge's images are screened by the electrons' permittivity, which r²SCAN gives, for independent particles and at zero frequency, as:

```
  frequency dependent      REAL DIELECTRIC FUNCTION (independent particle, no local field effects) density-density
     E(ev)        X           Y           Z          XY          YZ          ZX
  --------------------------------------------------------------------------------------------------------------
    0.000000    3.954218    3.955191    3.954437   -0.000606    0.000347   -0.000537
```

With it, Ewald's sum for a point charge in this supercell gives 0.529 eV, which the images have taken off the hole's energy and is added back.

A hole in Cl3's 2p shell, on a 2×2×2 mesh. The settings with the hole are below, and then the last cycles without it and with it.

```
ENCUT = 450
LREAL = Auto
NBANDS = 112
ISMEAR = 0
SIGMA = 0.03
METAGGA = R2SCAN
ICORELEVEL = 2
CLNT = 1
CLN = 2
CLL = 1
CLZ = 1
NELECT = 208.0

       N       E                     dE             d eps       ncg     rms          rms(c)
DAV:   4    -0.714621306388E+03   -0.21659E-03   -0.23435E-03  2416   0.142E-01    0.631E-02
DAV:   5    -0.714621324860E+03   -0.18472E-04   -0.20013E-04  1560   0.390E-02
   1 F= -.71462132E+03 E0= -.71462132E+03  d E =-.396269E-11
the core state eigenenergies are
   1-  1s  -2775.7958  2s   -253.8311  2p   -192.7206

       N       E                     dE             d eps       ncg     rms          rms(c)
DAV:  14    -0.802785408734E+03   -0.73235E-04   -0.96207E-05  1256   0.342E-02    0.360E-02
DAV:  15    -0.802785412896E+03   -0.41626E-05   -0.37471E-05  1152   0.202E-02
   1 F= -.80278541E+03 E0= -.80278541E+03  d E =-.514034E-21
```

VASP's list of core levels for the supercell without the hole has it at -192.7206 eV. So the hole adds (-802.785) − (-714.621) + (-192.721) + 0.529 = -280.356 eV to the level's depth.

A hole in Sn1's 3d shell, on a 2×2×2 mesh. The settings with the hole are below, and then the last cycles without it and with it.

```
ENCUT = 450
LREAL = Auto
NBANDS = 117
ISMEAR = 0
SIGMA = 0.03
NELECT = 218.0
METAGGA = R2SCAN
ICORELEVEL = 2
CLNT = 2
CLN = 3
CLL = 2
CLZ = 1

       N       E                     dE             d eps       ncg     rms          rms(c)
DAV:   5    -0.714558661262E+03    0.18964E-03   -0.71262E-04  2723   0.145E-01    0.788E-02
DAV:   6    -0.714558658189E+03    0.30726E-05   -0.15393E-04  1656   0.383E-02
   1 F= -.71455866E+03 E0= -.71455866E+03  d E =-.139289E-23
the core state eigenenergies are
  25-  1s -29119.6929  2s  -4416.3074  2p  -3970.1187  3s   -858.5399  3p   -711.5152
       3d   -485.2404  4s   -135.8338  4p    -90.9169

       N       E                     dE             d eps       ncg     rms          rms(c)
DAV:  13    -0.963296018685E+03   -0.97798E-04   -0.21428E-04  2196   0.750E-02    0.296E-02
DAV:  14    -0.963296027722E+03   -0.90362E-05   -0.31466E-05  1206   0.327E-02
   1 F= -.96329603E+03 E0= -.96329603E+03  d E =-.144920E-12
```

VASP's list of core levels for the supercell without the hole has it at -485.2404 eV. So the hole adds (-963.296) − (-714.559) + (-485.240) + 0.529 = -733.449 eV to the level's depth.

A hole in Tl1's 4f shell, on a 2×2×2 mesh. The settings with the hole are below, and then the last cycles without it and with it.

```
ENCUT = 450
LREAL = Auto
NBANDS = 118
ISMEAR = 0
SIGMA = 0.03
NELECT = 220.0
METAGGA = R2SCAN
ICORELEVEL = 2
CLNT = 3
CLN = 4
CLL = 3
CLZ = 1

       N       E                     dE             d eps       ncg     rms          rms(c)
DAV:   4    -0.714466570266E+03   -0.31580E-03   -0.22798E-03  2948   0.162E-01    0.953E-02
DAV:   5    -0.714466587086E+03   -0.16820E-04   -0.27332E-04  1940   0.855E-02
   1 F= -.71446659E+03 E0= -.71446659E+03  d E =-.184057E-57
the core state eigenenergies are
  29-  1s -85808.3206  2s -15316.6306  2p -13180.5527  3s  -3671.6382  3p  -3055.2197
       3d  -2418.7091  4s   -826.8230  4p   -623.6993  4d   -385.4326  4f   -121.6624
       5p    -75.3026

       N       E                     dE             d eps       ncg     rms          rms(c)
DAV:  11    -0.960880936903E+03    0.73976E-04   -0.46784E-04  2356   0.720E-02    0.625E-02
DAV:  12    -0.960880952290E+03   -0.15387E-04   -0.19182E-04  1960   0.374E-02
   1 F= -.96088095E+03 E0= -.96088095E+03  d E =-.176511E-26
```

VASP's list of core levels for the supercell without the hole has it at -121.6624 eV. So the hole adds (-960.881) − (-714.467) + (-121.662) + 0.529 = -367.548 eV to the level's depth.

| Site | Depth (eV) | Hole taken from | What it adds (eV) | Sum (eV) |
| --- | --- | --- | --- | --- |
| Cl1 | 193.105 | Cl3 | -280.356 | -87.251 |
| Cl2 | 193.097 | Cl3 | -280.356 | -87.258 |
| Cl3 | 193.100 | Cl3 | -280.356 | -87.256 |
| Sn1 | 485.649 | Sn1 | -733.449 | -247.800 |
| Tl1 | 122.014 | Tl1 | -367.548 | -245.534 |

### K2SnCl6, a competing phase

Within 0.02 Å its space group is P21/c, and its cell of 18 atoms has these vectors in Å, which fix x, y and z: a₁ = (6.9713, 0.0000, 0.0023); a₂ = (0.0000, 7.0304, 0.0000); a₃ = (0.0766, 0.0000, 9.9187). Each atom's number in VASP's tables for this cell (a supercell has its own), its site and its fractional coordinates are:

(This output is printed above, under “NMR shieldings of K2Tl2Ag2Sn9Au3Cl27, polymorph S6”.)

(This table is printed above, under “NMR shieldings of K2Tl2Ag2Sn9Au3Cl27, polymorph S6”.)

The ground state in r²SCAN, on a 4×4×3 mesh, where the highest filled level is at -0.2258 and the lowest empty one at 3.0617 eV. Its core levels, by atom, are:

```
       N       E                     dE             d eps       ncg     rms          rms(c)
DAV:  10    -0.186580868778E+03    0.17472E-05   -0.65836E-07  3068   0.187E-02
   1 F= -.18658087E+03 E0= -.18658087E+03  d E =-.352087E-29

the core state eigenenergies are
   1-  1s  -2776.1327  2s   -254.1758  2p   -193.0645
   2-  1s  -2776.1204  2s   -254.1629  2p   -193.0517
   3-  1s  -2776.1354  2s   -254.1788  2p   -193.0675
   4-  1s  -2776.1327  2s   -254.1758  2p   -193.0645
   5-  1s  -2776.1204  2s   -254.1629  2p   -193.0517
   6-  1s  -2776.1354  2s   -254.1788  2p   -193.0675
   7-  1s  -2776.1354  2s   -254.1788  2p   -193.0675
   8-  1s  -2776.1204  2s   -254.1629  2p   -193.0517
   9-  1s  -2776.1327  2s   -254.1758  2p   -193.0645
  10-  1s  -2776.1204  2s   -254.1629  2p   -193.0517
  11-  1s  -2776.1327  2s   -254.1758  2p   -193.0645
  12-  1s  -2776.1354  2s   -254.1788  2p   -193.0675
  13-  1s  -3552.7265  2s   -357.2221  2p   -284.1770
  14-  1s  -3552.7265  2s   -357.2221  2p   -284.1770
  15-  1s  -3552.7265  2s   -357.2221  2p   -284.1770
  16-  1s  -3552.7265  2s   -357.2221  2p   -284.1770
  17-  1s -29120.1606  2s  -4416.7728  2p  -3970.5845  3s   -859.0027  3p   -711.9781
       3d   -485.7035  4s   -136.2928  4p    -91.3753
  18-  1s -29120.1606  2s  -4416.7728  2p  -3970.5845  3s   -859.0027  3p   -711.9781
       3d   -485.7035  4s   -136.2928  4p    -91.3753
```

The ground state in LAK, on a 4×4×3 mesh, where the highest filled level is at -0.3007 and the lowest empty one at 3.2263 eV. Its core levels, by atom, are:

```
       N       E                     dE             d eps       ncg     rms          rms(c)
DAV:  11     0.314279636206E+02   -0.50721E-06   -0.15560E-06  2745   0.267E-02
   1 F= 0.31427964E+02 E0= 0.31427964E+02  d E =-.835333E-21

the core state eigenenergies are
   1-  1s  -2781.0285  2s   -256.9077  2p   -195.6470
   2-  1s  -2781.0179  2s   -256.8960  2p   -195.6353
   3-  1s  -2781.0323  2s   -256.9114  2p   -195.6507
   4-  1s  -2781.0285  2s   -256.9077  2p   -195.6470
   5-  1s  -2781.0179  2s   -256.8960  2p   -195.6353
   6-  1s  -2781.0323  2s   -256.9114  2p   -195.6507
   7-  1s  -2781.0323  2s   -256.9114  2p   -195.6507
   8-  1s  -2781.0179  2s   -256.8960  2p   -195.6353
   9-  1s  -2781.0285  2s   -256.9077  2p   -195.6470
  10-  1s  -2781.0179  2s   -256.8960  2p   -195.6353
  11-  1s  -2781.0285  2s   -256.9077  2p   -195.6470
  12-  1s  -2781.0323  2s   -256.9114  2p   -195.6507
  13-  1s  -3558.7853  2s   -360.2341  2p   -287.2315
  14-  1s  -3558.7853  2s   -360.2341  2p   -287.2315
  15-  1s  -3558.7853  2s   -360.2341  2p   -287.2315
  16-  1s  -3558.7853  2s   -360.2341  2p   -287.2315
  17-  1s -29142.2616  2s  -4429.0064  2p  -3983.8504  3s   -863.7492  3p   -716.8108
       3d   -491.0244  4s   -138.4323  4p    -93.4042
  18-  1s -29142.2616  2s  -4429.0064  2p  -3983.8504  3s   -863.7492  3p   -716.8108
       3d   -491.0244  4s   -138.4323  4p    -93.4042
```

A level's depth is the highest filled level less its own energy:

| Site | Shell | Depth in r²SCAN (eV) | Depth in LAK (eV) |
| --- | --- | --- | --- |
| Cl1 | 2p | 192.839 | 195.346 |
| Cl2 | 2p | 192.826 | 195.335 |
| Cl3 | 2p | 192.842 | 195.350 |
| K1 | 2p | 283.951 | 286.931 |
| Sn1 | 3d | 485.478 | 490.724 |

Its holes are made in a supercell of 36 atoms, in which a hole's images lie at least 9.9 Å away. The electron leaves the cell, whose charge a uniform background cancels.

The charge's images are screened by the electrons' permittivity, which r²SCAN gives, for independent particles and at zero frequency, as:

```
  frequency dependent      REAL DIELECTRIC FUNCTION (independent particle, no local field effects) density-density
     E(ev)        X           Y           Z          XY          YZ          ZX
  --------------------------------------------------------------------------------------------------------------
    0.000000    3.146196    3.150329    3.150308    0.000000    0.000000    0.001579
```

With it, Ewald's sum for a point charge in this supercell gives 0.662 eV, which the images have taken off the hole's energy and is added back.

A hole in Cl1's 2p shell, on a 2×2×2 mesh. The settings with the hole are below, and then the last cycles without it and with it.

```
ENCUT = 450
LREAL = Auto
NBANDS = 128
ISMEAR = 0
SIGMA = 0.03
METAGGA = R2SCAN
ICORELEVEL = 2
CLNT = 1
CLN = 2
CLL = 1
CLZ = 1
NELECT = 240.0

       N       E                     dE             d eps       ncg     rms          rms(c)
DAV:   5    -0.353441214981E+03   -0.18282E-03   -0.35870E-04  1984   0.479E-02    0.480E-02
DAV:   6    -0.353441240757E+03   -0.25777E-04   -0.20199E-05  1216   0.165E-02
   1 F= -.35344124E+03 E0= -.35344124E+03  d E =-.968581E-21
the core state eigenenergies are
   1-  1s  -2777.3119  2s   -255.3569  2p   -194.2455

       N       E                     dE             d eps       ncg     rms          rms(c)
DAV:  13    -0.439851989422E+03   -0.68301E-04   -0.26744E-04  1888   0.442E-02    0.355E-02
DAV:  14    -0.439851990512E+03   -0.10901E-05   -0.35357E-05  1280   0.216E-02
   1 F= -.43985199E+03 E0= -.43985199E+03  d E =-.232784E-18
```

VASP's list of core levels for the supercell without the hole has it at -194.2455 eV. So the hole adds (-439.852) − (-353.441) + (-194.245) + 0.662 = -279.995 eV to the level's depth.

A hole in Cl2's 2p shell, on a 2×2×2 mesh. The settings with the hole are below, and then the last cycles without it and with it.

```
ENCUT = 450
LREAL = Auto
NBANDS = 128
ISMEAR = 0
SIGMA = 0.03
METAGGA = R2SCAN
ICORELEVEL = 2
CLNT = 1
CLN = 2
CLL = 1
CLZ = 1
NELECT = 240.0

       N       E                     dE             d eps       ncg     rms          rms(c)
DAV:   5    -0.353441570070E+03   -0.18232E-03   -0.36044E-04  1984   0.481E-02    0.481E-02
DAV:   6    -0.353441596221E+03   -0.26150E-04   -0.20803E-05  1216   0.167E-02
   1 F= -.35344160E+03 E0= -.35344160E+03  d E =-.134924E-20
the core state eigenenergies are
   1-  1s  -2777.3001  2s   -255.3444  2p   -194.2330

       N       E                     dE             d eps       ncg     rms          rms(c)
DAV:  13    -0.439862967628E+03   -0.85138E-04   -0.35932E-04  1912   0.508E-02    0.316E-02
DAV:  14    -0.439862978760E+03   -0.11132E-04   -0.98690E-05  1592   0.379E-02
   1 F= -.43986298E+03 E0= -.43986298E+03  d E =-.116380E-19
```

VASP's list of core levels for the supercell without the hole has it at -194.2330 eV. So the hole adds (-439.863) − (-353.442) + (-194.233) + 0.662 = -279.993 eV to the level's depth.

A hole in K1's 2p shell, on a 2×2×2 mesh. The settings with the hole are below, and then the last cycles without it and with it.

```
ENCUT = 450
LREAL = Auto
NBANDS = 129
ISMEAR = 0
SIGMA = 0.03
NELECT = 242.0
METAGGA = R2SCAN
ICORELEVEL = 2
CLNT = 2
CLN = 2
CLL = 1
CLZ = 1

       N       E                     dE             d eps       ncg     rms          rms(c)
DAV:   6    -0.355945174174E+03    0.75982E-04   -0.34646E-04  2496   0.696E-02    0.562E-02
DAV:   7    -0.355945164240E+03    0.99343E-05   -0.23613E-04  2064   0.709E-02
   1 F= -.35594516E+03 E0= -.35594516E+03  d E =-.147436E-23
the core state eigenenergies are
  25-  1s  -3553.7149  2s   -358.2184  2p   -285.1724

       N       E                     dE             d eps       ncg     rms          rms(c)
DAV:  13    -0.493797674248E+03   -0.71294E-04   -0.23743E-04  1968   0.511E-02    0.511E-01
DAV:  14    -0.493797670414E+03    0.38339E-05   -0.30666E-05  1248   0.238E-02
   1 F= -.49379767E+03 E0= -.49379767E+03  d E =-.292634E-13
```

VASP's list of core levels for the supercell without the hole has it at -285.1724 eV. So the hole adds (-493.798) − (-355.945) + (-285.172) + 0.662 = -422.363 eV to the level's depth.

A hole in Sn1's 3d shell, on a 2×2×2 mesh. The settings with the hole are below, and then the last cycles without it and with it.

```
ENCUT = 450
LREAL = Auto
NBANDS = 133
ISMEAR = 0
SIGMA = 0.03
NELECT = 250.0
METAGGA = R2SCAN
ICORELEVEL = 2
CLNT = 3
CLN = 3
CLL = 2
CLZ = 1

       N       E                     dE             d eps       ncg     rms          rms(c)
DAV:   6    -0.353379660518E+03   -0.55043E-04   -0.54688E-05  1451   0.507E-02    0.112E-02
DAV:   7    -0.353379668523E+03   -0.80047E-05   -0.15568E-05  1187   0.530E-02
   1 F= -.35337967E+03 E0= -.35337967E+03  d E =-.321384E-25
the core state eigenenergies are
  33-  1s -29121.3218  2s  -4417.9342  2p  -3971.7458  3s   -860.1642  3p   -713.1396
       3d   -486.8650  4s   -137.4541  4p    -92.5364

       N       E                     dE             d eps       ncg     rms          rms(c)
DAV:  11    -0.600407811357E+03    0.22866E-03   -0.77698E-04  2964   0.101E-01    0.707E-02
DAV:  12    -0.600407792122E+03    0.19235E-04   -0.21444E-04  2382   0.651E-02
   1 F= -.60040779E+03 E0= -.60040779E+03  d E =-.800314E-23
```

VASP's list of core levels for the supercell without the hole has it at -486.8650 eV. So the hole adds (-600.408) − (-353.380) + (-486.865) + 0.662 = -733.231 eV to the level's depth.

| Site | Depth (eV) | Hole taken from | What it adds (eV) | Sum (eV) |
| --- | --- | --- | --- | --- |
| Cl1 | 192.839 | Cl1 | -279.995 | -87.156 |
| Cl2 | 192.826 | Cl2 | -279.993 | -87.167 |
| Cl3 | 192.842 | Cl2 | -279.993 | -87.151 |
| K1 | 283.951 | K1 | -422.363 | -138.412 |
| Sn1 | 485.478 | Sn1 | -733.231 | -247.754 |

### AgAu3, a competing phase

Within 0.02 Å its space group is Pm-3m, and its cell of 4 atoms has these vectors in Å, which fix x, y and z: a₁ = (4.0944, 0.0000, 0.0000); a₂ = (0.0000, 4.0944, 0.0000); a₃ = (0.0000, 0.0000, 4.0944). Each atom's number in VASP's tables for this cell (a supercell has its own), its site and its fractional coordinates are:

```
  1 Ag1   0.50000 0.50000 0.50000
  2 Au1   0.50000 0.00000 0.00000
  3 Au1   0.00000 0.50000 0.00000
  4 Au1   0.00000 0.00000 0.50000
```

| Site | Atoms in the cell | Neighbours (within 1.2 times either atom's nearest, as they are or scaled by covalent radii, with no atom but hydrogen between; a cation among anions lists only those) |
| --- | --- | --- |
| Ag1 | 1 | 12 Au at 2.90 Å |
| Au1 | 3 | 4 Ag at 2.90 Å; 8 Au at 2.90 Å |

The ground state in r²SCAN, on a 8×8×8 mesh, where the Fermi level is at 8.1693 eV. Its core levels, by atom, are:

```
       N       E                     dE             d eps       ncg     rms          rms(c)
DAV:   8    -0.169136633204E+03   -0.35608E-06   -0.53701E-07  2504   0.107E-02
   1 F= -.16913663E+03 E0= -.16913375E+03  d E =-.575646E-02

the core state eigenenergies are
   1-  1s -25424.1277  2s  -3757.6143  2p  -3375.2814  3s   -690.3395  3p   -563.5079
       3d   -363.4507
   2-  1s -80952.3013  2s -14318.3555  2p -12385.1715  3s  -3392.2534  3p  -2829.9554
       3d  -2231.2051  4s   -740.6984  4p   -555.2686  4d   -332.3777  4f    -84.6203
   3-  1s -80952.3013  2s -14318.3555  2p -12385.1715  3s  -3392.2534  3p  -2829.9554
       3d  -2231.2051  4s   -740.6984  4p   -555.2686  4d   -332.3777  4f    -84.6203
   4-  1s -80952.3013  2s -14318.3555  2p -12385.1715  3s  -3392.2534  3p  -2829.9554
       3d  -2231.2051  4s   -740.6984  4p   -555.2686  4d   -332.3777  4f    -84.6203
```

The ground state in LAK, on a 8×8×8 mesh, where the Fermi level is at 8.6286 eV. Its core levels, by atom, are:

```
       N       E                     dE             d eps       ncg     rms          rms(c)
DAV:   9     0.198670515329E+03   -0.17026E-06   -0.17614E-06  3304   0.148E-02
   1 F= 0.19867052E+03 E0= 0.19867367E+03  d E =-.630709E-02

the core state eigenenergies are
   1-  1s -25445.0968  2s  -3768.9539  2p  -3387.6760  3s   -694.6996  3p   -567.8817
       3d   -368.0757
   2-  1s -80985.9806  2s -14339.4982  2p -12408.3965  3s  -3401.5099  3p  -2839.7592
       3d  -2242.3314  4s   -744.9126  4p   -559.4251  4d   -336.5780  4f    -88.1799
   3-  1s -80985.9806  2s -14339.4982  2p -12408.3965  3s  -3401.5099  3p  -2839.7592
       3d  -2242.3314  4s   -744.9126  4p   -559.4251  4d   -336.5780  4f    -88.1799
   4-  1s -80985.9806  2s -14339.4982  2p -12408.3965  3s  -3401.5099  3p  -2839.7592
       3d  -2242.3314  4s   -744.9126  4p   -559.4251  4d   -336.5780  4f    -88.1799
```

A level's depth is the Fermi level less its own energy:

| Site | Shell | Depth in r²SCAN (eV) | Depth in LAK (eV) |
| --- | --- | --- | --- |
| Ag1 | 3d | 371.620 | 376.704 |
| Au1 | 4f | 92.790 | 96.809 |

Its holes are made in a supercell of 36 atoms, in which a hole's images lie at least 9.2 Å away. It has no gap, so the electron stays in the cell, at the Fermi level.

A hole in Ag1's 3d shell, on a 4×4×4 mesh. The settings with the hole are below, and then the last cycles without it and with it.

```
ENCUT = 450
LREAL = Auto
NBANDS = 219
ISMEAR = 0
SIGMA = 0.1
NELECT = 405.0
METAGGA = R2SCAN
ICORELEVEL = 2
CLNT = 1
CLN = 3
CLL = 2
CLZ = 1

       N       E                     dE             d eps       ncg     rms          rms(c)
DAV:   7    -0.155822060115E+04   -0.49641E-04   -0.18046E-03 11648   0.285E-01    0.311E-02
DAV:   8    -0.155822060836E+04   -0.72154E-05   -0.89638E-05  4450   0.118E-01
   1 F= -.15582206E+04 E0= -.15582005E+04  d E =-.401884E-01
the core state eigenenergies are
   1-  1s -25423.2007  2s  -3756.7212  2p  -3374.3833  3s   -689.5054  3p   -562.6738
       3d   -362.6120

       N       E                     dE             d eps       ncg     rms          rms(c)
DAV:  10    -0.198142658701E+04   -0.48406E-04   -0.10412E-04  4528   0.285E-02    0.350E-02
DAV:  11    -0.198142660783E+04   -0.20822E-04   -0.24848E-05  3472   0.217E-02
   1 F= -.19814266E+04 E0= -.19814047E+04  d E =-.438424E-01
```

VASP's list of core levels for the supercell without the hole has it at -362.6120 eV, and that run has its Fermi level at 8.9233 eV. So the hole adds (-1981.405) − (-1558.201) + (-362.612) − (8.923) = -794.739 eV to the level's depth.

A hole in Au1's 4f shell, on a 4×4×4 mesh. The settings with the hole are below, and then the last cycles without it and with it.

```
ENCUT = 450
LREAL = Auto
NBANDS = 219
ISMEAR = 0
SIGMA = 0.1
NELECT = 405.0
METAGGA = R2SCAN
ICORELEVEL = 2
CLNT = 2
CLN = 4
CLL = 3
CLZ = 1

       N       E                     dE             d eps       ncg     rms          rms(c)
DAV:   7    -0.155962994934E+04   -0.27954E-03   -0.25724E-03 23552   0.155E-01    0.497E-02
DAV:   8    -0.155962991971E+04    0.29627E-04   -0.45777E-05  9489   0.119E-01
   1 F= -.15596299E+04 E0= -.15596098E+04  d E =-.401513E-01
the core state eigenenergies are
  10-  1s -80951.5586  2s -14317.6141  2p -12384.4302  3s  -3391.5091  3p  -2829.2111
       3d  -2230.4613  4s   -739.9494  4p   -554.5191  4d   -331.6277  4f    -83.8692

       N       E                     dE             d eps       ncg     rms          rms(c)
DAV:   9    -0.192449549584E+04    0.10523E-03   -0.14896E-03 24398   0.133E-01    0.515E-01
DAV:  10    -0.192449548936E+04    0.64811E-05   -0.20422E-04 15514   0.962E-02
   1 F= -.19244955E+04 E0= -.19244724E+04  d E =-.462202E-01
```

VASP's list of core levels for the supercell without the hole has it at -83.8692 eV, and that run has its Fermi level at 8.9381 eV. So the hole adds (-1924.472) − (-1559.610) + (-83.869) − (8.938) = -457.670 eV to the level's depth.

| Site | Depth (eV) | Hole taken from | What it adds (eV) | Sum (eV) |
| --- | --- | --- | --- | --- |
| Ag1 | 371.620 | Ag1 | -794.739 | -423.119 |
| Au1 | 92.790 | Au1 | -457.670 | -364.880 |

### AgCl, a competing phase

Within 0.02 Å its space group is Fm-3m, and its cell of 2 atoms has these vectors in Å, which fix x, y and z: a₁ = (0.0000, 2.7515, 2.7515); a₂ = (2.7515, 0.0000, 2.7515); a₃ = (2.7515, 2.7515, 0.0000). Each atom's number in VASP's tables for this cell (a supercell has its own), its site and its fractional coordinates are:

```
  1 Cl1   0.00000 0.00000 0.00000
  2 Ag1   0.50000 0.50000 0.50000
```

| Site | Atoms in the cell | Neighbours (within 1.2 times either atom's nearest, as they are or scaled by covalent radii, with no atom but hydrogen between; a cation among anions lists only those) |
| --- | --- | --- |
| Cl1 | 1 | 6 Ag at 2.75 Å |
| Ag1 | 1 | 6 Cl at 2.75 Å |

The ground state in r²SCAN, on a 7×7×7 mesh, where the highest filled level is at 3.0691 and the lowest empty one at 4.6329 eV. Its core levels, by atom, are:

```
       N       E                     dE             d eps       ncg     rms          rms(c)
DAV:   8    -0.265514790389E+02   -0.11020E-06   -0.65774E-08  1216   0.156E-03
   1 F= -.26551479E+02 E0= -.26551479E+02  d E =-.318234E-64

the core state eigenenergies are
   1-  1s  -2774.8580  2s   -252.8349  2p   -191.7295
   2-  1s -25426.8053  2s  -3760.1765  2p  -3377.8481  3s   -692.9275  3p   -566.0951
       3d   -366.0295
```

The ground state in LAK, on a 7×7×7 mesh, where the highest filled level is at 3.1656 and the lowest empty one at 5.1815 eV. Its core levels, by atom, are:

```
       N       E                     dE             d eps       ncg     rms          rms(c)
DAV:   9     0.282450008467E+02    0.37916E-06   -0.63014E-08  1248   0.172E-03
   1 F= 0.28245001E+02 E0= 0.28245001E+02  d E =-.713996E-32

the core state eigenenergies are
   1-  1s  -2779.3997  2s   -255.2565  2p   -193.9976
   2-  1s -25447.9594  2s  -3771.7064  2p  -3390.4315  3s   -697.4529  3p   -570.6344
       3d   -370.8249
```

A level's depth is the highest filled level less its own energy:

| Site | Shell | Depth in r²SCAN (eV) | Depth in LAK (eV) |
| --- | --- | --- | --- |
| Cl1 | 2p | 194.799 | 197.163 |
| Ag1 | 3d | 369.099 | 373.990 |

Its holes are made in a supercell of 26 atoms, in which a hole's images lie at least 8.7 Å away. The electron leaves the cell, whose charge a uniform background cancels.

The charge's images are screened by the electrons' permittivity, which r²SCAN gives, for independent particles and at zero frequency, as:

```
  frequency dependent      REAL DIELECTRIC FUNCTION (independent particle, no local field effects) density-density
     E(ev)        X           Y           Z          XY          YZ          ZX
  --------------------------------------------------------------------------------------------------------------
    0.000000    4.706765    4.706765    4.706765   -0.000000   -0.000000    0.000000
```

With it, Ewald's sum for a point charge in this supercell gives 0.541 eV, which the images have taken off the hole's energy and is added back.

A hole in Cl1's 2p shell, on a 3×3×3 mesh. The settings with the hole are below, and then the last cycles without it and with it.

```
ENCUT = 450
LREAL = Auto
NBANDS = 125
ISMEAR = 0
SIGMA = 0.03
METAGGA = R2SCAN
ICORELEVEL = 2
CLNT = 1
CLN = 2
CLL = 1
CLZ = 1
NELECT = 234.0

       N       E                     dE             d eps       ncg     rms          rms(c)
DAV:   6    -0.372301563201E+03    0.16603E-03   -0.66178E-04  1568   0.710E-02    0.387E-02
DAV:   7    -0.372301551777E+03    0.11424E-04   -0.75024E-05  1112   0.390E-02
   1 F= -.37230155E+03 E0= -.37230155E+03  d E =-.339904E-15
the core state eigenenergies are
   1-  1s  -2774.2255  2s   -252.2004  2p   -191.0952

       N       E                     dE             d eps       ncg     rms          rms(c)
DAV:  11    -0.462468718433E+03   -0.37527E-04   -0.17811E-04  1547   0.533E-02    0.530E-02
DAV:  12    -0.462468718141E+03    0.29212E-06   -0.11045E-04  1027   0.461E-02
   1 F= -.46246872E+03 E0= -.46246872E+03  d E =-.580168E-18
```

VASP's list of core levels for the supercell without the hole has it at -191.0952 eV. So the hole adds (-462.469) − (-372.302) + (-191.095) + 0.541 = -280.721 eV to the level's depth.

A hole in Ag1's 3d shell, on a 3×3×3 mesh. The settings with the hole are below, and then the last cycles without it and with it.

```
ENCUT = 450
LREAL = Auto
NBANDS = 129
ISMEAR = 0
SIGMA = 0.03
NELECT = 242.0
METAGGA = R2SCAN
ICORELEVEL = 2
CLNT = 2
CLN = 3
CLL = 2
CLZ = 1

       N       E                     dE             d eps       ncg     rms          rms(c)
DAV:   7    -0.370197164590E+03    0.15776E-04   -0.54587E-04  2262   0.181E-01    0.287E-02
DAV:   8    -0.370197161689E+03    0.29011E-05   -0.20372E-05   912   0.639E-02
   1 F= -.37019716E+03 E0= -.37019716E+03  d E =-.928796E-28
the core state eigenenergies are
  14-  1s -25426.0182  2s  -3759.4214  2p  -3377.0882  3s   -692.2295  3p   -565.3970
       3d   -365.3270

       N       E                     dE             d eps       ncg     rms          rms(c)
DAV:  11    -0.798722298342E+03    0.32342E-04   -0.11388E-04  1224   0.585E-02    0.842E-02
DAV:  12    -0.798722303786E+03   -0.54437E-05   -0.18267E-04  1584   0.670E-02
   1 F= -.79872230E+03 E0= -.79872230E+03  d E =-.531470E-54
```

VASP's list of core levels for the supercell without the hole has it at -365.3270 eV. So the hole adds (-798.722) − (-370.197) + (-365.327) + 0.541 = -793.311 eV to the level's depth.

| Site | Depth (eV) | Hole taken from | What it adds (eV) | Sum (eV) |
| --- | --- | --- | --- | --- |
| Cl1 | 194.799 | Cl1 | -280.721 | -85.922 |
| Ag1 | 369.099 | Ag1 | -793.311 | -424.212 |

### Shifts

The mean of Cl's sums in SnCl2, weighted by atoms, is -86.781 eV. So Cl1's line lies at -86.399 − (-86.781) = +0.38 eV from it. The column without the hole is the same difference of the depths alone, and the error bar is how much that changes in LAK.

| Element | Reference | Mean of its sums (eV) |
| --- | --- | --- |
| Cl | SnCl2 | -86.781 |
| K | K2SnCl6 | -138.412 |
| Ag | AgAu3 | -423.119 |
| Sn | SnCl2 | -247.479 |
| Au | AgAu3 | -364.880 |
| Tl | Tl2SnCl6 | -245.534 |

| Line | Phase | Site | Atoms | Reference | Shift (eV) | That shell's level, without the hole (eV) | Own hole |
| --- | --- | --- | --- | --- | --- | --- | --- |
| Cl 2p | S6 | Cl1 | 1 | SnCl2 | +0.38 ± 0.08 | +0.14 | no |
| Cl 2p | S6 | Cl2 | 1 | SnCl2 | +0.76 ± 0.10 | +0.41 | no |
| Cl 2p | S6 | Cl3 | 1 | SnCl2 | +0.43 ± 0.12 | +0.18 | yes |
| Cl 2p | S6 | Cl4 | 1 | SnCl2 | +0.59 ± 0.11 | +0.38 | no |
| Cl 2p | S6 | Cl5 | 1 | SnCl2 | +0.94 ± 0.11 | +0.51 | no |
| Cl 2p | S6 | Cl6 | 1 | SnCl2 | +0.86 ± 0.08 | +0.65 | no |
| Cl 2p | S6 | Cl7 | 1 | SnCl2 | +0.67 ± 0.12 | +0.24 | no |
| Cl 2p | S6 | Cl8 | 1 | SnCl2 | +0.71 ± 0.13 | +0.27 | yes |
| Cl 2p | S6 | Cl9 | 1 | SnCl2 | +0.81 ± 0.11 | +0.38 | no |
| Cl 2p | S6 | Cl10 | 1 | SnCl2 | +0.77 ± 0.13 | +0.43 | no |
| Cl 2p | S6 | Cl11 | 1 | SnCl2 | +0.74 ± 0.09 | +0.40 | no |
| Cl 2p | S6 | Cl12 | 1 | SnCl2 | +0.80 ± 0.12 | +0.45 | no |
| Cl 2p | S6 | Cl13 | 1 | SnCl2 | +0.51 ± 0.12 | +0.08 | yes |
| Cl 2p | S6 | Cl14 | 1 | SnCl2 | +0.73 ± 0.09 | +0.30 | no |
| Cl 2p | S6 | Cl15 | 1 | SnCl2 | +0.42 ± 0.11 | +0.17 | no |
| Cl 2p | S6 | Cl16 | 1 | SnCl2 | +0.52 ± 0.12 | +0.27 | no |
| Cl 2p | S6 | Cl17 | 1 | SnCl2 | +0.58 ± 0.07 | +0.53 | yes |
| Cl 2p | S6 | Cl18 | 1 | SnCl2 | +0.89 ± 0.10 | +0.54 | no |
| Cl 2p | S6 | Cl19 | 1 | SnCl2 | +0.63 ± 0.12 | +0.20 | no |
| Cl 2p | S6 | Cl20 | 1 | SnCl2 | +0.65 ± 0.10 | +0.44 | no |
| Cl 2p | S6 | Cl21 | 1 | SnCl2 | +0.60 ± 0.13 | +0.17 | no |
| Cl 2p | S6 | Cl22 | 1 | SnCl2 | +0.34 ± 0.09 | +0.09 | no |
| Cl 2p | S6 | Cl23 | 1 | SnCl2 | +0.55 ± 0.04 | +0.31 | yes |
| Cl 2p | S6 | Cl24 | 1 | SnCl2 | +0.47 ± 0.09 | +0.23 | no |
| Cl 2p | S6 | Cl25 | 1 | SnCl2 | +0.55 ± 0.06 | +0.38 | yes |
| Cl 2p | S6 | Cl26 | 1 | SnCl2 | +0.72 ± 0.12 | +0.37 | yes |
| Cl 2p | S6 | Cl27 | 1 | SnCl2 | +0.87 ± 0.08 | +0.66 | yes |
| Cl 2p | SnCl2 | Cl1 | 4 | SnCl2 | +0.05 ± <0.01 | +0.05 | no |
| Cl 2p | SnCl2 | Cl2 | 4 | SnCl2 | -0.05 ± <0.01 | -0.05 | yes |
| Cl 2p | Tl2SnCl6 | Cl1 | 2 | SnCl2 | -0.47 ± <0.01 | -0.83 | no |
| Cl 2p | Tl2SnCl6 | Cl2 | 2 | SnCl2 | -0.48 ± <0.01 | -0.84 | no |
| Cl 2p | Tl2SnCl6 | Cl3 | 2 | SnCl2 | -0.47 ± <0.01 | -0.84 | yes |
| Cl 2p | K2SnCl6 | Cl1 | 4 | SnCl2 | -0.37 ± 0.02 | -1.10 | yes |
| Cl 2p | K2SnCl6 | Cl2 | 4 | SnCl2 | -0.39 ± 0.02 | -1.11 | yes |
| Cl 2p | K2SnCl6 | Cl3 | 4 | SnCl2 | -0.37 ± 0.02 | -1.10 | no |
| Cl 2p | AgCl | Cl1 | 1 | SnCl2 | +0.86 ± 0.12 | +0.86 | yes |
| K 2p | S6 | K1 | 1 | K2SnCl6 | +1.22 ± 0.09 | +1.42 | yes |
| K 2p | S6 | K2 | 1 | K2SnCl6 | +1.12 ± 0.09 | +1.33 | yes |
| Ag 3d | S6 | Ag1 | 1 | AgAu3 | -1.16 ± 0.09 | -2.73 | yes |
| Ag 3d | S6 | Ag2 | 1 | AgAu3 | -1.22 ± 0.10 | -2.80 | yes |
| Ag 3d | AgCl | Ag1 | 1 | AgAu3 | -1.09 ± 0.19 | -2.52 | yes |
| Sn 3d | S6 | Sn1 | 1 | SnCl2 | +0.09 ± 0.01 | +0.41 | yes |
| Sn 3d | S6 | Sn2 | 1 | SnCl2 | +0.29 ± <0.01 | +0.59 | no |
| Sn 3d | S6 | Sn3 | 1 | SnCl2 | +0.17 ± 0.01 | +0.47 | yes |
| Sn 3d | S6 | Sn4 | 1 | SnCl2 | +0.28 ± 0.03 | +0.75 | yes |
| Sn 3d | S6 | Sn5 | 1 | SnCl2 | +0.08 ± 0.01 | +0.38 | no |
| Sn 3d | S6 | Sn6 | 1 | SnCl2 | +0.19 ± 0.01 | +0.49 | no |
| Sn 3d | S6 | Sn7 | 1 | SnCl2 | +0.14 ± 0.01 | +0.44 | no |
| Sn 3d | S6 | Sn8 | 1 | SnCl2 | +0.29 ± 0.03 | +0.20 | yes |
| Sn 3d | S6 | Sn9 | 1 | SnCl2 | +0.20 ± 0.01 | +0.50 | no |
| Sn 3d | Tl2SnCl6 | Sn1 | 1 | SnCl2 | -0.32 ± 0.04 | -0.15 | yes |
| Sn 3d | K2SnCl6 | Sn1 | 2 | SnCl2 | -0.27 ± 0.05 | -0.32 | yes |
| Au 4f | S6 | Au1 | 1 | AgAu3 | +0.00 ± 0.07 | -0.84 | yes |
| Au 4f | S6 | Au2 | 1 | AgAu3 | +0.05 ± 0.05 | -0.85 | yes |
| Au 4f | S6 | Au3 | 1 | AgAu3 | -0.40 ± 0.06 | -1.32 | yes |
| Tl 4f | S6 | Tl1 | 1 | Tl2SnCl6 | +0.71 ± 0.06 | +0.83 | yes |
| Tl 4f | S6 | Tl2 | 1 | Tl2SnCl6 | +1.00 ± 0.07 | +1.11 | yes |

The spacing of two elements' lines needs no valence top, and no correction for images while both holes stay compact, so its change from a competing phase is the surer mark. Its error bar is how much the same change, taken from the depths alone, differs in LAK.

| Lines | Phase | Competing phase | Difference of the mean sums (eV) | The same in the competing phase (eV) | Change (eV) |
| --- | --- | --- | --- | --- | --- |
| K 2p − Cl 2p | S6 | K2SnCl6 | -51.110 | -51.254 | +0.14 ± 0.01 |
| Ag 3d − Cl 2p | S6 | AgCl | -338.177 | -338.290 | +0.11 ± 0.12 |
| Sn 3d − Cl 2p | S6 | SnCl2 | -161.153 | -160.698 | -0.45 ± 0.10 |
| Sn 3d − Cl 2p | S6 | Tl2SnCl6 | -161.153 | -160.545 | -0.61 ± 0.07 |
| Sn 3d − Cl 2p | S6 | K2SnCl6 | -161.153 | -160.596 | -0.56 ± 0.03 |
| Tl 4f − Cl 2p | S6 | Tl2SnCl6 | -158.546 | -158.279 | -0.27 ± 0.04 |
| Sn 3d − K 2p | S6 | K2SnCl6 | -110.043 | -109.342 | -0.70 ± 0.03 |
| Au 4f − Ag 3d | S6 | AgAu3 | 59.312 | 58.239 | +1.07 ± 0.04 |
| Tl 4f − Sn 3d | S6 | Tl2SnCl6 | 2.607 | 2.266 | +0.34 ± 0.03 |

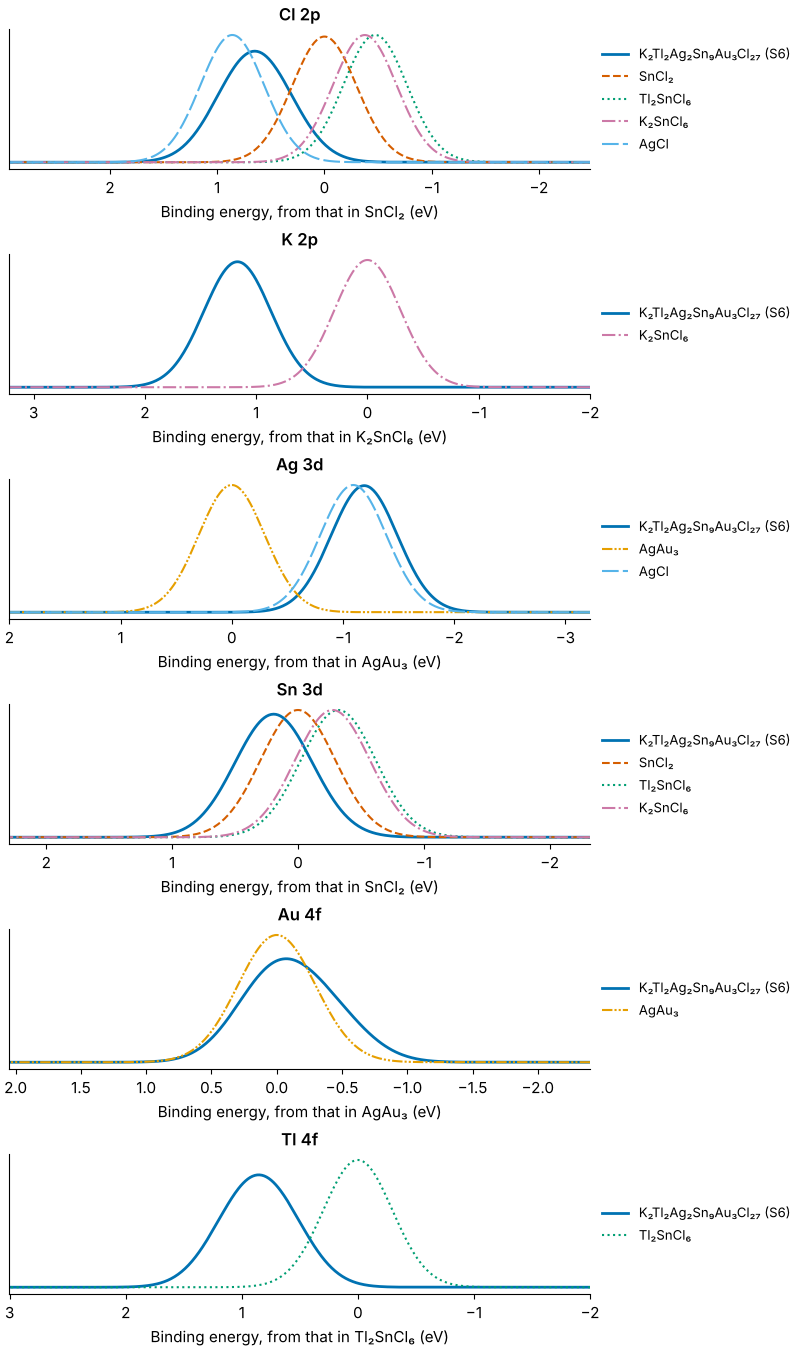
The core-level photoemission lines of K2Tl2Ag2Sn9Au3Cl27 (S6) and of its competing phases, with a core hole, in r²SCAN. Each crystal's energies are counted from its own valence top, or Fermi level if it has no gap, so unless both are metals, an offset between two crystals' lines includes the difference between those zeros. Each panel's zero is the mean line of the phase that its axis names. Lines are drawn 0.7 eV wide, without spin–orbit partners or satellites.

Each is the whole time from the start to the converged result. Like runs can differ several times over from one machine to another.

```
```

Further known sources of error: forms, sites, paths or phases that the search missed; a numerical error that none of the above covers.

## Valence photoemission of K2Tl2Ag2Sn9Au3Cl27, polymorph S6

An X-ray ejects a valence electron from close to a nucleus, where its orbital is much as in the free atom. So the spectrum is the density of filled states, with each element's s, p, d and f parts weighted by that atomic shell's cross-section: I(E) = Σ (σ/s) × D(E), with s the share that is explained below. The weights fall at different rates as the photons harden, so two photon energies tell the orbitals apart.

The states are from r²SCAN, at a cutoff of 500 eV, on the structure that r²SCAN+rVV10 relaxed, and are repeated in LAK, a meta-GGA of another design, for an error bar. Their energies are Kohn–Sham levels, which put localised bands at too small a binding energy. Spin–orbit splitting, satellites, lifetimes and the angle of emission are left out. Spectra are broadened to 0.6 eV at half height.

A cross-section is for a whole electron, while D(E) counts only the part of each state that lies inside the atoms' spheres. So each cross-section is divided by the share of the free atom's orbital that lies inside the same sphere. That is rough where the share is small, as for a cation's empty outer shells.

Nothing bound by more than 34 eV is shown.

Polymorph S6 has the space group P1 and 45 atoms in its cell. Taken as metals: AgAu3.

For reference, SnCl2, Tl2SnCl6, K2SnCl6, AgAu3 and AgCl are relaxed in the same way and put through the same calculation. They made up the lowest mixture of competing phases at 0 K in the learned potential of the structure search. DFT may favour another mixture, so a sample that split could hold other phases, with other spectra.

The cross-sections are calculated for free atoms in their ground configurations, in the Hartree–Fock–Slater model, without relativity. For each electron of a shell l they are σ = (4π²αω/3)[l R(l − 1)² + (l + 1) R(l + 1)²]/(2l + 1), with R the radial dipole integral to the continuum. Each orbital is given the cross-section of the element's outermost shell of that kind. Where the filled s or p shell beneath is in the valence too, states within 6 eV of that deep band's peak are given the deep shell's cross-section instead. A d or f part with no such shell in the valence is mostly the neighbours' tails, and gets no weight.

| Shell | Level in the free atom (eV) | Barns per electron at 1.5 keV | Barns per electron at 6 keV | Radius set for the sphere (Å) | Share inside it |
| --- | --- | --- | --- | --- | --- |
| Cl 3s | -24.7 | 1230 | 44.4 | 1.1 | 0.851 |
| Cl 3p | -12.3 | 378 | 3.89 | 1.1 | 0.719 |
| K 4s | -4.2 | 92.7 | 3.65 | 1.45 | 0.0918 |
| K 3s | -40.2 | 1890 | 75.2 | 1.45 | 0.992 |
| K 4p | -2.7 | 19.1 | 0.226 | 1.45 | 0.0236 |
| K 3p | -23.6 | 799 | 9.34 | 1.45 | 0.975 |
| Ag 5s | -6.4 | 271 | 18.3 | 1.45 | 0.375 |
| Ag 4d | -12.7 | 2100 | 24.3 | 1.45 | 0.969 |
| Sn 5s | -12.5 | 621 | 42.6 | 1.39 | 0.665 |
| Sn 5p | -6.0 | 393 | 17.3 | 1.39 | 0.398 |
| Sn 4d | -34.4 | 3640 | 48 | 1.39 | 0.995 |
| Au 6s | -6.5 | 273 | 21.2 | 1.36 | 0.304 |
| Au 6p | -3.3 | 84.4 | 5.98 | 1.36 | 0.0732 |
| Au 5d | -12.6 | 2590 | 94.9 | 1.36 | 0.938 |
| Tl 6s | -10.0 | 470 | 36.6 | 1.45 | 0.576 |
| Tl 5d | -24.0 | 3410 | 132 | 1.45 | 0.985 |
| Tl 6p | -4.6 | 237 | 17.1 | 1.45 | 0.273 |
| K 3d | -1.8 | 2.96 | 0.00784 | 1.45 | 0.185 |
| Ag 5p | -3.3 | 85 | 3.48 | 1.45 | 0.101 |

### K2Tl2Ag2Sn9Au3Cl27, polymorph S6

In r²SCAN, on a 3×3×3 mesh, the highest filled level is at 1.2268 eV. The settings and the last cycles are below, and then, as a sample of VASP's projections, those of the highest filled band at the first k-point. The atoms are 27 Cl, 2 K, 2 Ag, 9 Sn, 3 Au, 2 Tl, in that order.

```
ENCUT = 500
ISMEAR = 0
SIGMA = 0.03
METAGGA = R2SCAN
LORBIT = 1
RWIGS = 1.1 1.45 1.45 1.39 1.36 1.45

       N       E                     dE             d eps       ncg     rms          rms(c)
DAV:   8    -0.746772106103E+03   -0.51388E-04   -0.10381E-03 12320   0.238E-01    0.493E-02
DAV:   9    -0.746772081503E+03    0.24600E-04   -0.66806E-05  6120   0.111E-01
   1 F= -.74677208E+03 E0= -.74677208E+03  d E =-.214114E-64

band   229 # energy    1.11597219 # occ.  2.00000000
ion      s     py     pz     px    dxy    dyz    dz2    dxz  x2-y2  fy3x2   fxyz   fyz2    fz3   fxz2   fzx2    fx3    tot
    1  0.000  0.003  0.000  0.010  0.000  0.000  0.000  0.000  0.000  0.000  0.000  0.000  0.000  0.000  0.000  0.000  0.013
    2  0.000  0.001  0.002  0.004  0.000  0.000  0.000  0.000  0.000  0.000  0.000  0.000  0.000  0.000  0.000  0.000  0.006
    3  0.000  0.002  0.000  0.000  0.000  0.000  0.000  0.000  0.000  0.000  0.000  0.000  0.000  0.000  0.000  0.000  0.002
    4  0.000  0.002  0.000  0.019  0.000  0.000  0.000  0.000  0.000  0.000  0.000  0.000  0.000  0.000  0.000  0.000  0.022
    5  0.000  0.006  0.003  0.003  0.000  0.000  0.000  0.000  0.000  0.000  0.000  0.000  0.000  0.000  0.000  0.000  0.013
    6  0.000  0.003  0.013  0.008  0.000  0.000  0.000  0.000  0.000  0.000  0.000  0.000  0.000  0.000  0.000  0.000  0.024
    7  0.000  0.000  0.000  0.000  0.000  0.000  0.000  0.000  0.000  0.000  0.000  0.000  0.000  0.000  0.000  0.000  0.000
    8  0.000  0.004  0.000  0.003  0.000  0.000  0.000  0.000  0.000  0.000  0.000  0.000  0.000  0.000  0.000  0.000  0.008
    9  0.000  0.001  0.000  0.011  0.000  0.000  0.000  0.000  0.000  0.000  0.000  0.000  0.000  0.000  0.000  0.000  0.012
   10  0.000  0.000  0.001  0.000  0.000  0.000  0.000  0.000  0.000  0.000  0.000  0.000  0.000  0.000  0.000  0.000  0.001
   11  0.000  0.000  0.000  0.001  0.000  0.000  0.000  0.000  0.000  0.000  0.000  0.000  0.000  0.000  0.000  0.000  0.002
   12  0.000  0.001  0.000  0.004  0.000  0.000  0.000  0.000  0.000  0.000  0.000  0.000  0.000  0.000  0.000  0.000  0.006
   13  0.000  0.001  0.002  0.003  0.000  0.000  0.000  0.000  0.000  0.000  0.000  0.000  0.000  0.000  0.000  0.000  0.006
   14  0.000  0.000  0.020  0.000  0.000  0.000  0.000  0.000  0.000  0.000  0.000  0.000  0.000  0.000  0.000  0.000  0.020
   15  0.000  0.001  0.002  0.005  0.000  0.000  0.000  0.000  0.000  0.000  0.000  0.000  0.000  0.000  0.000  0.000  0.008
   16  0.000  0.010  0.000  0.013  0.000  0.000  0.000  0.000  0.000  0.000  0.000  0.000  0.000  0.000  0.000  0.000  0.023
   17  0.000  0.009  0.001  0.004  0.000  0.000  0.000  0.000  0.000  0.000  0.000  0.000  0.000  0.000  0.000  0.000  0.013
   18  0.000  0.000  0.021  0.001  0.000  0.000  0.000  0.000  0.000  0.000  0.000  0.000  0.000  0.000  0.000  0.000  0.023
   19  0.000  0.005  0.012  0.001  0.000  0.000  0.000  0.000  0.000  0.000  0.000  0.000  0.000  0.000  0.000  0.000  0.018
   20  0.000  0.000  0.000  0.000  0.000  0.000  0.000  0.000  0.000  0.000  0.000  0.000  0.000  0.000  0.000  0.000  0.001
   21  0.000  0.001  0.001  0.001  0.000  0.000  0.000  0.000  0.000  0.000  0.000  0.000  0.000  0.000  0.000  0.000  0.002
   22  0.000  0.000  0.000  0.000  0.000  0.000  0.000  0.000  0.000  0.000  0.000  0.000  0.000  0.000  0.000  0.000  0.000
   23  0.000  0.000  0.001  0.000  0.000  0.000  0.000  0.000  0.000  0.000  0.000  0.000  0.000  0.000  0.000  0.000  0.001
   24  0.000  0.012  0.005  0.001  0.000  0.000  0.000  0.000  0.000  0.000  0.000  0.000  0.000  0.000  0.000  0.000  0.018
   25  0.000  0.003  0.018  0.003  0.000  0.000  0.000  0.000  0.000  0.000  0.000  0.000  0.000  0.000  0.000  0.000  0.023
   26  0.000  0.006  0.000  0.000  0.000  0.000  0.000  0.000  0.000  0.000  0.000  0.000  0.000  0.000  0.000  0.000  0.006
   27  0.000  0.002  0.000  0.024  0.000  0.000  0.000  0.000  0.000  0.000  0.000  0.000  0.000  0.000  0.000  0.000  0.026
   28  0.000  0.000  0.000  0.000  0.000  0.000  0.000  0.000  0.000  0.000  0.000  0.000  0.000  0.000  0.000  0.000  0.000
   29  0.000  0.000  0.000  0.000  0.000  0.000  0.000  0.000  0.000  0.000  0.000  0.000  0.000  0.000  0.000  0.000  0.000
   30  0.001  0.000  0.000  0.001  0.005  0.006  0.059  0.013  0.022  0.000  0.000  0.000  0.000  0.000  0.000  0.000  0.109
   31  0.000  0.000  0.000  0.000  0.001  0.001  0.000  0.003  0.002  0.000  0.000  0.000  0.000  0.000  0.000  0.000  0.009
   32  0.008  0.003  0.000  0.000  0.000  0.000  0.000  0.000  0.000  0.000  0.000  0.000  0.000  0.000  0.000  0.000  0.013
   33  0.000  0.001  0.001  0.000  0.000  0.000  0.000  0.000  0.000  0.000  0.000  0.000  0.000  0.000  0.000  0.000  0.002
   34  0.014  0.007  0.001  0.002  0.000  0.000  0.000  0.000  0.000  0.000  0.000  0.000  0.000  0.000  0.000  0.000  0.024
   35  0.004  0.001  0.000  0.001  0.000  0.000  0.000  0.000  0.000  0.000  0.000  0.000  0.000  0.000  0.000  0.000  0.007
   36  0.021  0.005  0.007  0.000  0.000  0.000  0.000  0.000  0.000  0.000  0.000  0.000  0.000  0.000  0.000  0.000  0.035
   37  0.053  0.000  0.003  0.012  0.000  0.000  0.000  0.000  0.000  0.000  0.000  0.000  0.000  0.000  0.000  0.000  0.070
   38  0.000  0.000  0.001  0.000  0.000  0.000  0.000  0.001  0.000  0.000  0.000  0.000  0.000  0.000  0.000  0.000  0.002
   39  0.001  0.000  0.001  0.000  0.000  0.000  0.000  0.000  0.000  0.000  0.000  0.000  0.000  0.000  0.000  0.000  0.002
   40  0.013  0.002  0.000  0.004  0.000  0.000  0.000  0.000  0.000  0.000  0.000  0.000  0.000  0.000  0.000  0.000  0.021
   41  0.000  0.002  0.014  0.000  0.001  0.014  0.003  0.041  0.002  0.000  0.000  0.000  0.000  0.000  0.000  0.000  0.078
   42  0.000  0.003  0.003  0.002  0.007  0.000  0.001  0.000  0.001  0.000  0.000  0.000  0.000  0.000  0.000  0.000  0.018
   43  0.000  0.005  0.000  0.003  0.009  0.000  0.001  0.002  0.006  0.000  0.000  0.000  0.000  0.000  0.000  0.000  0.027
   44  0.001  0.000  0.000  0.000  0.000  0.000  0.000  0.000  0.000  0.000  0.000  0.000  0.000  0.000  0.000  0.000  0.002
   45  0.001  0.000  0.000  0.000  0.000  0.000  0.000  0.000  0.000  0.000  0.000  0.000  0.000  0.000  0.000  0.000  0.001
tot    0.122  0.103  0.132  0.145  0.025  0.023  0.066  0.061  0.034  0.001  0.001  0.001  0.000  0.001  0.000  0.000  0.715
```

In LAK, on a 3×3×3 mesh, the highest filled level is at 1.3183 eV. The settings and the last cycles are below, and then, as a sample of VASP's projections, those of the highest filled band at the first k-point. The atoms are 27 Cl, 2 K, 2 Ag, 9 Sn, 3 Au, 2 Tl, in that order.

```
ENCUT = 500
ISMEAR = 0
SIGMA = 0.03
METAGGA = LAK
LORBIT = 1
RWIGS = 1.1 1.45 1.45 1.39 1.36 1.45

       N       E                     dE             d eps       ncg     rms          rms(c)
DAV:  11     0.554412205315E+03    0.24042E-03   -0.17931E-04  6792   0.179E-01    0.254E-02
DAV:  12     0.554412233000E+03    0.27685E-04   -0.17115E-04  6520   0.111E-01
   1 F= 0.55441223E+03 E0= 0.55441223E+03  d E =-.342773E-27

band   229 # energy    1.20480049 # occ.  2.00000000
ion      s     py     pz     px    dxy    dyz    dz2    dxz  x2-y2  fy3x2   fxyz   fyz2    fz3   fxz2   fzx2    fx3    tot
    1  0.000  0.002  0.000  0.004  0.000  0.000  0.000  0.000  0.000  0.000  0.000  0.000  0.000  0.000  0.000  0.000  0.006
    2  0.000  0.000  0.002  0.003  0.000  0.000  0.000  0.000  0.000  0.000  0.000  0.000  0.000  0.000  0.000  0.000  0.005
    3  0.000  0.000  0.000  0.000  0.000  0.000  0.000  0.000  0.000  0.000  0.000  0.000  0.000  0.000  0.000  0.000  0.000
    4  0.000  0.002  0.000  0.018  0.000  0.000  0.000  0.000  0.000  0.000  0.000  0.000  0.000  0.000  0.000  0.000  0.021
    5  0.001  0.004  0.001  0.005  0.000  0.000  0.000  0.000  0.000  0.000  0.000  0.000  0.000  0.000  0.000  0.000  0.011
    6  0.000  0.005  0.007  0.002  0.000  0.000  0.000  0.000  0.000  0.000  0.000  0.000  0.000  0.000  0.000  0.000  0.014
    7  0.000  0.000  0.001  0.001  0.000  0.000  0.000  0.000  0.000  0.000  0.000  0.000  0.000  0.000  0.000  0.000  0.001
    8  0.000  0.005  0.001  0.005  0.000  0.000  0.000  0.000  0.000  0.000  0.000  0.000  0.000  0.000  0.000  0.000  0.012
    9  0.000  0.001  0.001  0.012  0.000  0.000  0.000  0.000  0.000  0.000  0.000  0.000  0.000  0.000  0.000  0.000  0.014
   10  0.000  0.001  0.002  0.001  0.000  0.000  0.000  0.000  0.000  0.000  0.000  0.000  0.000  0.000  0.000  0.000  0.003
   11  0.000  0.000  0.000  0.002  0.000  0.000  0.000  0.000  0.000  0.000  0.000  0.000  0.000  0.000  0.000  0.000  0.002
   12  0.000  0.002  0.000  0.008  0.000  0.000  0.000  0.000  0.000  0.000  0.000  0.000  0.000  0.000  0.000  0.000  0.010
   13  0.000  0.000  0.002  0.002  0.000  0.000  0.000  0.000  0.000  0.000  0.000  0.000  0.000  0.000  0.000  0.000  0.004
   14  0.000  0.000  0.027  0.000  0.000  0.000  0.000  0.000  0.000  0.000  0.000  0.000  0.000  0.000  0.000  0.000  0.028
   15  0.000  0.002  0.002  0.009  0.000  0.000  0.000  0.000  0.000  0.000  0.000  0.000  0.000  0.000  0.000  0.000  0.014
   16  0.000  0.008  0.000  0.011  0.000  0.000  0.000  0.000  0.000  0.000  0.000  0.000  0.000  0.000  0.000  0.000  0.019
   17  0.000  0.016  0.004  0.003  0.000  0.000  0.000  0.000  0.000  0.000  0.000  0.000  0.000  0.000  0.000  0.000  0.024
   18  0.000  0.001  0.018  0.001  0.000  0.000  0.000  0.000  0.000  0.000  0.000  0.000  0.000  0.000  0.000  0.000  0.021
   19  0.000  0.008  0.011  0.001  0.000  0.000  0.000  0.000  0.000  0.000  0.000  0.000  0.000  0.000  0.000  0.000  0.019
   20  0.000  0.001  0.000  0.000  0.000  0.000  0.000  0.000  0.000  0.000  0.000  0.000  0.000  0.000  0.000  0.000  0.001
   21  0.000  0.001  0.000  0.001  0.000  0.000  0.000  0.000  0.000  0.000  0.000  0.000  0.000  0.000  0.000  0.000  0.002
   22  0.000  0.000  0.000  0.000  0.000  0.000  0.000  0.000  0.000  0.000  0.000  0.000  0.000  0.000  0.000  0.000  0.000
   23  0.000  0.000  0.000  0.000  0.000  0.000  0.000  0.000  0.000  0.000  0.000  0.000  0.000  0.000  0.000  0.000  0.001
   24  0.000  0.005  0.002  0.001  0.000  0.000  0.000  0.000  0.000  0.000  0.000  0.000  0.000  0.000  0.000  0.000  0.007
   25  0.000  0.000  0.008  0.000  0.000  0.000  0.000  0.000  0.000  0.000  0.000  0.000  0.000  0.000  0.000  0.000  0.009
   26  0.000  0.007  0.000  0.000  0.000  0.000  0.000  0.000  0.000  0.000  0.000  0.000  0.000  0.000  0.000  0.000  0.007
   27  0.000  0.001  0.000  0.016  0.000  0.000  0.000  0.000  0.000  0.000  0.000  0.000  0.000  0.000  0.000  0.000  0.018
   28  0.000  0.000  0.000  0.000  0.000  0.000  0.000  0.000  0.000  0.000  0.000  0.000  0.000  0.000  0.000  0.000  0.000
   29  0.000  0.000  0.000  0.000  0.000  0.000  0.000  0.000  0.000  0.000  0.000  0.000  0.000  0.000  0.000  0.000  0.000
   30  0.001  0.000  0.000  0.001  0.004  0.002  0.027  0.005  0.011  0.000  0.000  0.000  0.000  0.000  0.000  0.000  0.051
   31  0.000  0.000  0.000  0.000  0.001  0.003  0.000  0.002  0.000  0.000  0.000  0.000  0.000  0.000  0.000  0.000  0.007
   32  0.001  0.001  0.000  0.000  0.000  0.000  0.000  0.000  0.000  0.000  0.000  0.000  0.000  0.000  0.000  0.000  0.003
   33  0.003  0.000  0.001  0.000  0.000  0.000  0.000  0.000  0.000  0.000  0.000  0.000  0.000  0.000  0.000  0.000  0.005
   34  0.023  0.010  0.001  0.003  0.000  0.000  0.000  0.000  0.000  0.000  0.000  0.000  0.000  0.000  0.000  0.000  0.037
   35  0.008  0.002  0.000  0.001  0.000  0.000  0.000  0.000  0.000  0.000  0.000  0.000  0.000  0.000  0.000  0.000  0.012
   36  0.036  0.007  0.012  0.000  0.000  0.000  0.000  0.000  0.000  0.000  0.000  0.001  0.000  0.000  0.000  0.000  0.056
   37  0.053  0.000  0.002  0.012  0.000  0.000  0.000  0.000  0.000  0.000  0.000  0.000  0.000  0.000  0.000  0.000  0.068
   38  0.000  0.000  0.001  0.000  0.000  0.000  0.000  0.001  0.000  0.000  0.000  0.000  0.000  0.000  0.000  0.000  0.002
   39  0.000  0.000  0.000  0.000  0.000  0.000  0.000  0.000  0.000  0.000  0.000  0.000  0.000  0.000  0.000  0.000  0.000
   40  0.014  0.002  0.000  0.004  0.000  0.000  0.000  0.000  0.000  0.000  0.000  0.000  0.000  0.000  0.000  0.000  0.022
   41  0.000  0.000  0.016  0.000  0.000  0.017  0.001  0.052  0.000  0.000  0.000  0.000  0.000  0.000  0.000  0.000  0.088
   42  0.000  0.005  0.004  0.001  0.007  0.000  0.001  0.000  0.004  0.000  0.000  0.000  0.000  0.000  0.000  0.000  0.023
   43  0.000  0.008  0.000  0.004  0.017  0.001  0.001  0.003  0.010  0.000  0.000  0.000  0.000  0.000  0.000  0.000  0.044
   44  0.001  0.000  0.000  0.000  0.000  0.000  0.000  0.000  0.000  0.000  0.000  0.000  0.000  0.000  0.000  0.000  0.002
   45  0.001  0.000  0.000  0.000  0.000  0.000  0.000  0.000  0.000  0.000  0.000  0.000  0.000  0.000  0.000  0.000  0.001
tot    0.147  0.107  0.130  0.131  0.030  0.024  0.031  0.064  0.027  0.001  0.001  0.001  0.000  0.001  0.000  0.001  0.696
```

The filled states of r²SCAN, per eV and atom, summed from VASP's projections with a Gaussian of standard deviation 0.15 eV, and the two spectra in barns per eV and atom, are below. Rows with next to no filled states are left out.

| Binding energy (eV) | Cl s | Cl p | K s | K p | Ag s | Ag d | Sn s | Sn p | Sn d | Au s | Au p | Au d | Tl s | Tl d | At 1.5 keV | At 6 keV |
| --- | --- | --- | --- | --- | --- | --- | --- | --- | --- | --- | --- | --- | --- | --- | --- | --- |
| -0.4 | 0.000 | 0.000 | 0.000 | 0.000 | 0.000 | 0.000 | 0.000 | 0.000 | 0.000 | 0.000 | 0.000 | 0.000 | 0.000 | 0.000 | 16.7 | 0.585 |
| -0.2 | 0.000 | 0.009 | 0.000 | 0.000 | 0.000 | 0.001 | 0.004 | 0.002 | 0.000 | 0.000 | 0.001 | 0.004 | 0.000 | 0.000 | 62.5 | 2.11 |
| 0.0 | 0.000 | 0.048 | 0.000 | 0.000 | 0.000 | 0.010 | 0.021 | 0.009 | 0.001 | 0.000 | 0.005 | 0.019 | 0.001 | 0.000 | 153 | 4.93 |
| 0.2 | 0.001 | 0.098 | 0.000 | 0.000 | 0.000 | 0.030 | 0.037 | 0.017 | 0.001 | 0.001 | 0.010 | 0.031 | 0.002 | 0.000 | 274 | 8.21 |
| 0.4 | 0.002 | 0.145 | 0.000 | 0.000 | 0.000 | 0.061 | 0.047 | 0.023 | 0.002 | 0.002 | 0.013 | 0.037 | 0.004 | 0.000 | 397 | 10.7 |
| 0.6 | 0.002 | 0.176 | 0.000 | 0.000 | 0.001 | 0.115 | 0.040 | 0.021 | 0.002 | 0.004 | 0.010 | 0.034 | 0.006 | 0.000 | 501 | 11.8 |
| 0.8 | 0.002 | 0.193 | 0.000 | 0.000 | 0.001 | 0.161 | 0.025 | 0.014 | 0.001 | 0.005 | 0.005 | 0.029 | 0.013 | 0.000 | 566 | 11.6 |
| 1.0 | 0.001 | 0.194 | 0.000 | 0.000 | 0.000 | 0.184 | 0.014 | 0.008 | 0.001 | 0.004 | 0.002 | 0.018 | 0.021 | 0.000 | 591 | 10.9 |
| 1.2 | 0.001 | 0.214 | 0.000 | 0.000 | 0.001 | 0.165 | 0.006 | 0.004 | 0.001 | 0.003 | 0.001 | 0.013 | 0.024 | 0.000 | 629 | 10.8 |
| 1.4 | 0.001 | 0.396 | 0.000 | 0.000 | 0.001 | 0.179 | 0.004 | 0.005 | 0.002 | 0.007 | 0.001 | 0.027 | 0.017 | 0.000 | 736 | 12.2 |
| 1.6 | 0.001 | 0.692 | 0.000 | 0.000 | 0.001 | 0.183 | 0.005 | 0.006 | 0.004 | 0.007 | 0.001 | 0.043 | 0.009 | 0.001 | 872 | 14.3 |
| 1.8 | 0.002 | 0.861 | 0.000 | 0.001 | 0.001 | 0.167 | 0.005 | 0.007 | 0.005 | 0.005 | 0.001 | 0.054 | 0.006 | 0.001 | 949 | 15.8 |
| 2.0 | 0.002 | 0.889 | 0.000 | 0.001 | 0.001 | 0.114 | 0.005 | 0.008 | 0.007 | 0.004 | 0.001 | 0.067 | 0.005 | 0.001 | 949 | 16.9 |
| 2.2 | 0.002 | 0.770 | 0.000 | 0.001 | 0.001 | 0.082 | 0.004 | 0.009 | 0.007 | 0.004 | 0.001 | 0.087 | 0.004 | 0.001 | 938 | 18.7 |
| 2.4 | 0.003 | 0.655 | 0.000 | 0.001 | 0.001 | 0.075 | 0.004 | 0.011 | 0.008 | 0.004 | 0.001 | 0.139 | 0.003 | 0.001 | 972 | 21.9 |
| 2.6 | 0.003 | 0.590 | 0.000 | 0.001 | 0.002 | 0.074 | 0.004 | 0.014 | 0.009 | 0.005 | 0.002 | 0.190 | 0.003 | 0.001 | 1030 | 25 |
| 2.8 | 0.003 | 0.542 | 0.000 | 0.001 | 0.002 | 0.078 | 0.003 | 0.018 | 0.010 | 0.004 | 0.002 | 0.190 | 0.003 | 0.001 | 1060 | 27.2 |
| 3.0 | 0.003 | 0.471 | 0.000 | 0.001 | 0.002 | 0.078 | 0.003 | 0.021 | 0.010 | 0.004 | 0.002 | 0.211 | 0.003 | 0.000 | 1080 | 28.8 |
| 3.2 | 0.004 | 0.398 | 0.000 | 0.000 | 0.002 | 0.071 | 0.002 | 0.026 | 0.009 | 0.003 | 0.001 | 0.251 | 0.003 | 0.000 | 1070 | 29.6 |
| 3.4 | 0.005 | 0.403 | 0.000 | 0.000 | 0.003 | 0.063 | 0.002 | 0.043 | 0.008 | 0.003 | 0.002 | 0.209 | 0.004 | 0.000 | 1030 | 28.5 |
| 3.6 | 0.006 | 0.444 | 0.000 | 0.000 | 0.004 | 0.055 | 0.003 | 0.062 | 0.007 | 0.003 | 0.002 | 0.169 | 0.006 | 0.000 | 967 | 27 |
| 3.8 | 0.006 | 0.436 | 0.000 | 0.001 | 0.004 | 0.045 | 0.003 | 0.071 | 0.006 | 0.003 | 0.002 | 0.178 | 0.007 | 0.000 | 925 | 26.5 |
| 4.0 | 0.005 | 0.358 | 0.000 | 0.000 | 0.004 | 0.031 | 0.003 | 0.069 | 0.005 | 0.003 | 0.002 | 0.198 | 0.006 | 0.000 | 859 | 25.7 |
| 4.2 | 0.003 | 0.253 | 0.000 | 0.000 | 0.004 | 0.018 | 0.003 | 0.056 | 0.003 | 0.006 | 0.001 | 0.170 | 0.005 | 0.000 | 741 | 23.3 |
| 4.4 | 0.003 | 0.186 | 0.000 | 0.000 | 0.003 | 0.010 | 0.002 | 0.048 | 0.002 | 0.012 | 0.001 | 0.147 | 0.010 | 0.000 | 597 | 19.8 |
| 4.6 | 0.003 | 0.120 | 0.000 | 0.000 | 0.001 | 0.004 | 0.002 | 0.031 | 0.001 | 0.008 | 0.001 | 0.111 | 0.029 | 0.000 | 437 | 15.4 |
| 4.8 | 0.002 | 0.067 | 0.000 | 0.000 | 0.000 | 0.002 | 0.002 | 0.013 | 0.001 | 0.004 | 0.001 | 0.045 | 0.050 | 0.000 | 287 | 10.8 |
| 5.0 | 0.002 | 0.042 | 0.000 | 0.000 | 0.000 | 0.001 | 0.002 | 0.011 | 0.001 | 0.008 | 0.001 | 0.035 | 0.029 | 0.000 | 182 | 7.26 |
| 5.2 | 0.001 | 0.022 | 0.000 | 0.000 | 0.000 | 0.000 | 0.002 | 0.008 | 0.000 | 0.009 | 0.001 | 0.030 | 0.006 | 0.000 | 111 | 4.42 |
| 5.4 | 0.000 | 0.004 | 0.000 | 0.000 | 0.000 | 0.000 | 0.000 | 0.002 | 0.000 | 0.002 | 0.000 | 0.006 | 0.001 | 0.000 | 50.6 | 2 |
| 5.6 | 0.000 | 0.000 | 0.000 | 0.000 | 0.000 | 0.000 | 0.000 | 0.000 | 0.000 | 0.000 | 0.000 | 0.000 | 0.000 | 0.000 | 15 | 0.594 |
| 6.0 | 0.000 | 0.002 | 0.000 | 0.000 | 0.000 | 0.000 | 0.004 | 0.000 | 0.000 | 0.000 | 0.000 | 0.000 | 0.000 | 0.000 | 17.5 | 0.885 |
| 6.2 | 0.003 | 0.016 | 0.000 | 0.000 | 0.000 | 0.000 | 0.029 | 0.000 | 0.000 | 0.000 | 0.000 | 0.001 | 0.000 | 0.000 | 41.4 | 2.09 |
| 6.4 | 0.005 | 0.023 | 0.000 | 0.000 | 0.000 | 0.001 | 0.040 | 0.001 | 0.000 | 0.000 | 0.000 | 0.001 | 0.000 | 0.000 | 78.9 | 3.96 |
| 6.6 | 0.007 | 0.029 | 0.000 | 0.000 | 0.000 | 0.000 | 0.055 | 0.000 | 0.000 | 0.000 | 0.001 | 0.006 | 0.000 | 0.000 | 151 | 7.54 |
| 6.8 | 0.024 | 0.091 | 0.000 | 0.000 | 0.000 | 0.001 | 0.176 | 0.001 | 0.000 | 0.001 | 0.003 | 0.021 | 0.001 | 0.000 | 238 | 11.9 |
| 7.0 | 0.025 | 0.091 | 0.000 | 0.000 | 0.000 | 0.001 | 0.182 | 0.000 | 0.000 | 0.003 | 0.003 | 0.023 | 0.001 | 0.000 | 256 | 12.8 |
| 7.2 | 0.013 | 0.042 | 0.000 | 0.000 | 0.000 | 0.000 | 0.093 | 0.000 | 0.000 | 0.005 | 0.001 | 0.011 | 0.000 | 0.000 | 192 | 9.79 |
| 7.4 | 0.007 | 0.023 | 0.000 | 0.000 | 0.000 | 0.000 | 0.057 | 0.001 | 0.000 | 0.008 | 0.001 | 0.004 | 0.000 | 0.000 | 123 | 6.48 |
| 7.6 | 0.006 | 0.016 | 0.000 | 0.000 | 0.000 | 0.000 | 0.046 | 0.001 | 0.000 | 0.010 | 0.001 | 0.005 | 0.000 | 0.000 | 84.3 | 4.55 |
| 7.8 | 0.005 | 0.011 | 0.000 | 0.000 | 0.000 | 0.000 | 0.033 | 0.001 | 0.000 | 0.008 | 0.000 | 0.004 | 0.000 | 0.000 | 54.8 | 2.97 |
| 8.0 | 0.001 | 0.002 | 0.000 | 0.000 | 0.000 | 0.000 | 0.005 | 0.000 | 0.000 | 0.001 | 0.000 | 0.001 | 0.000 | 0.000 | 25.2 | 1.37 |
| 9.4 | 0.000 | 0.000 | 0.000 | 0.000 | 0.000 | 0.000 | 0.000 | 0.000 | 0.000 | 0.000 | 0.000 | 0.000 | 0.000 | 0.003 | 207 | 8.02 |
| 9.6 | 0.000 | 0.000 | 0.000 | 0.000 | 0.000 | 0.000 | 0.000 | 0.000 | 0.000 | 0.000 | 0.000 | 0.000 | 0.000 | 0.098 | 732 | 28.4 |
| 9.8 | 0.001 | 0.001 | 0.000 | 0.000 | 0.000 | 0.000 | 0.000 | 0.000 | 0.000 | 0.000 | 0.000 | 0.000 | 0.000 | 0.520 | 1530 | 59.3 |
| 10.0 | 0.001 | 0.001 | 0.000 | 0.000 | 0.000 | 0.000 | 0.000 | 0.000 | 0.000 | 0.000 | 0.000 | 0.000 | 0.000 | 0.752 | 1990 | 77 |
| 10.2 | 0.001 | 0.001 | 0.000 | 0.000 | 0.000 | 0.000 | 0.000 | 0.000 | 0.000 | 0.000 | 0.000 | 0.000 | 0.000 | 0.590 | 1650 | 63.8 |
| 10.4 | 0.000 | 0.000 | 0.000 | 0.000 | 0.000 | 0.000 | 0.000 | 0.000 | 0.000 | 0.000 | 0.000 | 0.000 | 0.000 | 0.143 | 853 | 33.1 |
| 10.6 | 0.000 | 0.000 | 0.000 | 0.000 | 0.000 | 0.000 | 0.000 | 0.000 | 0.000 | 0.000 | 0.000 | 0.000 | 0.000 | 0.007 | 264 | 10.2 |
| 12.0 | 0.000 | 0.000 | 0.000 | 0.001 | 0.000 | 0.000 | 0.000 | 0.000 | 0.000 | 0.000 | 0.000 | 0.000 | 0.000 | 0.000 | 32.3 | 0.394 |
| 12.2 | 0.001 | 0.000 | 0.000 | 0.051 | 0.000 | 0.000 | 0.000 | 0.000 | 0.000 | 0.000 | 0.000 | 0.000 | 0.000 | 0.000 | 124 | 1.51 |
| 12.4 | 0.004 | 0.000 | 0.000 | 0.383 | 0.000 | 0.000 | 0.000 | 0.000 | 0.000 | 0.000 | 0.000 | 0.000 | 0.000 | 0.000 | 262 | 3.19 |
| 12.6 | 0.006 | 0.001 | 0.000 | 0.587 | 0.000 | 0.000 | 0.000 | 0.000 | 0.000 | 0.000 | 0.000 | 0.000 | 0.000 | 0.000 | 308 | 3.75 |
| 12.8 | 0.002 | 0.000 | 0.000 | 0.189 | 0.000 | 0.000 | 0.000 | 0.000 | 0.000 | 0.000 | 0.000 | 0.000 | 0.000 | 0.000 | 201 | 2.44 |
| 13.0 | 0.000 | 0.000 | 0.000 | 0.013 | 0.000 | 0.000 | 0.000 | 0.000 | 0.000 | 0.000 | 0.000 | 0.000 | 0.000 | 0.000 | 72.8 | 0.882 |
| 14.2 | 0.012 | 0.000 | 0.000 | 0.000 | 0.000 | 0.000 | 0.000 | 0.000 | 0.000 | 0.000 | 0.000 | 0.000 | 0.000 | 0.000 | 159 | 5.57 |
| 14.4 | 0.193 | 0.000 | 0.000 | 0.001 | 0.000 | 0.000 | 0.000 | 0.002 | 0.004 | 0.000 | 0.000 | 0.000 | 0.000 | 0.000 | 516 | 18.1 |
| 14.6 | 0.781 | 0.001 | 0.000 | 0.002 | 0.000 | 0.001 | 0.001 | 0.008 | 0.014 | 0.000 | 0.000 | 0.000 | 0.000 | 0.000 | 1020 | 35.8 |
| 14.8 | 1.109 | 0.001 | 0.000 | 0.004 | 0.001 | 0.001 | 0.002 | 0.012 | 0.019 | 0.000 | 0.000 | 0.000 | 0.000 | 0.001 | 1300 | 45.7 |
| 15.0 | 0.770 | 0.001 | 0.000 | 0.002 | 0.000 | 0.001 | 0.005 | 0.008 | 0.012 | 0.000 | 0.000 | 0.000 | 0.000 | 0.000 | 1180 | 41.9 |
| 15.2 | 0.526 | 0.002 | 0.000 | 0.001 | 0.000 | 0.001 | 0.015 | 0.005 | 0.003 | 0.000 | 0.000 | 0.000 | 0.000 | 0.000 | 930 | 33.4 |
| 15.4 | 0.551 | 0.003 | 0.000 | 0.001 | 0.000 | 0.000 | 0.024 | 0.005 | 0.001 | 0.000 | 0.000 | 0.000 | 0.000 | 0.000 | 716 | 26.1 |
| 15.6 | 0.318 | 0.002 | 0.000 | 0.001 | 0.000 | 0.000 | 0.015 | 0.003 | 0.000 | 0.000 | 0.000 | 0.000 | 0.000 | 0.000 | 464 | 17.1 |
| 15.8 | 0.062 | 0.000 | 0.000 | 0.000 | 0.000 | 0.000 | 0.003 | 0.001 | 0.000 | 0.000 | 0.000 | 0.000 | 0.000 | 0.000 | 207 | 7.63 |
| 16.0 | 0.003 | 0.000 | 0.000 | 0.000 | 0.000 | 0.000 | 0.000 | 0.000 | 0.000 | 0.000 | 0.000 | 0.000 | 0.000 | 0.000 | 57.5 | 2.12 |
| 20.8 | 0.000 | 0.000 | 0.000 | 0.000 | 0.000 | 0.000 | 0.000 | 0.000 | 0.013 | 0.000 | 0.000 | 0.000 | 0.000 | 0.000 | 469 | 6.18 |
| 21.0 | 0.000 | 0.000 | 0.000 | 0.000 | 0.000 | 0.000 | 0.000 | 0.000 | 0.212 | 0.000 | 0.000 | 0.000 | 0.000 | 0.000 | 1800 | 23.7 |
| 21.2 | 0.001 | 0.000 | 0.000 | 0.000 | 0.000 | 0.000 | 0.000 | 0.000 | 0.965 | 0.000 | 0.000 | 0.000 | 0.000 | 0.000 | 4640 | 61.2 |
| 21.4 | 0.004 | 0.001 | 0.000 | 0.000 | 0.000 | 0.000 | 0.000 | 0.000 | 2.588 | 0.000 | 0.000 | 0.001 | 0.000 | 0.000 | 8070 | 106 |
| 21.6 | 0.010 | 0.003 | 0.000 | 0.000 | 0.000 | 0.000 | 0.000 | 0.000 | 3.477 | 0.000 | 0.000 | 0.001 | 0.000 | 0.000 | 9220 | 122 |
| 21.8 | 0.007 | 0.002 | 0.000 | 0.000 | 0.000 | 0.000 | 0.000 | 0.000 | 1.870 | 0.000 | 0.000 | 0.000 | 0.000 | 0.000 | 6830 | 90.1 |
| 22.0 | 0.003 | 0.001 | 0.000 | 0.000 | 0.000 | 0.000 | 0.000 | 0.000 | 0.557 | 0.000 | 0.000 | 0.000 | 0.000 | 0.000 | 3320 | 43.9 |
| 22.2 | 0.001 | 0.000 | 0.000 | 0.000 | 0.000 | 0.000 | 0.000 | 0.000 | 0.081 | 0.000 | 0.000 | 0.000 | 0.000 | 0.000 | 1090 | 14.4 |
| 22.4 | 0.000 | 0.000 | 0.000 | 0.000 | 0.000 | 0.000 | 0.000 | 0.000 | 0.003 | 0.000 | 0.000 | 0.000 | 0.000 | 0.000 | 238 | 3.14 |
| 29.4 | 0.000 | 0.000 | 0.003 | 0.000 | 0.000 | 0.000 | 0.000 | 0.000 | 0.000 | 0.000 | 0.000 | 0.000 | 0.000 | 0.000 | 53.3 | 2.12 |
| 29.6 | 0.000 | 0.000 | 0.058 | 0.000 | 0.000 | 0.000 | 0.000 | 0.000 | 0.000 | 0.000 | 0.000 | 0.000 | 0.000 | 0.000 | 153 | 6.07 |
| 29.8 | 0.000 | 0.000 | 0.201 | 0.000 | 0.000 | 0.000 | 0.000 | 0.000 | 0.000 | 0.000 | 0.000 | 0.000 | 0.000 | 0.000 | 241 | 9.59 |
| 30.0 | 0.000 | 0.000 | 0.138 | 0.000 | 0.000 | 0.000 | 0.000 | 0.000 | 0.000 | 0.000 | 0.000 | 0.000 | 0.000 | 0.000 | 210 | 8.36 |
| 30.2 | 0.000 | 0.000 | 0.019 | 0.000 | 0.000 | 0.000 | 0.000 | 0.000 | 0.000 | 0.000 | 0.000 | 0.000 | 0.000 | 0.000 | 101 | 4.02 |

The peaks at 1.5 keV are below. A peak's place in LAK is the energy that has the same share of the electrons above it.

| Phase | Binding energy (eV) | In LAK (eV) | Height (b/eV per atom) | Made of |
| --- | --- | --- | --- | --- |
| S6 | 3.1 ± <0.1 | 3.1 | 1080 | Au d 56%, Cl p 22%, Ag d 15% |
| S6 | 6.9 ± <0.1 | 6.9 | 260 | Sn s 52%, Au d 18%, Cl p 15%, Cl s 11% |
| S6 | 10.0 ± 0.1 | 10.1 | 1990 | Tl d 100% |
| S6 | 12.6 ± 0.1 | 12.7 | 308 | K p 98% |
| S6 | 14.8 ± 0.3 | 15.1 | 1300 | Cl s 95% |
| S6 | 21.6 ± 0.2 | 21.8 | 9220 | Sn d 100% |
| S6 | 29.9 ± 0.4 | 30.3 | 243 | K s 100% |

### SnCl2, a competing phase

In r²SCAN, on a 6×4×3 mesh, the highest filled level is at 2.1246 eV. The settings and the last cycles are below, and then, as a sample of VASP's projections, those of the highest filled band at the first k-point. The atoms are 8 Cl, 4 Sn, in that order.

```
ENCUT = 500
ISMEAR = 0
SIGMA = 0.03
METAGGA = R2SCAN
LORBIT = 1
RWIGS = 1.1 1.39

       N       E                     dE             d eps       ncg     rms          rms(c)
DAV:   9    -0.160958361569E+03    0.12770E-04   -0.70561E-06  2400   0.680E-02    0.117E-03
DAV:  10    -0.160958365622E+03   -0.40528E-05   -0.52726E-06  2400   0.574E-02
   1 F= -.16095837E+03 E0= -.16095837E+03  d E =-.302789E-14

band    56 # energy    1.95821437 # occ.  2.00000000
ion      s     py     pz     px    dxy    dyz    dz2    dxz  x2-y2  fy3x2   fxyz   fyz2    fz3   fxz2   fzx2    fx3    tot
    1  0.000  0.000  0.033  0.000  0.000  0.000  0.000  0.000  0.000  0.000  0.000  0.000  0.000  0.000  0.000  0.000  0.034
    2  0.001  0.000  0.084  0.000  0.000  0.000  0.000  0.000  0.000  0.000  0.000  0.000  0.000  0.000  0.000  0.000  0.084
    3  0.000  0.000  0.033  0.000  0.000  0.000  0.000  0.000  0.000  0.000  0.000  0.000  0.000  0.000  0.000  0.000  0.034
    4  0.000  0.000  0.033  0.000  0.000  0.000  0.000  0.000  0.000  0.000  0.000  0.000  0.000  0.000  0.000  0.000  0.034
    5  0.001  0.000  0.084  0.000  0.000  0.000  0.000  0.000  0.000  0.000  0.000  0.000  0.000  0.000  0.000  0.000  0.084
    6  0.001  0.000  0.084  0.000  0.000  0.000  0.000  0.000  0.000  0.000  0.000  0.000  0.000  0.000  0.000  0.000  0.084
    7  0.001  0.000  0.084  0.000  0.000  0.000  0.000  0.000  0.000  0.000  0.000  0.000  0.000  0.000  0.000  0.000  0.084
    8  0.000  0.000  0.033  0.000  0.000  0.000  0.000  0.000  0.000  0.000  0.000  0.000  0.000  0.000  0.000  0.000  0.034
    9  0.058  0.000  0.002  0.001  0.000  0.000  0.000  0.000  0.000  0.000  0.000  0.000  0.000  0.000  0.000  0.000  0.062
   10  0.058  0.000  0.002  0.001  0.000  0.000  0.000  0.000  0.000  0.000  0.000  0.000  0.000  0.000  0.000  0.000  0.062
   11  0.058  0.000  0.002  0.001  0.000  0.000  0.000  0.000  0.000  0.000  0.000  0.000  0.000  0.000  0.000  0.000  0.062
   12  0.058  0.000  0.002  0.001  0.000  0.000  0.000  0.000  0.000  0.000  0.000  0.000  0.000  0.000  0.000  0.000  0.062
tot    0.235  0.000  0.477  0.004  0.000  0.000  0.002  0.001  0.001  0.000  0.000  0.000  0.001  0.000  0.000  0.001  0.721
```

In LAK, on a 6×4×3 mesh, the highest filled level is at 2.2151 eV. The settings and the last cycles are below, and then, as a sample of VASP's projections, those of the highest filled band at the first k-point. The atoms are 8 Cl, 4 Sn, in that order.

```
ENCUT = 500
ISMEAR = 0
SIGMA = 0.03
METAGGA = LAK
LORBIT = 1
RWIGS = 1.1 1.39

       N       E                     dE             d eps       ncg     rms          rms(c)
DAV:   9     0.102115344078E+03    0.70567E-04   -0.25888E-05  2680   0.778E-02    0.443E-03
DAV:  10     0.102115338680E+03   -0.53982E-05   -0.91268E-06  2400   0.932E-02
   1 F= 0.10211534E+03 E0= 0.10211534E+03  d E =-.432150E-15

band    56 # energy    2.04464308 # occ.  2.00000000
ion      s     py     pz     px    dxy    dyz    dz2    dxz  x2-y2  fy3x2   fxyz   fyz2    fz3   fxz2   fzx2    fx3    tot
    1  0.000  0.000  0.033  0.000  0.000  0.000  0.000  0.000  0.000  0.000  0.000  0.000  0.000  0.000  0.000  0.000  0.034
    2  0.001  0.000  0.082  0.000  0.000  0.000  0.000  0.000  0.000  0.000  0.000  0.000  0.000  0.000  0.000  0.000  0.082
    3  0.000  0.000  0.033  0.000  0.000  0.000  0.000  0.000  0.000  0.000  0.000  0.000  0.000  0.000  0.000  0.000  0.034
    4  0.000  0.000  0.033  0.000  0.000  0.000  0.000  0.000  0.000  0.000  0.000  0.000  0.000  0.000  0.000  0.000  0.034
    5  0.001  0.000  0.082  0.000  0.000  0.000  0.000  0.000  0.000  0.000  0.000  0.000  0.000  0.000  0.000  0.000  0.082
    6  0.001  0.000  0.082  0.000  0.000  0.000  0.000  0.000  0.000  0.000  0.000  0.000  0.000  0.000  0.000  0.000  0.082
    7  0.001  0.000  0.082  0.000  0.000  0.000  0.000  0.000  0.000  0.000  0.000  0.000  0.000  0.000  0.000  0.000  0.082
    8  0.000  0.000  0.033  0.000  0.000  0.000  0.000  0.000  0.000  0.000  0.000  0.000  0.000  0.000  0.000  0.000  0.034
    9  0.060  0.000  0.002  0.001  0.000  0.000  0.000  0.000  0.000  0.000  0.000  0.000  0.000  0.000  0.000  0.000  0.064
   10  0.060  0.000  0.002  0.001  0.000  0.000  0.000  0.000  0.000  0.000  0.000  0.000  0.000  0.000  0.000  0.000  0.064
   11  0.060  0.000  0.002  0.001  0.000  0.000  0.000  0.000  0.000  0.000  0.000  0.000  0.000  0.000  0.000  0.000  0.064
   12  0.060  0.000  0.002  0.001  0.000  0.000  0.000  0.000  0.000  0.000  0.000  0.000  0.000  0.000  0.000  0.000  0.064
tot    0.244  0.000  0.469  0.004  0.000  0.000  0.001  0.001  0.001  0.000  0.000  0.000  0.001  0.000  0.000  0.001  0.722
```

The filled states of r²SCAN, per eV and atom, summed from VASP's projections with a Gaussian of standard deviation 0.15 eV, and the two spectra in barns per eV and atom, are below. Rows with next to no filled states are left out.

| Binding energy (eV) | Cl s | Cl p | Sn s | Sn p | Sn d | At 1.5 keV | At 6 keV |
| --- | --- | --- | --- | --- | --- | --- | --- |
| -0.4 | 0.000 | 0.000 | 0.000 | 0.000 | 0.000 | 12.5 | 0.487 |
| -0.2 | 0.000 | 0.011 | 0.006 | 0.001 | 0.000 | 59.9 | 2.31 |
| 0.0 | 0.000 | 0.111 | 0.060 | 0.006 | 0.000 | 176 | 6.71 |
| 0.2 | 0.002 | 0.358 | 0.184 | 0.019 | 0.001 | 325 | 12.3 |
| 0.4 | 0.003 | 0.488 | 0.239 | 0.027 | 0.002 | 392 | 14.7 |
| 0.6 | 0.003 | 0.330 | 0.154 | 0.019 | 0.001 | 319 | 11.7 |
| 0.8 | 0.002 | 0.131 | 0.052 | 0.007 | 0.001 | 197 | 6.58 |
| 1.0 | 0.001 | 0.099 | 0.012 | 0.002 | 0.000 | 160 | 3.55 |
| 1.2 | 0.001 | 0.359 | 0.007 | 0.004 | 0.002 | 252 | 3.64 |
| 1.4 | 0.002 | 0.734 | 0.013 | 0.010 | 0.005 | 418 | 5.48 |
| 1.6 | 0.002 | 1.073 | 0.016 | 0.018 | 0.009 | 562 | 7.27 |
| 1.8 | 0.002 | 1.164 | 0.014 | 0.023 | 0.012 | 594 | 7.73 |
| 2.0 | 0.002 | 0.826 | 0.011 | 0.021 | 0.009 | 515 | 6.86 |
| 2.2 | 0.003 | 0.594 | 0.010 | 0.022 | 0.007 | 415 | 5.79 |
| 2.4 | 0.004 | 0.524 | 0.007 | 0.028 | 0.006 | 359 | 5.29 |
| 2.6 | 0.004 | 0.517 | 0.006 | 0.037 | 0.006 | 340 | 5.24 |
| 2.8 | 0.004 | 0.486 | 0.005 | 0.041 | 0.005 | 339 | 5.43 |
| 3.0 | 0.005 | 0.528 | 0.006 | 0.051 | 0.005 | 343 | 5.68 |
| 3.2 | 0.005 | 0.490 | 0.008 | 0.051 | 0.005 | 338 | 5.76 |
| 3.4 | 0.005 | 0.461 | 0.007 | 0.050 | 0.004 | 328 | 5.7 |
| 3.6 | 0.005 | 0.466 | 0.008 | 0.052 | 0.005 | 315 | 5.53 |
| 3.8 | 0.005 | 0.446 | 0.006 | 0.054 | 0.004 | 273 | 4.84 |
| 4.0 | 0.003 | 0.278 | 0.003 | 0.036 | 0.002 | 186 | 3.33 |
| 4.2 | 0.001 | 0.074 | 0.001 | 0.010 | 0.000 | 89.4 | 1.6 |
| 4.4 | 0.000 | 0.007 | 0.000 | 0.001 | 0.000 | 28.5 | 0.531 |
| 4.6 | 0.000 | 0.000 | 0.000 | 0.000 | 0.000 | 9.11 | 0.285 |
| 4.8 | 0.001 | 0.002 | 0.004 | 0.000 | 0.000 | 15 | 0.751 |
| 5.0 | 0.004 | 0.011 | 0.021 | 0.000 | 0.000 | 36.8 | 1.91 |
| 5.2 | 0.008 | 0.024 | 0.048 | 0.001 | 0.000 | 67.8 | 3.56 |
| 5.4 | 0.010 | 0.031 | 0.067 | 0.001 | 0.000 | 104 | 5.55 |
| 5.6 | 0.014 | 0.049 | 0.108 | 0.001 | 0.000 | 149 | 8.01 |
| 5.8 | 0.016 | 0.067 | 0.145 | 0.001 | 0.000 | 203 | 11 |
| 6.0 | 0.015 | 0.091 | 0.192 | 0.002 | 0.000 | 265 | 14.4 |
| 6.2 | 0.016 | 0.139 | 0.290 | 0.003 | 0.000 | 309 | 16.9 |
| 6.4 | 0.011 | 0.136 | 0.278 | 0.003 | 0.000 | 271 | 14.9 |
| 6.6 | 0.003 | 0.047 | 0.098 | 0.001 | 0.000 | 158 | 8.67 |
| 6.8 | 0.000 | 0.004 | 0.009 | 0.000 | 0.000 | 56.5 | 3.11 |
| 13.8 | 0.001 | 0.000 | 0.000 | 0.000 | 0.000 | 58.8 | 2.09 |
| 14.0 | 0.038 | 0.000 | 0.000 | 0.000 | 0.000 | 279 | 9.91 |
| 14.2 | 0.394 | 0.000 | 0.001 | 0.001 | 0.004 | 791 | 28.1 |
| 14.4 | 1.187 | 0.001 | 0.002 | 0.005 | 0.011 | 1390 | 49.5 |
| 14.6 | 1.332 | 0.001 | 0.005 | 0.007 | 0.011 | 1600 | 57.3 |
| 14.8 | 0.903 | 0.001 | 0.008 | 0.006 | 0.005 | 1340 | 48 |
| 15.0 | 0.576 | 0.001 | 0.010 | 0.004 | 0.001 | 905 | 32.7 |
| 15.2 | 0.323 | 0.001 | 0.009 | 0.002 | 0.000 | 519 | 18.9 |
| 15.4 | 0.102 | 0.000 | 0.003 | 0.000 | 0.000 | 237 | 8.63 |
| 15.6 | 0.011 | 0.000 | 0.000 | 0.000 | 0.000 | 76.4 | 2.8 |
| 20.4 | 0.000 | 0.000 | 0.000 | 0.000 | 0.001 | 725 | 9.56 |
| 20.6 | 0.000 | 0.000 | 0.000 | 0.000 | 0.101 | 3920 | 51.7 |
| 20.8 | 0.001 | 0.000 | 0.000 | 0.000 | 2.168 | 11500 | 152 |
| 21.0 | 0.006 | 0.001 | 0.000 | 0.000 | 8.126 | 18300 | 241 |
| 21.2 | 0.004 | 0.001 | 0.000 | 0.000 | 5.329 | 15800 | 208 |
| 21.4 | 0.001 | 0.000 | 0.000 | 0.000 | 0.612 | 7380 | 97.2 |
| 21.6 | 0.000 | 0.000 | 0.000 | 0.000 | 0.012 | 1870 | 24.7 |

The peaks at 1.5 keV are below. A peak's place in LAK is the energy that has the same share of the electrons above it.

| Phase | Binding energy (eV) | In LAK (eV) | Height (b/eV per atom) | Made of |
| --- | --- | --- | --- | --- |
| SnCl2 | 0.4 ± <0.1 | 0.4 | 392 | Cl p 50%, Sn s 43% |
| SnCl2 | 1.7 ± <0.1 | 1.7 | 595 | Cl p 88% |
| SnCl2 | 6.2 ± 0.1 | 6.1 | 309 | Sn s 73%, Cl p 20% |
| SnCl2 | 14.6 ± 0.2 | 14.8 | 1600 | Cl s 97% |
| SnCl2 | 21.1 ± 0.2 | 21.3 | 18300 | Sn d 100% |

### Tl2SnCl6, a competing phase

In r²SCAN, on a 5×5×5 mesh, the highest filled level is at 0.4333 eV. The settings and the last cycles are below, and then, as a sample of VASP's projections, those of the highest filled band at the first k-point. The atoms are 6 Cl, 1 Sn, 2 Tl, in that order.

```
ENCUT = 500
ISMEAR = 0
SIGMA = 0.03
METAGGA = R2SCAN
LORBIT = 1
RWIGS = 1.1 1.39 1.45

       N       E                     dE             d eps       ncg     rms          rms(c)
DAV:   7    -0.178299267814E+03   -0.35347E-04   -0.30418E-04  8420   0.922E-02    0.649E-02
DAV:   8    -0.178299272333E+03   -0.45193E-05   -0.27432E-05  7008   0.585E-02
   1 F= -.17829927E+03 E0= -.17829927E+03  d E =-.251298E-93

band    43 # energy    0.39630656 # occ.  2.00000000
ion      s     py     pz     px    dxy    dyz    dz2    dxz  x2-y2  fy3x2   fxyz   fyz2    fz3   fxz2   fzx2    fx3    tot
    1  0.000  0.004  0.008  0.001  0.000  0.000  0.000  0.000  0.000  0.000  0.000  0.000  0.000  0.000  0.000  0.000  0.012
    2  0.000  0.006  0.073  0.088  0.000  0.000  0.000  0.000  0.000  0.000  0.000  0.000  0.000  0.000  0.000  0.000  0.167
    3  0.000  0.006  0.073  0.088  0.000  0.000  0.000  0.000  0.000  0.000  0.000  0.000  0.000  0.000  0.000  0.000  0.167
    4  0.000  0.004  0.008  0.001  0.000  0.000  0.000  0.000  0.000  0.000  0.000  0.000  0.000  0.000  0.000  0.000  0.012
    5  0.000  0.046  0.043  0.071  0.000  0.000  0.000  0.000  0.000  0.000  0.000  0.000  0.000  0.000  0.000  0.000  0.161
    6  0.000  0.046  0.043  0.071  0.000  0.000  0.000  0.000  0.000  0.000  0.000  0.000  0.000  0.000  0.000  0.000  0.161
    7  0.000  0.000  0.000  0.000  0.000  0.000  0.000  0.000  0.000  0.000  0.000  0.000  0.000  0.000  0.000  0.000  0.000
    8  0.002  0.000  0.000  0.000  0.000  0.000  0.000  0.000  0.000  0.000  0.000  0.000  0.000  0.000  0.000  0.000  0.002
    9  0.002  0.000  0.000  0.000  0.000  0.000  0.000  0.000  0.000  0.000  0.000  0.000  0.000  0.000  0.000  0.000  0.002
tot    0.005  0.111  0.247  0.321  0.000  0.000  0.000  0.000  0.000  0.000  0.000  0.000  0.000  0.000  0.000  0.000  0.685
```

In LAK, on a 5×5×5 mesh, the highest filled level is at 0.4261 eV. The settings and the last cycles are below, and then, as a sample of VASP's projections, those of the highest filled band at the first k-point. The atoms are 6 Cl, 1 Sn, 2 Tl, in that order.

```
ENCUT = 500
ISMEAR = 0
SIGMA = 0.03
METAGGA = LAK
LORBIT = 1
RWIGS = 1.1 1.39 1.45

       N       E                     dE             d eps       ncg     rms          rms(c)
DAV:   7     0.131363497851E+03    0.38652E-04   -0.21222E-04  9064   0.997E-02    0.601E-02
DAV:   8     0.131363497742E+03   -0.10896E-06   -0.15107E-05  6704   0.704E-02
   1 F= 0.13136350E+03 E0= 0.13136350E+03  d E =-.120206E-46

band    43 # energy    0.38361820 # occ.  2.00000000
ion      s     py     pz     px    dxy    dyz    dz2    dxz  x2-y2  fy3x2   fxyz   fyz2    fz3   fxz2   fzx2    fx3    tot
    1  0.000  0.004  0.007  0.000  0.000  0.000  0.000  0.000  0.000  0.000  0.000  0.000  0.000  0.000  0.000  0.000  0.012
    2  0.000  0.006  0.072  0.088  0.000  0.000  0.000  0.000  0.000  0.000  0.000  0.000  0.000  0.000  0.000  0.000  0.167
    3  0.000  0.006  0.072  0.088  0.000  0.000  0.000  0.000  0.000  0.000  0.000  0.000  0.000  0.000  0.000  0.000  0.167
    4  0.000  0.004  0.007  0.000  0.000  0.000  0.000  0.000  0.000  0.000  0.000  0.000  0.000  0.000  0.000  0.000  0.012
    5  0.000  0.047  0.043  0.072  0.000  0.000  0.000  0.000  0.000  0.000  0.000  0.000  0.000  0.000  0.000  0.000  0.161
    6  0.000  0.047  0.043  0.072  0.000  0.000  0.000  0.000  0.000  0.000  0.000  0.000  0.000  0.000  0.000  0.000  0.161
    7  0.000  0.000  0.000  0.000  0.000  0.000  0.000  0.000  0.000  0.000  0.000  0.000  0.000  0.000  0.000  0.000  0.000
    8  0.002  0.000  0.000  0.000  0.000  0.000  0.000  0.000  0.000  0.000  0.000  0.000  0.000  0.000  0.000  0.000  0.002
    9  0.002  0.000  0.000  0.000  0.000  0.000  0.000  0.000  0.000  0.000  0.000  0.000  0.000  0.000  0.000  0.000  0.002
tot    0.005  0.112  0.244  0.321  0.000  0.000  0.000  0.000  0.000  0.000  0.000  0.000  0.000  0.000  0.000  0.000  0.683
```

The filled states of r²SCAN, per eV and atom, summed from VASP's projections with a Gaussian of standard deviation 0.15 eV, and the two spectra in barns per eV and atom, are below. Rows with next to no filled states are left out.

| Binding energy (eV) | Cl s | Cl p | Cl d | Sn s | Sn p | Sn d | Sn f | Tl s | Tl p | Tl d | At 1.5 keV | At 6 keV |
| --- | --- | --- | --- | --- | --- | --- | --- | --- | --- | --- | --- | --- |
| -0.4 | 0.000 | 0.001 | 0.000 | 0.000 | 0.000 | 0.000 | 0.000 | 0.000 | 0.000 | 0.000 | 23.9 | 0.58 |
| -0.2 | 0.000 | 0.044 | 0.000 | 0.000 | 0.000 | 0.000 | 0.000 | 0.007 | 0.000 | 0.000 | 102 | 2.48 |
| 0.0 | 0.000 | 0.330 | 0.000 | 0.000 | 0.000 | 0.001 | 0.001 | 0.055 | 0.000 | 0.001 | 274 | 6.57 |
| 0.2 | 0.001 | 0.806 | 0.000 | 0.001 | 0.000 | 0.003 | 0.002 | 0.136 | 0.002 | 0.002 | 495 | 11.4 |
| 0.4 | 0.001 | 1.050 | 0.001 | 0.001 | 0.002 | 0.006 | 0.004 | 0.141 | 0.003 | 0.003 | 678 | 14.1 |
| 0.6 | 0.002 | 1.297 | 0.002 | 0.001 | 0.006 | 0.013 | 0.007 | 0.084 | 0.005 | 0.005 | 782 | 14.3 |
| 0.8 | 0.002 | 1.382 | 0.002 | 0.000 | 0.009 | 0.019 | 0.008 | 0.063 | 0.006 | 0.006 | 780 | 12.9 |
| 1.0 | 0.002 | 1.046 | 0.002 | 0.000 | 0.007 | 0.018 | 0.004 | 0.044 | 0.005 | 0.005 | 661 | 10.5 |
| 1.2 | 0.001 | 0.669 | 0.002 | 0.000 | 0.004 | 0.013 | 0.002 | 0.023 | 0.004 | 0.004 | 506 | 7.85 |
| 1.4 | 0.002 | 0.566 | 0.001 | 0.000 | 0.004 | 0.010 | 0.002 | 0.015 | 0.007 | 0.003 | 407 | 6.33 |
| 1.6 | 0.003 | 0.568 | 0.001 | 0.000 | 0.003 | 0.012 | 0.002 | 0.022 | 0.009 | 0.003 | 354 | 5.59 |
| 1.8 | 0.002 | 0.438 | 0.001 | 0.000 | 0.001 | 0.011 | 0.001 | 0.015 | 0.008 | 0.002 | 291 | 4.61 |
| 2.0 | 0.001 | 0.305 | 0.001 | 0.000 | 0.000 | 0.006 | 0.001 | 0.005 | 0.008 | 0.002 | 216 | 3.38 |
| 2.2 | 0.001 | 0.229 | 0.000 | 0.000 | 0.000 | 0.004 | 0.000 | 0.002 | 0.007 | 0.001 | 153 | 2.52 |
| 2.4 | 0.001 | 0.127 | 0.000 | 0.000 | 0.001 | 0.002 | 0.000 | 0.007 | 0.004 | 0.000 | 119 | 2.61 |
| 2.6 | 0.003 | 0.083 | 0.000 | 0.000 | 0.007 | 0.001 | 0.000 | 0.033 | 0.002 | 0.000 | 142 | 4.22 |
| 2.8 | 0.010 | 0.207 | 0.002 | 0.001 | 0.043 | 0.000 | 0.001 | 0.054 | 0.001 | 0.001 | 232 | 7.17 |
| 3.0 | 0.018 | 0.419 | 0.004 | 0.001 | 0.089 | 0.001 | 0.002 | 0.061 | 0.001 | 0.001 | 334 | 10.1 |
| 3.2 | 0.015 | 0.451 | 0.004 | 0.001 | 0.090 | 0.001 | 0.002 | 0.077 | 0.002 | 0.002 | 376 | 12 |
| 3.4 | 0.010 | 0.314 | 0.002 | 0.000 | 0.054 | 0.001 | 0.001 | 0.112 | 0.002 | 0.001 | 363 | 13.5 |
| 3.6 | 0.012 | 0.239 | 0.001 | 0.000 | 0.027 | 0.002 | 0.000 | 0.215 | 0.001 | 0.001 | 331 | 14.4 |
| 3.8 | 0.011 | 0.216 | 0.001 | 0.000 | 0.024 | 0.001 | 0.000 | 0.198 | 0.000 | 0.001 | 258 | 12.1 |
| 4.0 | 0.003 | 0.069 | 0.000 | 0.000 | 0.009 | 0.000 | 0.000 | 0.053 | 0.000 | 0.001 | 141 | 6.65 |
| 4.2 | 0.000 | 0.006 | 0.000 | 0.000 | 0.001 | 0.000 | 0.000 | 0.004 | 0.000 | 0.000 | 47.4 | 2.21 |
| 5.6 | 0.001 | 0.001 | 0.000 | 0.002 | 0.000 | 0.000 | 0.000 | 0.000 | 0.000 | 0.000 | 31.2 | 1.49 |
| 5.8 | 0.010 | 0.026 | 0.001 | 0.035 | 0.000 | 0.000 | 0.000 | 0.000 | 0.000 | 0.000 | 95 | 4.52 |
| 6.0 | 0.039 | 0.100 | 0.003 | 0.132 | 0.000 | 0.000 | 0.000 | 0.001 | 0.000 | 0.000 | 166 | 7.91 |
| 6.2 | 0.036 | 0.101 | 0.003 | 0.131 | 0.000 | 0.000 | 0.000 | 0.001 | 0.000 | 0.000 | 172 | 8.16 |
| 6.4 | 0.013 | 0.041 | 0.001 | 0.051 | 0.000 | 0.000 | 0.000 | 0.000 | 0.000 | 0.000 | 108 | 5.15 |
| 6.6 | 0.002 | 0.008 | 0.000 | 0.010 | 0.000 | 0.000 | 0.000 | 0.000 | 0.000 | 0.000 | 43.3 | 2.06 |
| 6.8 | 0.000 | 0.001 | 0.000 | 0.001 | 0.000 | 0.000 | 0.000 | 0.000 | 0.000 | 0.000 | 11.2 | 0.534 |
| 8.4 | 0.000 | 0.000 | 0.000 | 0.000 | 0.000 | 0.000 | 0.000 | 0.000 | 0.000 | 0.001 | 528 | 20.5 |
| 8.6 | 0.000 | 0.000 | 0.000 | 0.000 | 0.000 | 0.000 | 0.000 | 0.000 | 0.000 | 0.089 | 2720 | 105 |
| 8.8 | 0.002 | 0.001 | 0.000 | 0.000 | 0.000 | 0.000 | 0.000 | 0.000 | 0.000 | 1.698 | 7560 | 293 |
| 9.0 | 0.005 | 0.003 | 0.000 | 0.000 | 0.000 | 0.000 | 0.000 | 0.000 | 0.000 | 5.489 | 11400 | 440 |
| 9.2 | 0.002 | 0.002 | 0.000 | 0.000 | 0.000 | 0.000 | 0.000 | 0.000 | 0.000 | 3.022 | 9240 | 358 |
| 9.4 | 0.000 | 0.000 | 0.000 | 0.000 | 0.000 | 0.000 | 0.000 | 0.000 | 0.000 | 0.283 | 4060 | 157 |
| 9.6 | 0.000 | 0.000 | 0.000 | 0.000 | 0.000 | 0.000 | 0.000 | 0.000 | 0.000 | 0.005 | 963 | 37.3 |
| 13.0 | 0.028 | 0.000 | 0.000 | 0.000 | 0.000 | 0.001 | 0.000 | 0.000 | 0.000 | 0.000 | 224 | 7.72 |
| 13.2 | 0.333 | 0.000 | 0.000 | 0.000 | 0.000 | 0.010 | 0.000 | 0.000 | 0.000 | 0.000 | 591 | 20.4 |
| 13.4 | 0.821 | 0.001 | 0.000 | 0.000 | 0.001 | 0.025 | 0.000 | 0.000 | 0.000 | 0.001 | 965 | 33.5 |
| 13.6 | 0.653 | 0.001 | 0.000 | 0.000 | 0.005 | 0.013 | 0.001 | 0.000 | 0.000 | 0.001 | 1180 | 41.6 |
| 13.8 | 1.017 | 0.004 | 0.000 | 0.000 | 0.021 | 0.002 | 0.003 | 0.000 | 0.000 | 0.001 | 1270 | 45.6 |
| 14.0 | 0.972 | 0.004 | 0.000 | 0.000 | 0.021 | 0.001 | 0.003 | 0.000 | 0.000 | 0.001 | 1090 | 39.3 |
| 14.2 | 0.260 | 0.001 | 0.000 | 0.001 | 0.005 | 0.000 | 0.001 | 0.000 | 0.000 | 0.000 | 661 | 24 |
| 14.4 | 0.105 | 0.001 | 0.000 | 0.009 | 0.000 | 0.000 | 0.000 | 0.000 | 0.000 | 0.000 | 395 | 14.6 |
| 14.6 | 0.332 | 0.005 | 0.000 | 0.033 | 0.000 | 0.000 | 0.000 | 0.000 | 0.000 | 0.000 | 366 | 13.8 |
| 14.8 | 0.251 | 0.004 | 0.000 | 0.024 | 0.000 | 0.000 | 0.000 | 0.000 | 0.000 | 0.000 | 302 | 11.4 |
| 15.0 | 0.041 | 0.001 | 0.000 | 0.004 | 0.000 | 0.000 | 0.000 | 0.000 | 0.000 | 0.000 | 150 | 5.67 |
| 15.2 | 0.001 | 0.000 | 0.000 | 0.000 | 0.000 | 0.000 | 0.000 | 0.000 | 0.000 | 0.000 | 41.7 | 1.58 |
| 20.4 | 0.000 | 0.000 | 0.000 | 0.000 | 0.000 | 0.001 | 0.000 | 0.000 | 0.000 | 0.000 | 290 | 3.82 |
| 20.6 | 0.000 | 0.000 | 0.000 | 0.000 | 0.000 | 0.065 | 0.000 | 0.000 | 0.000 | 0.000 | 1380 | 18.2 |
| 20.8 | 0.001 | 0.000 | 0.000 | 0.000 | 0.000 | 0.855 | 0.000 | 0.000 | 0.000 | 0.000 | 3680 | 48.6 |
| 21.0 | 0.006 | 0.002 | 0.001 | 0.000 | 0.000 | 2.285 | 0.000 | 0.000 | 0.000 | 0.000 | 5660 | 74.7 |
| 21.2 | 0.012 | 0.004 | 0.001 | 0.000 | 0.000 | 1.755 | 0.000 | 0.000 | 0.000 | 0.000 | 5090 | 67.2 |
| 21.4 | 0.004 | 0.001 | 0.000 | 0.000 | 0.000 | 0.427 | 0.000 | 0.000 | 0.000 | 0.000 | 2700 | 35.7 |
| 21.6 | 0.000 | 0.000 | 0.000 | 0.000 | 0.000 | 0.023 | 0.000 | 0.000 | 0.000 | 0.000 | 839 | 11.1 |

The peaks at 1.5 keV are below. A peak's place in LAK is the energy that has the same share of the electrons above it.

| Phase | Binding energy (eV) | In LAK (eV) | Height (b/eV per atom) | Made of |
| --- | --- | --- | --- | --- |
| Tl2SnCl6 | 0.7 ± <0.1 | 0.7 | 797 | Cl p 81% |
| Tl2SnCl6 | 3.2 ± <0.1 | 3.2 | 376 | Cl p 53%, Sn p 19%, Tl s 19% |
| Tl2SnCl6 | 6.1 ± 0.1 | 6.0 | 180 | Sn s 53%, Cl s 23%, Cl p 23% |
| Tl2SnCl6 | 9.0 ± <0.1 | 9.0 | 11400 | Tl d 100% |
| Tl2SnCl6 | 13.8 ± 0.2 | 14.0 | 1270 | Cl s 97% |
| Tl2SnCl6 | 21.1 ± 0.2 | 21.3 | 5730 | Sn d 100% |

### K2SnCl6, a competing phase

In r²SCAN, on a 4×4×3 mesh, the highest filled level is at 0.2869 eV. The settings and the last cycles are below, and then, as a sample of VASP's projections, those of the highest filled band at the first k-point. The atoms are 12 Cl, 4 K, 2 Sn, in that order.

```
ENCUT = 500
ISMEAR = 0
SIGMA = 0.03
METAGGA = R2SCAN
LORBIT = 1
RWIGS = 1.1 1.45 1.39

       N       E                     dE             d eps       ncg     rms          rms(c)
DAV:   7    -0.186651850091E+03    0.36100E-04   -0.65886E-05  4060   0.649E-02    0.208E-02
DAV:   8    -0.186651849246E+03    0.84493E-06   -0.99046E-06  3060   0.680E-02
   1 F= -.18665185E+03 E0= -.18665185E+03  d E =-.113436E-23

band    74 # energy    0.28686606 # occ.  2.00000000
ion      s     py     pz     px    dxy    dyz    dz2    dxz  x2-y2  fy3x2   fxyz   fyz2    fz3   fxz2   fzx2    fx3    tot
    1  0.000  0.077  0.000  0.002  0.000  0.000  0.000  0.000  0.000  0.000  0.000  0.000  0.000  0.000  0.000  0.000  0.079
    2  0.000  0.000  0.045  0.003  0.000  0.000  0.000  0.000  0.000  0.000  0.000  0.000  0.000  0.000  0.000  0.000  0.048
    3  0.000  0.000  0.037  0.002  0.000  0.000  0.000  0.000  0.000  0.000  0.000  0.000  0.000  0.000  0.000  0.000  0.040
    4  0.000  0.077  0.000  0.002  0.000  0.000  0.000  0.000  0.000  0.000  0.000  0.000  0.000  0.000  0.000  0.000  0.079
    5  0.000  0.000  0.045  0.003  0.000  0.000  0.000  0.000  0.000  0.000  0.000  0.000  0.000  0.000  0.000  0.000  0.048
    6  0.000  0.000  0.037  0.002  0.000  0.000  0.000  0.000  0.000  0.000  0.000  0.000  0.000  0.000  0.000  0.000  0.040
    7  0.000  0.000  0.037  0.002  0.000  0.000  0.000  0.000  0.000  0.000  0.000  0.000  0.000  0.000  0.000  0.000  0.040
    8  0.000  0.000  0.045  0.003  0.000  0.000  0.000  0.000  0.000  0.000  0.000  0.000  0.000  0.000  0.000  0.000  0.048
    9  0.000  0.077  0.000  0.002  0.000  0.000  0.000  0.000  0.000  0.000  0.000  0.000  0.000  0.000  0.000  0.000  0.079
   10  0.000  0.000  0.045  0.003  0.000  0.000  0.000  0.000  0.000  0.000  0.000  0.000  0.000  0.000  0.000  0.000  0.048
   11  0.000  0.077  0.000  0.002  0.000  0.000  0.000  0.000  0.000  0.000  0.000  0.000  0.000  0.000  0.000  0.000  0.079
   12  0.000  0.000  0.037  0.002  0.000  0.000  0.000  0.000  0.000  0.000  0.000  0.000  0.000  0.000  0.000  0.000  0.040
   13  0.000  0.000  0.000  0.000  0.000  0.000  0.000  0.000  0.000  0.000  0.000  0.000  0.000  0.000  0.000  0.000  0.001
   14  0.000  0.000  0.000  0.000  0.000  0.000  0.000  0.000  0.000  0.000  0.000  0.000  0.000  0.000  0.000  0.000  0.001
   15  0.000  0.000  0.000  0.000  0.000  0.000  0.000  0.000  0.000  0.000  0.000  0.000  0.000  0.000  0.000  0.000  0.001
   16  0.000  0.000  0.000  0.000  0.000  0.000  0.000  0.000  0.000  0.000  0.000  0.000  0.000  0.000  0.000  0.000  0.001
   17  0.000  0.000  0.000  0.000  0.000  0.000  0.000  0.000  0.000  0.000  0.000  0.000  0.000  0.000  0.000  0.000  0.000
   18  0.000  0.000  0.000  0.000  0.000  0.000  0.000  0.000  0.000  0.000  0.000  0.000  0.000  0.000  0.000  0.000  0.000
tot    0.001  0.311  0.330  0.026  0.002  0.000  0.001  0.000  0.000  0.000  0.000  0.000  0.000  0.000  0.000  0.000  0.671
```

In LAK, on a 4×4×3 mesh, the highest filled level is at 0.2235 eV. The settings and the last cycles are below, and then, as a sample of VASP's projections, those of the highest filled band at the first k-point. The atoms are 12 Cl, 4 K, 2 Sn, in that order.

```
ENCUT = 500
ISMEAR = 0
SIGMA = 0.03
METAGGA = LAK
LORBIT = 1
RWIGS = 1.1 1.45 1.39

       N       E                     dE             d eps       ncg     rms          rms(c)
DAV:   9     0.314655222357E+02    0.24217E-04   -0.55395E-06  2820   0.481E-02    0.634E-03
DAV:  10     0.314655199845E+02   -0.22512E-05   -0.36789E-06  3092   0.486E-02
   1 F= 0.31465520E+02 E0= 0.31465520E+02  d E =-.216390E-18

band    74 # energy    0.22351445 # occ.  2.00000000
ion      s     py     pz     px    dxy    dyz    dz2    dxz  x2-y2  fy3x2   fxyz   fyz2    fz3   fxz2   fzx2    fx3    tot
    1  0.000  0.077  0.000  0.002  0.000  0.000  0.000  0.000  0.000  0.000  0.000  0.000  0.000  0.000  0.000  0.000  0.079
    2  0.000  0.000  0.045  0.003  0.000  0.000  0.000  0.000  0.000  0.000  0.000  0.000  0.000  0.000  0.000  0.000  0.049
    3  0.000  0.000  0.037  0.002  0.000  0.000  0.000  0.000  0.000  0.000  0.000  0.000  0.000  0.000  0.000  0.000  0.039
    4  0.000  0.077  0.000  0.002  0.000  0.000  0.000  0.000  0.000  0.000  0.000  0.000  0.000  0.000  0.000  0.000  0.079
    5  0.000  0.000  0.045  0.003  0.000  0.000  0.000  0.000  0.000  0.000  0.000  0.000  0.000  0.000  0.000  0.000  0.049
    6  0.000  0.000  0.037  0.002  0.000  0.000  0.000  0.000  0.000  0.000  0.000  0.000  0.000  0.000  0.000  0.000  0.039
    7  0.000  0.000  0.037  0.002  0.000  0.000  0.000  0.000  0.000  0.000  0.000  0.000  0.000  0.000  0.000  0.000  0.039
    8  0.000  0.000  0.045  0.003  0.000  0.000  0.000  0.000  0.000  0.000  0.000  0.000  0.000  0.000  0.000  0.000  0.049
    9  0.000  0.077  0.000  0.002  0.000  0.000  0.000  0.000  0.000  0.000  0.000  0.000  0.000  0.000  0.000  0.000  0.079
   10  0.000  0.000  0.045  0.003  0.000  0.000  0.000  0.000  0.000  0.000  0.000  0.000  0.000  0.000  0.000  0.000  0.049
   11  0.000  0.077  0.000  0.002  0.000  0.000  0.000  0.000  0.000  0.000  0.000  0.000  0.000  0.000  0.000  0.000  0.079
   12  0.000  0.000  0.037  0.002  0.000  0.000  0.000  0.000  0.000  0.000  0.000  0.000  0.000  0.000  0.000  0.000  0.039
   13  0.000  0.000  0.000  0.000  0.000  0.000  0.000  0.000  0.000  0.000  0.000  0.000  0.000  0.000  0.000  0.000  0.001
   14  0.000  0.000  0.000  0.000  0.000  0.000  0.000  0.000  0.000  0.000  0.000  0.000  0.000  0.000  0.000  0.000  0.001
   15  0.000  0.000  0.000  0.000  0.000  0.000  0.000  0.000  0.000  0.000  0.000  0.000  0.000  0.000  0.000  0.000  0.001
   16  0.000  0.000  0.000  0.000  0.000  0.000  0.000  0.000  0.000  0.000  0.000  0.000  0.000  0.000  0.000  0.000  0.001
   17  0.000  0.000  0.000  0.000  0.000  0.000  0.000  0.000  0.000  0.000  0.000  0.000  0.000  0.000  0.000  0.000  0.000
   18  0.000  0.000  0.000  0.000  0.000  0.000  0.000  0.000  0.000  0.000  0.000  0.000  0.000  0.000  0.000  0.000  0.000
tot    0.001  0.310  0.329  0.026  0.002  0.000  0.001  0.000  0.000  0.000  0.000  0.000  0.000  0.000  0.000  0.000  0.670
```

The filled states of r²SCAN, per eV and atom, summed from VASP's projections with a Gaussian of standard deviation 0.15 eV, and the two spectra in barns per eV and atom, are below. Rows with next to no filled states are left out.

| Binding energy (eV) | Cl s | Cl p | Cl d | K s | K p | K d | Sn s | Sn p | Sn d | Sn f | At 1.5 keV | At 6 keV |
| --- | --- | --- | --- | --- | --- | --- | --- | --- | --- | --- | --- | --- |
| -0.4 | 0.000 | 0.002 | 0.000 | 0.000 | 0.000 | 0.000 | 0.000 | 0.000 | 0.000 | 0.000 | 28.1 | 0.295 |
| -0.2 | 0.000 | 0.070 | 0.000 | 0.000 | 0.000 | 0.000 | 0.000 | 0.000 | 0.000 | 0.000 | 115 | 1.21 |
| 0.0 | 0.000 | 0.480 | 0.000 | 0.000 | 0.001 | 0.001 | 0.000 | 0.000 | 0.001 | 0.000 | 296 | 3.14 |
| 0.2 | 0.001 | 1.031 | 0.000 | 0.000 | 0.003 | 0.003 | 0.000 | 0.002 | 0.004 | 0.002 | 521 | 5.57 |
| 0.4 | 0.001 | 1.377 | 0.001 | 0.000 | 0.004 | 0.004 | 0.000 | 0.006 | 0.009 | 0.007 | 690 | 7.45 |
| 0.6 | 0.002 | 1.415 | 0.001 | 0.001 | 0.005 | 0.005 | 0.001 | 0.007 | 0.016 | 0.008 | 736 | 8.01 |
| 0.8 | 0.002 | 1.134 | 0.001 | 0.001 | 0.004 | 0.004 | 0.001 | 0.005 | 0.017 | 0.006 | 674 | 7.4 |
| 1.0 | 0.002 | 0.955 | 0.001 | 0.001 | 0.005 | 0.004 | 0.001 | 0.003 | 0.015 | 0.005 | 576 | 6.37 |
| 1.2 | 0.003 | 0.801 | 0.001 | 0.001 | 0.005 | 0.002 | 0.001 | 0.002 | 0.016 | 0.004 | 477 | 5.3 |
| 1.4 | 0.002 | 0.543 | 0.001 | 0.001 | 0.004 | 0.002 | 0.000 | 0.001 | 0.013 | 0.002 | 393 | 4.39 |
| 1.6 | 0.002 | 0.558 | 0.001 | 0.002 | 0.007 | 0.002 | 0.000 | 0.001 | 0.011 | 0.001 | 344 | 3.85 |
| 1.8 | 0.002 | 0.556 | 0.001 | 0.003 | 0.007 | 0.002 | 0.001 | 0.001 | 0.010 | 0.000 | 292 | 3.28 |
| 2.0 | 0.001 | 0.336 | 0.000 | 0.003 | 0.004 | 0.001 | 0.000 | 0.000 | 0.006 | 0.000 | 199 | 2.25 |
| 2.2 | 0.000 | 0.086 | 0.000 | 0.001 | 0.001 | 0.000 | 0.000 | 0.000 | 0.002 | 0.000 | 103 | 1.26 |
| 2.4 | 0.000 | 0.016 | 0.000 | 0.000 | 0.000 | 0.000 | 0.000 | 0.002 | 0.000 | 0.000 | 79.1 | 1.41 |
| 2.6 | 0.006 | 0.125 | 0.001 | 0.000 | 0.000 | 0.000 | 0.000 | 0.029 | 0.000 | 0.000 | 158 | 3.34 |
| 2.8 | 0.018 | 0.434 | 0.004 | 0.000 | 0.002 | 0.000 | 0.000 | 0.098 | 0.000 | 0.001 | 279 | 5.96 |
| 3.0 | 0.019 | 0.514 | 0.004 | 0.000 | 0.002 | 0.001 | 0.000 | 0.114 | 0.000 | 0.002 | 323 | 6.87 |
| 3.2 | 0.011 | 0.344 | 0.002 | 0.000 | 0.001 | 0.001 | 0.000 | 0.074 | 0.000 | 0.001 | 251 | 5.3 |
| 3.4 | 0.003 | 0.126 | 0.001 | 0.000 | 0.000 | 0.000 | 0.000 | 0.027 | 0.000 | 0.000 | 133 | 2.79 |
| 3.6 | 0.000 | 0.016 | 0.000 | 0.000 | 0.000 | 0.000 | 0.000 | 0.003 | 0.000 | 0.000 | 47 | 0.98 |
| 3.8 | 0.000 | 0.001 | 0.000 | 0.000 | 0.000 | 0.000 | 0.000 | 0.000 | 0.000 | 0.000 | 10.5 | 0.218 |
| 5.4 | 0.001 | 0.001 | 0.000 | 0.000 | 0.000 | 0.000 | 0.002 | 0.000 | 0.000 | 0.000 | 33.7 | 1.6 |
| 5.6 | 0.011 | 0.027 | 0.001 | 0.000 | 0.000 | 0.000 | 0.037 | 0.000 | 0.000 | 0.000 | 104 | 4.93 |
| 5.8 | 0.044 | 0.112 | 0.003 | 0.000 | 0.000 | 0.000 | 0.149 | 0.000 | 0.000 | 0.000 | 179 | 8.51 |
| 6.0 | 0.039 | 0.104 | 0.003 | 0.000 | 0.000 | 0.000 | 0.137 | 0.000 | 0.000 | 0.000 | 176 | 8.36 |
| 6.2 | 0.010 | 0.029 | 0.001 | 0.000 | 0.000 | 0.000 | 0.037 | 0.000 | 0.000 | 0.000 | 99.7 | 4.74 |
| 6.4 | 0.001 | 0.003 | 0.000 | 0.000 | 0.000 | 0.000 | 0.003 | 0.000 | 0.000 | 0.000 | 33.2 | 1.58 |
| 10.6 | 0.000 | 0.000 | 0.000 | 0.000 | 0.002 | 0.000 | 0.000 | 0.000 | 0.000 | 0.000 | 113 | 1.37 |
| 10.8 | 0.001 | 0.000 | 0.000 | 0.000 | 0.121 | 0.000 | 0.000 | 0.000 | 0.000 | 0.000 | 502 | 6.08 |
| 11.0 | 0.015 | 0.001 | 0.000 | 0.000 | 1.483 | 0.000 | 0.000 | 0.000 | 0.000 | 0.000 | 1210 | 14.7 |
| 11.2 | 0.028 | 0.002 | 0.000 | 0.000 | 3.215 | 0.000 | 0.001 | 0.000 | 0.000 | 0.000 | 1590 | 19.2 |
| 11.4 | 0.009 | 0.001 | 0.000 | 0.000 | 1.230 | 0.000 | 0.000 | 0.000 | 0.000 | 0.000 | 1130 | 13.7 |
| 11.6 | 0.001 | 0.000 | 0.000 | 0.000 | 0.083 | 0.000 | 0.000 | 0.000 | 0.000 | 0.000 | 438 | 5.28 |
| 11.8 | 0.000 | 0.000 | 0.000 | 0.000 | 0.001 | 0.000 | 0.000 | 0.000 | 0.000 | 0.000 | 92 | 1.11 |
| 12.8 | 0.025 | 0.000 | 0.000 | 0.000 | 0.000 | 0.000 | 0.000 | 0.000 | 0.001 | 0.000 | 223 | 7.67 |
| 13.0 | 0.329 | 0.000 | 0.000 | 0.000 | 0.003 | 0.000 | 0.000 | 0.000 | 0.010 | 0.000 | 598 | 20.6 |
| 13.2 | 0.845 | 0.000 | 0.000 | 0.000 | 0.008 | 0.000 | 0.000 | 0.001 | 0.025 | 0.000 | 988 | 34.2 |
| 13.4 | 0.672 | 0.001 | 0.000 | 0.000 | 0.007 | 0.000 | 0.000 | 0.006 | 0.013 | 0.001 | 1220 | 42.8 |
| 13.6 | 1.083 | 0.004 | 0.000 | 0.000 | 0.012 | 0.000 | 0.000 | 0.023 | 0.002 | 0.003 | 1300 | 46.2 |
| 13.8 | 0.919 | 0.003 | 0.000 | 0.000 | 0.011 | 0.000 | 0.000 | 0.020 | 0.000 | 0.003 | 1070 | 38.3 |
| 14.0 | 0.191 | 0.001 | 0.000 | 0.000 | 0.003 | 0.000 | 0.001 | 0.004 | 0.000 | 0.001 | 623 | 22.5 |
| 14.2 | 0.131 | 0.002 | 0.000 | 0.000 | 0.002 | 0.000 | 0.012 | 0.000 | 0.000 | 0.000 | 392 | 14.5 |
| 14.4 | 0.366 | 0.005 | 0.000 | 0.000 | 0.004 | 0.000 | 0.035 | 0.000 | 0.000 | 0.000 | 369 | 13.9 |
| 14.6 | 0.197 | 0.003 | 0.000 | 0.000 | 0.002 | 0.000 | 0.019 | 0.000 | 0.000 | 0.000 | 277 | 10.4 |
| 14.8 | 0.020 | 0.000 | 0.000 | 0.000 | 0.000 | 0.000 | 0.002 | 0.000 | 0.000 | 0.000 | 120 | 4.53 |
| 20.4 | 0.000 | 0.000 | 0.000 | 0.000 | 0.000 | 0.000 | 0.000 | 0.000 | 0.039 | 0.000 | 1150 | 15.2 |
| 20.6 | 0.000 | 0.000 | 0.000 | 0.000 | 0.000 | 0.000 | 0.000 | 0.000 | 0.660 | 0.000 | 3340 | 44.1 |
| 20.8 | 0.005 | 0.002 | 0.000 | 0.000 | 0.000 | 0.000 | 0.000 | 0.000 | 2.193 | 0.000 | 5540 | 73.2 |
| 21.0 | 0.012 | 0.004 | 0.001 | 0.000 | 0.000 | 0.000 | 0.000 | 0.000 | 1.946 | 0.000 | 5340 | 70.5 |
| 21.2 | 0.005 | 0.002 | 0.000 | 0.000 | 0.000 | 0.000 | 0.000 | 0.000 | 0.539 | 0.000 | 3010 | 39.8 |
| 21.4 | 0.000 | 0.000 | 0.000 | 0.000 | 0.000 | 0.000 | 0.000 | 0.000 | 0.034 | 0.000 | 994 | 13.2 |
| 28.0 | 0.000 | 0.000 | 0.000 | 0.006 | 0.000 | 0.000 | 0.000 | 0.000 | 0.000 | 0.000 | 202 | 8.04 |
| 28.2 | 0.000 | 0.000 | 0.000 | 0.180 | 0.000 | 0.000 | 0.000 | 0.000 | 0.000 | 0.000 | 666 | 26.5 |
| 28.4 | 0.000 | 0.000 | 0.000 | 0.945 | 0.000 | 0.000 | 0.000 | 0.000 | 0.000 | 0.000 | 1180 | 47.1 |
| 28.6 | 0.000 | 0.000 | 0.000 | 0.840 | 0.000 | 0.000 | 0.000 | 0.000 | 0.000 | 0.000 | 1140 | 45.2 |
| 28.8 | 0.000 | 0.000 | 0.000 | 0.126 | 0.000 | 0.000 | 0.000 | 0.000 | 0.000 | 0.000 | 589 | 23.4 |
| 29.0 | 0.000 | 0.000 | 0.000 | 0.003 | 0.000 | 0.000 | 0.000 | 0.000 | 0.000 | 0.000 | 165 | 6.56 |

The peaks at 1.5 keV are below. A peak's place in LAK is the energy that has the same share of the electrons above it.

| Phase | Binding energy (eV) | In LAK (eV) | Height (b/eV per atom) | Made of |
| --- | --- | --- | --- | --- |
| K2SnCl6 | 0.6 ± <0.1 | 0.6 | 736 | Cl p 91% |
| K2SnCl6 | 3.0 ± <0.1 | 3.0 | 323 | Cl p 65%, Sn p 27% |
| K2SnCl6 | 5.9 ± 0.1 | 5.8 | 190 | Sn s 53%, Cl s 24%, Cl p 23% |
| K2SnCl6 | 11.2 ± 0.1 | 11.3 | 1590 | K p 98% |
| K2SnCl6 | 13.6 ± 0.2 | 13.8 | 1300 | Cl s 97% |
| K2SnCl6 | 20.9 ± 0.2 | 21.1 | 5820 | Sn d 100% |
| K2SnCl6 | 28.5 ± 0.3 | 28.8 | 1250 | K s 100% |

### AgAu3, a competing phase

In r²SCAN, on a 9×9×9 mesh, the Fermi level is at 8.0543 eV. The settings and the last cycles are below, and then, as a sample of VASP's projections, those of the highest filled band at the first k-point. The atoms are 1 Ag, 3 Au, in that order.

```
ENCUT = 500
ISMEAR = 0
SIGMA = 0.1
METAGGA = R2SCAN
LORBIT = 1
RWIGS = 1.45 1.36

       N       E                     dE             d eps       ncg     rms          rms(c)
DAV:   6    -0.169148791220E+03   -0.16686E-04   -0.11565E-05  2980   0.663E-02    0.613E-03
DAV:   7    -0.169148794621E+03   -0.34012E-05   -0.25675E-06  2111   0.323E-02
   1 F= -.16914879E+03 E0= -.16914684E+03  d E =-.390150E-02

band    37 # energy    6.29935514 # occ.  2.00000000
ion      s     py     pz     px    dxy    dyz    dz2    dxz  x2-y2  fy3x2   fxyz   fyz2    fz3   fxz2   fzx2    fx3    tot
    1  0.000  0.000  0.000  0.000  0.000  0.000  0.000  0.000  0.000  0.000  0.000  0.000  0.000  0.000  0.000  0.000  0.000
    2  0.000  0.000  0.000  0.000  0.102  0.000  0.000  0.372  0.000  0.000  0.000  0.000  0.000  0.000  0.000  0.000  0.475
    3  0.000  0.000  0.000  0.000  0.102  0.007  0.000  0.000  0.000  0.000  0.000  0.000  0.000  0.000  0.000  0.000  0.110
    4  0.000  0.000  0.000  0.000  0.000  0.007  0.000  0.372  0.000  0.000  0.000  0.000  0.000  0.000  0.000  0.000  0.380
tot    0.000  0.000  0.000  0.000  0.205  0.015  0.000  0.745  0.000  0.000  0.000  0.000  0.000  0.000  0.000  0.000  0.964
```

In LAK, on a 9×9×9 mesh, the Fermi level is at 8.5117 eV. The settings and the last cycles are below, and then, as a sample of VASP's projections, those of the highest filled band at the first k-point. The atoms are 1 Ag, 3 Au, in that order.

```
ENCUT = 500
ISMEAR = 0
SIGMA = 0.1
METAGGA = LAK
LORBIT = 1
RWIGS = 1.45 1.36

       N       E                     dE             d eps       ncg     rms          rms(c)
DAV:   6     0.198662711862E+03   -0.58793E-04   -0.15964E-04  5396   0.196E-01    0.256E-02
DAV:   7     0.198662714506E+03    0.26438E-05   -0.32275E-05  3768   0.854E-02
   1 F= 0.19866271E+03 E0= 0.19866547E+03  d E =-.551122E-02

band    37 # energy    6.60136472 # occ.  2.00000000
ion      s     py     pz     px    dxy    dyz    dz2    dxz  x2-y2  fy3x2   fxyz   fyz2    fz3   fxz2   fzx2    fx3    tot
    1  0.000  0.000  0.000  0.000  0.000  0.000  0.000  0.000  0.000  0.000  0.000  0.000  0.000  0.000  0.000  0.000  0.000
    2  0.000  0.000  0.000  0.000  0.465  0.000  0.000  0.015  0.000  0.000  0.000  0.000  0.000  0.000  0.000  0.000  0.480
    3  0.000  0.000  0.000  0.000  0.465  0.002  0.000  0.000  0.000  0.000  0.000  0.000  0.000  0.000  0.000  0.000  0.467
    4  0.000  0.000  0.000  0.000  0.000  0.002  0.000  0.015  0.000  0.000  0.000  0.000  0.000  0.000  0.000  0.000  0.017
tot    0.000  0.000  0.000  0.000  0.930  0.004  0.000  0.030  0.000  0.000  0.000  0.000  0.000  0.000  0.000  0.000  0.964
```

The filled states of r²SCAN, per eV and atom, summed from VASP's projections with a Gaussian of standard deviation 0.15 eV, and the two spectra in barns per eV and atom, are below. Rows with next to no filled states are left out.

| Binding energy (eV) | Ag s | Ag p | Ag d | Au s | Au p | Au d | Au f | At 1.5 keV | At 6 keV |
| --- | --- | --- | --- | --- | --- | --- | --- | --- | --- |
| -0.4 | 0.000 | 0.000 | 0.000 | 0.000 | 0.000 | 0.001 | 0.000 | 30.2 | 1.23 |
| -0.2 | 0.001 | 0.002 | 0.002 | 0.004 | 0.003 | 0.011 | 0.000 | 116 | 4.74 |
| 0.0 | 0.004 | 0.011 | 0.011 | 0.022 | 0.022 | 0.070 | 0.000 | 267 | 10.9 |
| 0.2 | 0.009 | 0.018 | 0.026 | 0.041 | 0.044 | 0.128 | 0.001 | 380 | 15.3 |
| 0.4 | 0.011 | 0.009 | 0.031 | 0.031 | 0.034 | 0.090 | 0.001 | 365 | 14.5 |
| 0.6 | 0.006 | 0.005 | 0.016 | 0.017 | 0.017 | 0.047 | 0.000 | 302 | 11.9 |
| 0.8 | 0.006 | 0.005 | 0.016 | 0.019 | 0.016 | 0.067 | 0.000 | 321 | 12.3 |
| 1.0 | 0.009 | 0.007 | 0.030 | 0.029 | 0.022 | 0.118 | 0.000 | 407 | 15.3 |
| 1.2 | 0.009 | 0.007 | 0.041 | 0.031 | 0.023 | 0.135 | 0.000 | 456 | 16.8 |
| 1.4 | 0.004 | 0.004 | 0.036 | 0.022 | 0.016 | 0.094 | 0.000 | 496 | 18 |
| 1.6 | 0.003 | 0.004 | 0.023 | 0.016 | 0.013 | 0.128 | 0.000 | 757 | 27.3 |
| 1.8 | 0.005 | 0.004 | 0.033 | 0.018 | 0.012 | 0.402 | 0.001 | 1430 | 50.9 |
| 2.0 | 0.006 | 0.004 | 0.072 | 0.025 | 0.015 | 0.822 | 0.001 | 2420 | 84.2 |
| 2.2 | 0.003 | 0.003 | 0.157 | 0.016 | 0.012 | 1.072 | 0.002 | 3570 | 120 |
| 2.4 | 0.002 | 0.003 | 0.438 | 0.010 | 0.010 | 1.470 | 0.002 | 4740 | 154 |
| 2.6 | 0.003 | 0.004 | 0.595 | 0.014 | 0.014 | 1.761 | 0.003 | 5370 | 172 |
| 2.8 | 0.003 | 0.006 | 0.441 | 0.015 | 0.017 | 1.518 | 0.003 | 5180 | 167 |
| 3.0 | 0.002 | 0.007 | 0.321 | 0.011 | 0.017 | 1.348 | 0.004 | 4730 | 154 |
| 3.2 | 0.002 | 0.010 | 0.317 | 0.013 | 0.021 | 1.294 | 0.004 | 4600 | 150 |
| 3.4 | 0.002 | 0.012 | 0.412 | 0.016 | 0.025 | 1.467 | 0.005 | 4700 | 151 |
| 3.6 | 0.004 | 0.013 | 0.494 | 0.016 | 0.026 | 1.279 | 0.005 | 4720 | 148 |
| 3.8 | 0.006 | 0.017 | 0.604 | 0.020 | 0.032 | 1.198 | 0.005 | 4640 | 142 |
| 4.0 | 0.006 | 0.019 | 0.554 | 0.020 | 0.036 | 1.152 | 0.005 | 4620 | 141 |
| 4.2 | 0.008 | 0.020 | 0.526 | 0.019 | 0.038 | 1.161 | 0.004 | 4930 | 150 |
| 4.4 | 0.013 | 0.021 | 0.748 | 0.029 | 0.048 | 1.476 | 0.005 | 5580 | 169 |
| 4.6 | 0.013 | 0.020 | 0.854 | 0.031 | 0.050 | 1.699 | 0.005 | 5930 | 179 |
| 4.8 | 0.011 | 0.017 | 0.698 | 0.024 | 0.042 | 1.441 | 0.004 | 5590 | 170 |
| 5.0 | 0.010 | 0.015 | 0.586 | 0.021 | 0.036 | 1.255 | 0.004 | 4980 | 152 |
| 5.2 | 0.008 | 0.014 | 0.519 | 0.018 | 0.034 | 1.165 | 0.004 | 4480 | 138 |
| 5.4 | 0.008 | 0.015 | 0.485 | 0.012 | 0.038 | 1.121 | 0.004 | 4060 | 126 |
| 5.6 | 0.009 | 0.014 | 0.368 | 0.010 | 0.033 | 0.935 | 0.003 | 3650 | 115 |
| 5.8 | 0.016 | 0.012 | 0.301 | 0.021 | 0.027 | 0.888 | 0.002 | 3470 | 111 |
| 6.0 | 0.025 | 0.013 | 0.324 | 0.043 | 0.028 | 1.022 | 0.002 | 3600 | 117 |
| 6.2 | 0.038 | 0.013 | 0.359 | 0.080 | 0.028 | 1.093 | 0.002 | 3750 | 123 |
| 6.4 | 0.048 | 0.012 | 0.384 | 0.120 | 0.029 | 1.061 | 0.002 | 3530 | 117 |
| 6.6 | 0.038 | 0.009 | 0.295 | 0.121 | 0.022 | 0.776 | 0.001 | 2810 | 93.9 |
| 6.8 | 0.018 | 0.007 | 0.162 | 0.103 | 0.013 | 0.426 | 0.001 | 1890 | 64.4 |
| 7.0 | 0.010 | 0.008 | 0.089 | 0.121 | 0.011 | 0.235 | 0.000 | 1150 | 41.3 |
| 7.2 | 0.011 | 0.009 | 0.051 | 0.127 | 0.011 | 0.143 | 0.000 | 677 | 26.4 |
| 7.4 | 0.009 | 0.006 | 0.016 | 0.082 | 0.008 | 0.054 | 0.000 | 371 | 16 |
| 7.6 | 0.010 | 0.004 | 0.004 | 0.063 | 0.006 | 0.020 | 0.000 | 193 | 9.55 |
| 7.8 | 0.010 | 0.003 | 0.002 | 0.054 | 0.005 | 0.010 | 0.000 | 113 | 6.46 |
| 8.0 | 0.010 | 0.002 | 0.001 | 0.049 | 0.004 | 0.006 | 0.000 | 80.2 | 5.02 |
| 8.2 | 0.009 | 0.002 | 0.001 | 0.043 | 0.003 | 0.004 | 0.000 | 61.2 | 4.04 |
| 8.4 | 0.006 | 0.001 | 0.000 | 0.029 | 0.002 | 0.002 | 0.000 | 47.5 | 3.25 |
| 8.6 | 0.008 | 0.001 | 0.000 | 0.034 | 0.002 | 0.001 | 0.000 | 39.2 | 2.77 |
| 8.8 | 0.006 | 0.001 | 0.000 | 0.027 | 0.001 | 0.001 | 0.000 | 31.7 | 2.28 |
| 9.0 | 0.004 | 0.000 | 0.000 | 0.018 | 0.000 | 0.000 | 0.000 | 23 | 1.68 |
| 9.2 | 0.003 | 0.000 | 0.000 | 0.014 | 0.000 | 0.000 | 0.000 | 14.7 | 1.08 |

The peaks at 1.5 keV are below. A peak's place in LAK is the energy that has the same share of the electrons above it.

| Phase | Binding energy (eV) | In LAK (eV) | Height (b/eV per atom) | Made of |
| --- | --- | --- | --- | --- |
| AgAu3 | 2.6 ± 0.2 | 2.8 | 5370 | Au d 80%, Ag d 19% |
| AgAu3 | 4.6 ± 0.1 | 4.7 | 5930 | Au d 71%, Ag d 27% |

### AgCl, a competing phase

In r²SCAN, on a 9×9×9 mesh, the highest filled level is at 3.5960 eV. The settings and the last cycles are below, and then, as a sample of VASP's projections, those of the highest filled band at the first k-point. The atoms are 1 Cl, 1 Ag, in that order.

```
ENCUT = 500
ISMEAR = 0
SIGMA = 0.03
METAGGA = R2SCAN
LORBIT = 1
RWIGS = 1.1 1.45

       N       E                     dE             d eps       ncg     rms          rms(c)
DAV:   6    -0.265583301598E+02   -0.40153E-05   -0.19047E-05  2656   0.416E-02    0.752E-03
DAV:   7    -0.265583320392E+02   -0.18794E-05   -0.40437E-07  1336   0.106E-02
   1 F= -.26558332E+02 E0= -.26558332E+02  d E =-.564394E-66

band    13 # energy    1.15291112 # occ.  2.00000000
ion      s     py     pz     px    dxy    dyz    dz2    dxz  x2-y2  fy3x2   fxyz   fyz2    fz3   fxz2   fzx2    fx3    tot
    1  0.000  0.000  0.000  0.000  0.000  0.000  0.008  0.000  0.002  0.000  0.000  0.000  0.000  0.000  0.000  0.000  0.010
    2  0.000  0.000  0.000  0.000  0.000  0.000  0.741  0.000  0.170  0.000  0.000  0.000  0.000  0.000  0.000  0.000  0.911
tot    0.000  0.000  0.000  0.000  0.000  0.000  0.749  0.000  0.172  0.000  0.000  0.000  0.000  0.000  0.000  0.000  0.921
```

In LAK, on a 9×9×9 mesh, the highest filled level is at 3.6910 eV. The settings and the last cycles are below, and then, as a sample of VASP's projections, those of the highest filled band at the first k-point. The atoms are 1 Cl, 1 Ag, in that order.

```
ENCUT = 500
ISMEAR = 0
SIGMA = 0.03
METAGGA = LAK
LORBIT = 1
RWIGS = 1.1 1.45

       N       E                     dE             d eps       ncg     rms          rms(c)
DAV:   8     0.282469548066E+02   -0.31963E-05   -0.14805E-06  1584   0.157E-02    0.146E-03
DAV:   9     0.282469567421E+02    0.19354E-05   -0.58439E-07  1136   0.899E-03
   1 F= 0.28246957E+02 E0= 0.28246957E+02  d E =-.217954E-18

band    13 # energy    1.32493980 # occ.  2.00000000
ion      s     py     pz     px    dxy    dyz    dz2    dxz  x2-y2  fy3x2   fxyz   fyz2    fz3   fxz2   fzx2    fx3    tot
    1  0.000  0.000  0.000  0.000  0.000  0.000  0.000  0.000  0.009  0.000  0.000  0.000  0.000  0.000  0.000  0.000  0.010
    2  0.000  0.000  0.000  0.000  0.000  0.000  0.028  0.000  0.885  0.000  0.000  0.000  0.000  0.000  0.000  0.000  0.914
tot    0.000  0.000  0.000  0.000  0.000  0.000  0.029  0.000  0.895  0.000  0.000  0.000  0.000  0.000  0.000  0.000  0.924
```

The filled states of r²SCAN, per eV and atom, summed from VASP's projections with a Gaussian of standard deviation 0.15 eV, and the two spectra in barns per eV and atom, are below. Rows with next to no filled states are left out.

| Binding energy (eV) | Cl s | Cl p | Cl d | Ag s | Ag p | Ag d | Ag f | At 1.5 keV | At 6 keV |
| --- | --- | --- | --- | --- | --- | --- | --- | --- | --- |
| -0.4 | 0.000 | 0.002 | 0.000 | 0.000 | 0.000 | 0.003 | 0.000 | 76.7 | 0.88 |
| -0.2 | 0.000 | 0.034 | 0.000 | 0.000 | 0.000 | 0.055 | 0.000 | 269 | 3.09 |
| 0.0 | 0.000 | 0.139 | 0.000 | 0.000 | 0.001 | 0.234 | 0.000 | 612 | 7.09 |
| 0.2 | 0.002 | 0.249 | 0.001 | 0.001 | 0.005 | 0.449 | 0.001 | 974 | 11.3 |
| 0.4 | 0.003 | 0.291 | 0.002 | 0.002 | 0.007 | 0.542 | 0.001 | 1170 | 13.7 |
| 0.6 | 0.003 | 0.203 | 0.002 | 0.005 | 0.007 | 0.426 | 0.001 | 1250 | 14.9 |
| 0.8 | 0.007 | 0.239 | 0.003 | 0.008 | 0.012 | 0.602 | 0.002 | 1400 | 16.8 |
| 1.0 | 0.009 | 0.264 | 0.004 | 0.012 | 0.013 | 0.690 | 0.002 | 1540 | 18.6 |
| 1.2 | 0.007 | 0.183 | 0.004 | 0.013 | 0.010 | 0.585 | 0.002 | 1720 | 20.9 |
| 1.4 | 0.013 | 0.188 | 0.004 | 0.013 | 0.012 | 0.830 | 0.002 | 2350 | 28.3 |
| 1.6 | 0.013 | 0.231 | 0.004 | 0.020 | 0.012 | 1.333 | 0.003 | 3800 | 45.3 |
| 1.8 | 0.011 | 0.306 | 0.004 | 0.033 | 0.012 | 2.786 | 0.004 | 5860 | 69.2 |
| 2.0 | 0.008 | 0.206 | 0.005 | 0.022 | 0.007 | 3.860 | 0.003 | 7330 | 85.9 |
| 2.2 | 0.005 | 0.083 | 0.007 | 0.006 | 0.003 | 3.868 | 0.002 | 6970 | 81.2 |
| 2.4 | 0.002 | 0.058 | 0.007 | 0.002 | 0.002 | 2.196 | 0.001 | 4860 | 56.5 |
| 2.6 | 0.001 | 0.034 | 0.003 | 0.001 | 0.001 | 0.756 | 0.001 | 2460 | 28.6 |
| 2.8 | 0.000 | 0.024 | 0.001 | 0.000 | 0.001 | 0.182 | 0.000 | 964 | 11.2 |
| 3.0 | 0.000 | 0.066 | 0.000 | 0.000 | 0.003 | 0.077 | 0.001 | 431 | 5.07 |
| 3.2 | 0.000 | 0.165 | 0.001 | 0.001 | 0.008 | 0.120 | 0.002 | 432 | 5.16 |
| 3.4 | 0.001 | 0.291 | 0.001 | 0.002 | 0.015 | 0.209 | 0.004 | 648 | 7.8 |
| 3.6 | 0.001 | 0.425 | 0.002 | 0.004 | 0.022 | 0.310 | 0.004 | 958 | 11.5 |
| 3.8 | 0.001 | 0.550 | 0.002 | 0.007 | 0.026 | 0.440 | 0.004 | 1360 | 16.3 |
| 4.0 | 0.002 | 0.772 | 0.002 | 0.010 | 0.035 | 0.649 | 0.004 | 1790 | 21.5 |
| 4.2 | 0.002 | 1.020 | 0.002 | 0.015 | 0.043 | 0.889 | 0.004 | 1920 | 23.3 |
| 4.4 | 0.002 | 0.689 | 0.001 | 0.019 | 0.033 | 0.527 | 0.002 | 1550 | 19.4 |
| 4.6 | 0.002 | 0.465 | 0.000 | 0.043 | 0.027 | 0.200 | 0.001 | 1040 | 14.1 |
| 4.8 | 0.003 | 0.503 | 0.000 | 0.072 | 0.022 | 0.192 | 0.001 | 730 | 11.1 |
| 5.0 | 0.002 | 0.384 | 0.000 | 0.071 | 0.011 | 0.142 | 0.001 | 527 | 8.6 |
| 5.2 | 0.001 | 0.190 | 0.000 | 0.043 | 0.003 | 0.063 | 0.000 | 315 | 5.38 |
| 5.4 | 0.000 | 0.064 | 0.000 | 0.016 | 0.001 | 0.020 | 0.000 | 142 | 2.52 |
| 5.6 | 0.000 | 0.011 | 0.000 | 0.003 | 0.000 | 0.003 | 0.000 | 46.6 | 0.855 |
| 15.0 | 0.035 | 0.000 | 0.000 | 0.000 | 0.000 | 0.001 | 0.000 | 360 | 12.8 |
| 15.2 | 0.535 | 0.000 | 0.000 | 0.001 | 0.004 | 0.007 | 0.001 | 991 | 35.4 |
| 15.4 | 1.591 | 0.000 | 0.000 | 0.006 | 0.014 | 0.018 | 0.003 | 1540 | 55 |
| 15.6 | 1.132 | 0.000 | 0.000 | 0.010 | 0.010 | 0.009 | 0.002 | 1390 | 49.7 |
| 15.8 | 0.327 | 0.000 | 0.000 | 0.006 | 0.002 | 0.001 | 0.000 | 753 | 27.1 |
| 16.0 | 0.053 | 0.000 | 0.000 | 0.001 | 0.000 | 0.000 | 0.000 | 259 | 9.35 |
| 16.2 | 0.003 | 0.000 | 0.000 | 0.000 | 0.000 | 0.000 | 0.000 | 58.5 | 2.12 |

The peaks at 1.5 keV are below. A peak's place in LAK is the energy that has the same share of the electrons above it.

| Phase | Binding energy (eV) | In LAK (eV) | Height (b/eV per atom) | Made of |
| --- | --- | --- | --- | --- |
| AgCl | 2.1 ± <0.1 | 2.1 | 7420 | Ag d 99% |
| AgCl | 4.2 ± 0.1 | 4.1 | 1920 | Ag d 75%, Cl p 22% |
| AgCl | 15.5 ± 0.2 | 15.7 | 1560 | Cl s 98% |

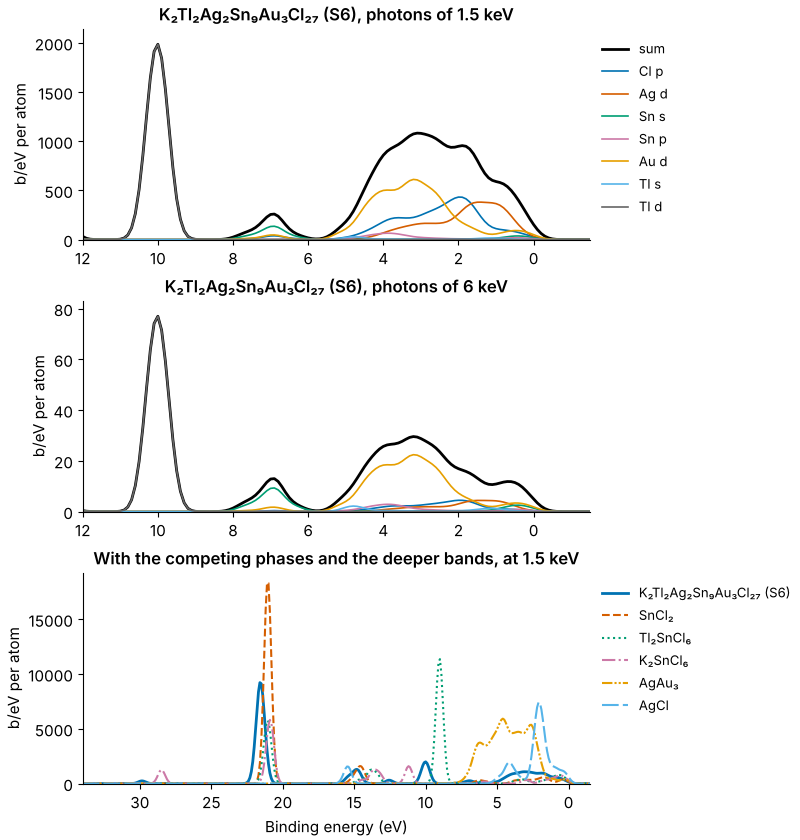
The valence photoemission of K2Tl2Ag2Sn9Au3Cl27 (S6) in r²SCAN without spin–orbit coupling, by orbital at two photon energies, and beside its competing phases. Each crystal's energies are counted from its own valence top, or Fermi level if it has no gap, and lines are drawn 0.6 eV wide. The first two panels are scaled to the upper band, so a deeper peak may run off them.

Each is the whole time from the start to the converged result. Like runs can differ several times over from one machine to another.

```
```

## X-ray absorption at the K edges of K2Tl2Ag2Sn9Au3Cl27, polymorph S6

At a K edge an X-ray lifts a 1s electron into the empty states that have p character at the same atom. The edge's place follows the atom's charge, and its shape the neighbours' arrangement, so it is a fingerprint of the site that needs no long-range order. An electron-loss spectrum at small angles has the same shape.

The hole pulls those states down, so it is put in. For each absorbing site a supercell is converged in r²SCAN at a cutoff of 450 eV, with the atoms held and one electron taken from that atom's 1s shell. With that density held, many more bands are found on a mesh at least as fine, and VASP sums the dipole transitions into the imaginary permittivity ε₂. It prints that multiplied by the factor CH_AMPLIFICATION, and the cross-section is σ = ωε₂V/c, with V the supercell's volume.

A transition's energy is the cost of making the hole, plus the empty level's own energy, which in a metal is counted from the Fermi level. That holds a constant of the absorber's PAW file, so only differences between crystals have meaning. The absorbing atom can have a fuller PAW file than the others, with its hole or without, so one supercell's energy and count of electrons can differ from one absorbing element to the next. The holes are made on sites that are picked to differ in the ground state's core levels and in neighbours, and each stands for the sites that are most like it in both. Quadrupole transitions, spin–orbit coupling, vibrations, multiplets and the hole's lifetime are left out.

Polymorph S6 has the space group P1 and 45 atoms in its cell. Taken as metals: AgAu3.

For reference, SnCl2, Tl2SnCl6, K2SnCl6, AgAu3 and AgCl are relaxed in the same way and put through the same calculation. They made up the lowest mixture of competing phases at 0 K in the learned potential of the structure search. DFT may favour another mixture, so a sample that split could hold other phases, with other spectra.

### K2Tl2Ag2Sn9Au3Cl27, polymorph S6

Within 0.02 Å its space group is P1, and its cell of 45 atoms has these vectors in Å, which fix x, y and z: a₁ = (10.2082, -0.0049, -0.0049); a₂ = (-1.8719, 10.4038, 0.0182); a₃ = (-0.3850, -3.7118, 12.2527). Each atom's number in VASP's tables for this cell (a supercell has its own), its site and its fractional coordinates are:

(This output is printed above, under “Field gradients at the nuclei of K2Tl2Ag2Sn9Au3Cl27, polymorph S6”.)

(This table is printed above, under “NMR shieldings of K2Tl2Ag2Sn9Au3Cl27, polymorph S6”.)

Its holes are made in a supercell of 45 atoms, in which a hole's images lie at least 10.2 Å away. The electron leaves the cell, whose charge a uniform background cancels.

With this electronic permittivity, from r²SCAN for independent particles, the images' energy is 0.412 eV.

```
  frequency dependent      REAL DIELECTRIC FUNCTION (independent particle, no local field effects) density-density
     E(ev)        X           Y           Z
  ------------------------------------------------
    0.000000    4.555556    4.592009    4.323140
```

Only the diagonal is shown and used.

A hole in Cl3's 1s shell, on a 2×2×2 mesh. The settings with the hole are below, and then the last cycles without it and with it.

```
ENCUT = 450
LREAL = Auto
NBANDS = 158
ISMEAR = 0
SIGMA = 0.03
METAGGA = R2SCAN
ICORELEVEL = 2
CLNT = 1
CLN = 1
CLL = 0
CLZ = 1
NELECT = 300.0

       N       E                     dE             d eps       ncg     rms          rms(c)
DAV:   7    -0.748498506589E+03   -0.19129E-04   -0.72498E-04  3368   0.616E-02    0.344E-02
DAV:   8    -0.748498498258E+03    0.83317E-05   -0.45060E-05  1424   0.338E-02
   1 F= -.74849850E+03 E0= -.74849850E+03  d E =-.755749E-16
the core state eigenenergies are
   1-  1s  -2776.4335  2s   -254.4615  2p   -193.3516

       N       E                     dE             d eps       ncg     rms          rms(c)
DAV:  13    -0.723172917285E+03    0.11134E-03   -0.10815E-03  2728   0.807E-02    0.180E-01
DAV:  14    -0.723172900460E+03    0.16825E-04   -0.24159E-04  2408   0.499E-02
   1 F= -.72317290E+03 E0= -.72317290E+03  d E =-.378897E-22
```

The transitions use 880 bands on a 3×3×2 mesh, and are amplified 300000 times. These are VASP's rows round the strongest, with the energy in eV on its own scale and ε₂ along xx, yy and zz, cut of the off-diagonal columns, which aren't used:

```
   2753.956078114662      0.007826275346      0.009477396340      0.025845442316
   2753.978975567641      0.028457958408      0.035241152942      0.096559410306
   2754.001873020619      0.077834445736      0.098419454169      0.270868284849
   2754.024770473598      0.168175245181      0.215117347186      0.594302226818
   2754.047667926576      0.294620542720      0.376135764063      1.042043770026
   2754.070565379554      0.415161921852      0.524511077806      1.453248001932
   2754.093462832533      0.463555706411      0.580442897423      1.597914464219
   2754.116360285511      0.415944247043      0.521634607529      1.411519977054
   2754.139257738490      0.311847489515      0.396585600871      1.045544108224
   2754.162155191468      0.196249318815      0.254114285946      0.654064717146
   2754.185052644446      0.097436467316      0.127847818945      0.324450197127
   2754.207950097425      0.035238964991      0.046569614626      0.117518330463
   2754.230847550403      0.008795146654      0.011661900900      0.029397106925
```

In the strongest row the mean of xx, yy and zz is 0.881, so before any further broadening σ = 2754.1 eV × (0.881/300000) × 1302 Å³/(ħc = 1973.3 eV Å) = 0.533 Mb, as 1 Å² is 100 Mb. The table's scale differs from the bands' by a constant, and on theirs that row is at 2.88 eV.

With the PAW file's arbitrary constant, the hole changes the energy by (-723.173) − (-748.498) = 25.326 eV, and the lowest empty level is at 2.808 eV. So on the scale with that constant, which isn't the photon's energy, the transitions begin at 28.134 eV. This site stands for Cl3, Cl15, Cl16, Cl22.

A hole in Cl8's 1s shell, on a 2×2×2 mesh. The settings with the hole are below, and then the last cycles without it and with it.

```
ENCUT = 450
LREAL = Auto
NBANDS = 158
ISMEAR = 0
SIGMA = 0.03
METAGGA = R2SCAN
ICORELEVEL = 2
CLNT = 1
CLN = 1
CLL = 0
CLZ = 1
NELECT = 300.0

       N       E                     dE             d eps       ncg     rms          rms(c)
DAV:   7    -0.748498480705E+03   -0.13337E-04   -0.75731E-04  3344   0.627E-02    0.346E-02
DAV:   8    -0.748498473554E+03    0.71507E-05   -0.47569E-05  1448   0.337E-02
   1 F= -.74849847E+03 E0= -.74849847E+03  d E =-.743561E-16
the core state eigenenergies are
   1-  1s  -2776.5089  2s   -254.5481  2p   -193.4372

       N       E                     dE             d eps       ncg     rms          rms(c)
DAV:  15    -0.722903213297E+03   -0.87634E-04   -0.88848E-04  3288   0.110E-01    0.586E-02
DAV:  16    -0.722903229754E+03   -0.16457E-04   -0.35740E-04  2704   0.613E-02
   1 F= -.72290323E+03 E0= -.72290323E+03  d E =-.329436E-14
```

The transitions use 880 bands on a 3×3×2 mesh, and are amplified 300000 times. These are VASP's rows round the strongest, with the energy in eV on its own scale and ε₂ along xx, yy and zz, cut of the off-diagonal columns, which aren't used:

```
   2753.881620614226      0.001524782922      0.000526485802      0.003916846598
   2753.904557294466      0.010034928000      0.003428078980      0.025419671009
   2753.927493974707      0.046558988492      0.015689076931      0.115535957921
   2753.950430654947      0.156994209177      0.052071392542      0.379051543448
   2753.973367335188      0.394731460262      0.128893267471      0.923931302802
   2753.996304015428      0.745169048335      0.240274210740      1.694749777257
   2754.019240695668      1.039632929369      0.332460907885      2.313419709907
   2754.042177375909      1.042641205169      0.331933022282      2.287696592491
   2754.065114056149      0.731929776220      0.232560905073      1.593044956383
   2754.088050736390      0.352620658937      0.111984912636      0.764240307020
   2754.110987416630      0.115067061726      0.036553542550      0.248891098331
   2754.133924096871      0.025217615712      0.008016541368      0.054505933575
   2754.156860777111      0.003690730189      0.001174315212      0.007976926547
```

In the strongest row the mean of xx, yy and zz is 1.23, so before any further broadening σ = 2754.0 eV × (1.23/300000) × 1302 Å³/(ħc = 1973.3 eV Å) = 0.744 Mb, as 1 Å² is 100 Mb. The table's scale differs from the bands' by a constant, and on theirs that row is at 2.80 eV.

With the PAW file's arbitrary constant, the hole changes the energy by (-722.903) − (-748.498) = 25.595 eV, and the lowest empty level is at 2.771 eV. So on the scale with that constant, which isn't the photon's energy, the transitions begin at 28.367 eV. This site stands for Cl8.

A hole in Cl13's 1s shell, on a 2×2×2 mesh. The settings with the hole are below, and then the last cycles without it and with it.

```
ENCUT = 450
LREAL = Auto
NBANDS = 158
ISMEAR = 0
SIGMA = 0.03
METAGGA = R2SCAN
ICORELEVEL = 2
CLNT = 1
CLN = 1
CLL = 0
CLZ = 1
NELECT = 300.0

       N       E                     dE             d eps       ncg     rms          rms(c)
DAV:   7    -0.748496220382E+03   -0.14998E-04   -0.73686E-04  3360   0.620E-02    0.342E-02
DAV:   8    -0.748496213466E+03    0.69161E-05   -0.45489E-05  1424   0.331E-02
   1 F= -.74849621E+03 E0= -.74849621E+03  d E =-.853523E-16
the core state eigenenergies are
   1-  1s  -2776.3339  2s   -254.3579  2p   -193.2484

       N       E                     dE             d eps       ncg     rms          rms(c)
DAV:  15    -0.723088068291E+03   -0.65266E-04   -0.58363E-04  2968   0.598E-02    0.812E-02
DAV:  16    -0.723088045840E+03    0.22451E-04   -0.34771E-05  1408   0.206E-02
   1 F= -.72308805E+03 E0= -.72308805E+03  d E =-.113057E-10
```

The transitions use 880 bands on a 3×3×2 mesh, and are amplified 300000 times. These are VASP's rows round the strongest, with the energy in eV on its own scale and ε₂ along xx, yy and zz, cut of the off-diagonal columns, which aren't used:

```
   2753.848581210618      0.009761642701      0.000745337390      0.014881556362
   2753.871500023638      0.059698153169      0.004530489974      0.090755360288
   2753.894418836658      0.250873436379      0.018939481324      0.380132326798
   2753.917337649678      0.733393752396      0.055193413609      1.107409289865
   2753.940256462698      1.509533653580      0.113576014368      2.272318780030
   2753.963175275718      2.210228050585      0.166671311568      3.320277914332
   2753.986094088738      2.318447606506      0.175341097101      3.481168821867
   2754.009012901758      1.746886902364      0.132248488822      2.626066440969
   2754.031931714778      0.942776244647      0.071177953000      1.420750094112
   2754.054850527797      0.361386796122      0.027101665687      0.546276873459
   2754.077769340818      0.097159316572      0.007217861720      0.147313480485
   2754.100688153837      0.018062137326      0.001327934273      0.027457359154
   2754.123606966858      0.002290965014      0.000166774388      0.003489755776
```

In the strongest row the mean of xx, yy and zz is 1.99, so before any further broadening σ = 2754.0 eV × (1.99/300000) × 1302 Å³/(ħc = 1973.3 eV Å) = 1.21 Mb, as 1 Å² is 100 Mb. The table's scale differs from the bands' by a constant, and on theirs that row is at 2.77 eV.

With the PAW file's arbitrary constant, the hole changes the energy by (-723.088) − (-748.496) = 25.408 eV, and the lowest empty level is at 2.735 eV. So on the scale with that constant, which isn't the photon's energy, the transitions begin at 28.143 eV. This site stands for Cl5, Cl7, Cl9, Cl13, Cl14, Cl19, Cl21.

A hole in Cl17's 1s shell, on a 2×2×2 mesh. The settings with the hole are below, and then the last cycles without it and with it.

```
ENCUT = 450
LREAL = Auto
NBANDS = 158
ISMEAR = 0
SIGMA = 0.03
METAGGA = R2SCAN
ICORELEVEL = 2
CLNT = 1
CLN = 1
CLL = 0
CLZ = 1
NELECT = 300.0

       N       E                     dE             d eps       ncg     rms          rms(c)
DAV:   7    -0.748496449704E+03   -0.12444E-04   -0.75350E-04  3344   0.625E-02    0.341E-02
DAV:   8    -0.748496442462E+03    0.72421E-05   -0.47870E-05  1440   0.337E-02
   1 F= -.74849644E+03 E0= -.74849644E+03  d E =-.814829E-16
the core state eigenenergies are
   1-  1s  -2776.7757  2s   -254.7975  2p   -193.6883

       N       E                     dE             d eps       ncg     rms          rms(c)
DAV:  15    -0.723020620744E+03   -0.10608E-03   -0.27597E-04  2496   0.442E-02    0.591E-02
DAV:  16    -0.723020599607E+03    0.21136E-04   -0.34770E-05  1408   0.225E-02
   1 F= -.72302060E+03 E0= -.72302060E+03  d E =-.150938E-15
```

The transitions use 880 bands on a 3×3×2 mesh, and are amplified 300000 times. These are VASP's rows round the strongest, with the energy in eV on its own scale and ε₂ along xx, yy and zz, cut of the off-diagonal columns, which aren't used:

```
   2754.826618610206      0.016142863799      0.025541337031      0.013207174442
   2754.849512337712      0.030727729902      0.064755810029      0.037743635487
   2754.872406065218      0.082561504741      0.185615940975      0.117994095634
   2754.895299792725      0.186056239758      0.417308216354      0.285067829649
   2754.918193520231      0.328169443137      0.728749597733      0.538559346945
   2754.941087247737      0.460337354094      1.013300136025      0.803271282565
   2754.963980975243      0.506395984187      1.105501592252      0.919354503041
   2754.986874702750      0.417680046077      0.903003445510      0.772050149538
   2755.009768430256      0.246660334371      0.527021777654      0.458428596712
   2755.032662157762      0.101053311192      0.213074043608      0.188088737798
   2755.055555885268      0.028243329748      0.058963687336      0.052674948776
   2755.078449612775      0.005646503913      0.013564028575      0.010239488236
   2755.101343340281      0.003192165606      0.016635996190      0.002978719907
```

In the strongest row the mean of xx, yy and zz is 0.844, so before any further broadening σ = 2755.0 eV × (0.844/300000) × 1302 Å³/(ħc = 1973.3 eV Å) = 0.511 Mb, as 1 Å² is 100 Mb. The table's scale differs from the bands' by a constant, and on theirs that row is at 3.75 eV.

With the PAW file's arbitrary constant, the hole changes the energy by (-723.021) − (-748.496) = 25.476 eV, and the lowest empty level is at 2.913 eV. So on the scale with that constant, which isn't the photon's energy, the transitions begin at 28.389 eV. This site stands for Cl17.

A hole in Cl23's 1s shell, on a 2×2×2 mesh. The settings with the hole are below, and then the last cycles without it and with it.

```
ENCUT = 450
LREAL = Auto
NBANDS = 158
ISMEAR = 0
SIGMA = 0.03
METAGGA = R2SCAN
ICORELEVEL = 2
CLNT = 1
CLN = 1
CLL = 0
CLZ = 1
NELECT = 300.0

       N       E                     dE             d eps       ncg     rms          rms(c)
DAV:   7    -0.748497793791E+03   -0.18869E-04   -0.65893E-04  3328   0.584E-02    0.334E-02
DAV:   8    -0.748497786081E+03    0.77105E-05   -0.39721E-05  1408   0.325E-02
   1 F= -.74849779E+03 E0= -.74849779E+03  d E =-.838628E-16
the core state eigenenergies are
   1-  1s  -2776.5848  2s   -254.5956  2p   -193.4873

       N       E                     dE             d eps       ncg     rms          rms(c)
DAV:  13    -0.723022968625E+03    0.30393E-03   -0.12120E-03  2848   0.102E-01    0.166E-01
DAV:  14    -0.723022969632E+03   -0.10070E-05   -0.27860E-04  2632   0.419E-02
   1 F= -.72302297E+03 E0= -.72302297E+03  d E =-.433868E-11
```

The transitions use 880 bands on a 3×3×2 mesh, and are amplified 300000 times. These are VASP's rows round the strongest, with the energy in eV on its own scale and ε₂ along xx, yy and zz, cut of the off-diagonal columns, which aren't used:

```
   2754.599440092249      0.766843278987      0.082001279497      0.520494444088
   2754.622349029805      1.012463782885      0.096342794947      0.660398445299
   2754.645257967361      1.097012432259      0.105583517140      0.688775283798
   2754.668166904918      1.076602699279      0.125502410455      0.643357826637
   2754.691075842474      1.119541714838      0.168154227064      0.632512440256
   2754.713984780030      1.240317827249      0.212413730886      0.670006179869
   2754.736893717586      1.294295756710      0.219524715984      0.672612625568
   2754.759802655142      1.234659922818      0.186052512768      0.613066598809
   2754.782711592698      1.103404559912      0.141603998387      0.523658990303
   2754.805620530255      0.871257748084      0.101553642823      0.401327451946
   2754.828529467811      0.546970986038      0.066950922040      0.246778279586
   2754.851438405367      0.268734474715      0.047733016349      0.113896553494
   2754.874347342923      0.145928137100      0.054176801399      0.045085006115
```

In the strongest row the mean of xx, yy and zz is 0.729, so before any further broadening σ = 2754.7 eV × (0.729/300000) × 1302 Å³/(ħc = 1973.3 eV Å) = 0.441 Mb, as 1 Å² is 100 Mb. The table's scale differs from the bands' by a constant, and on theirs that row is at 3.52 eV.

With the PAW file's arbitrary constant, the hole changes the energy by (-723.023) − (-748.498) = 25.475 eV, and the lowest empty level is at 3.180 eV. So on the scale with that constant, which isn't the photon's energy, the transitions begin at 28.655 eV. This site stands for Cl1, Cl23, Cl24.

A hole in Cl25's 1s shell, on a 2×2×2 mesh. The settings with the hole are below, and then the last cycles without it and with it.

```
ENCUT = 450
LREAL = Auto
NBANDS = 158
ISMEAR = 0
SIGMA = 0.03
METAGGA = R2SCAN
ICORELEVEL = 2
CLNT = 1
CLN = 1
CLL = 0
CLZ = 1
NELECT = 300.0

       N       E                     dE             d eps       ncg     rms          rms(c)
DAV:   7    -0.748498598091E+03   -0.14091E-04   -0.74447E-04  3352   0.621E-02    0.343E-02
DAV:   8    -0.748498590724E+03    0.73676E-05   -0.46846E-05  1424   0.334E-02
   1 F= -.74849859E+03 E0= -.74849859E+03  d E =-.924444E-16
the core state eigenenergies are
   1-  1s  -2776.6290  2s   -254.6607  2p   -193.5506

       N       E                     dE             d eps       ncg     rms          rms(c)
DAV:  16    -0.723059807843E+03    0.55323E-04   -0.37731E-04  2768   0.914E-02    0.570E-02
DAV:  17    -0.723059788393E+03    0.19451E-04   -0.94371E-05  1632   0.293E-02
   1 F= -.72305979E+03 E0= -.72305979E+03  d E =-.200867E-16
```

The transitions use 880 bands on a 3×3×2 mesh, and are amplified 300000 times. These are VASP's rows round the strongest, with the energy in eV on its own scale and ε₂ along xx, yy and zz, cut of the off-diagonal columns, which aren't used:

```
   2754.514500284056      0.088115715495      0.326432451347      0.061687310858
   2754.537404118711      0.102130182480      0.669141034438      0.114784522550
   2754.560307953366      0.120728255661      1.084190411552      0.183331477880
   2754.583211788020      0.122166594606      1.468513368477      0.244841018192
   2754.606115622675      0.108437292574      1.795589278352      0.289291526283
   2754.629019457330      0.098130356451      2.078833612709      0.320211973398
   2754.651923291985      0.101112784590      2.237093920540      0.332671598153
   2754.674827126639      0.113187841408      2.189280098118      0.321142974482
   2754.697730961294      0.122983672490      1.976791632707      0.290967444020
   2754.720634795949      0.117245082674      1.623930001575      0.239279311512
   2754.743538630603      0.092156591174      1.136899905654      0.165350313566
   2754.766442465258      0.058238547142      0.639726987036      0.091387415012
   2754.789346299913      0.030067888362      0.283119401988      0.041704750594
```

In the strongest row the mean of xx, yy and zz is 0.89, so before any further broadening σ = 2754.7 eV × (0.89/300000) × 1302 Å³/(ħc = 1973.3 eV Å) = 0.539 Mb, as 1 Å² is 100 Mb. The table's scale differs from the bands' by a constant, and on theirs that row is at 3.43 eV.

With the PAW file's arbitrary constant, the hole changes the energy by (-723.060) − (-748.499) = 25.439 eV, and the lowest empty level is at 3.122 eV. So on the scale with that constant, which isn't the photon's energy, the transitions begin at 28.561 eV. This site stands for Cl25.

A hole in Cl26's 1s shell, on a 2×2×2 mesh. The settings with the hole are below, and then the last cycles without it and with it.

```
ENCUT = 450
LREAL = Auto
NBANDS = 158
ISMEAR = 0
SIGMA = 0.03
METAGGA = R2SCAN
ICORELEVEL = 2
CLNT = 1
CLN = 1
CLL = 0
CLZ = 1
NELECT = 300.0

       N       E                     dE             d eps       ncg     rms          rms(c)
DAV:   7    -0.748497432181E+03   -0.16192E-04   -0.73439E-04  3344   0.615E-02    0.339E-02
DAV:   8    -0.748497424419E+03    0.77615E-05   -0.44558E-05  1424   0.334E-02
   1 F= -.74849742E+03 E0= -.74849742E+03  d E =-.800597E-16
the core state eigenenergies are
   1-  1s  -2776.6382  2s   -254.6577  2p   -193.5486

       N       E                     dE             d eps       ncg     rms          rms(c)
DAV:  14    -0.722874722038E+03   -0.30048E-03   -0.61222E-04  2768   0.961E-02    0.433E-02
DAV:  15    -0.722874763124E+03   -0.41086E-04   -0.44952E-04  2776   0.574E-02
   1 F= -.72287476E+03 E0= -.72287476E+03  d E =-.127850E-22
```

The transitions use 880 bands on a 3×3×2 mesh, and are amplified 300000 times. These are VASP's rows round the strongest, with the energy in eV on its own scale and ε₂ along xx, yy and zz, cut of the off-diagonal columns, which aren't used:

```
   2753.753827767069      0.000264179997      0.004835885035      0.000288394526
   2753.776753895510      0.002180760456      0.040444477623      0.002398233647
   2753.799680023951      0.012002920499      0.226692159321      0.013358701192
   2753.822606152391      0.044331066085      0.858561742828      0.050296100142
   2753.845532280832      0.110994294043      2.224361940581      0.129797917880
   2753.868458409273      0.191350678570      4.011012443951      0.234185552325
   2753.891384537713      0.232052377923      5.142260042720      0.302456581331
   2753.914310666154      0.202743062743      4.782686110025      0.285344290753
   2753.937236794595      0.129909821576      3.262005707189      0.198045768849
   2753.960162923036      0.061199810516      1.624673891682      0.100134725000
   2753.983089051476      0.020906859839      0.581296670181      0.036137111949
   2754.006015179917      0.005068254537      0.146394603796      0.009111777212
   2754.028941308357      0.000854299320      0.025491399529      0.001578671444
```

In the strongest row the mean of xx, yy and zz is 1.89, so before any further broadening σ = 2753.9 eV × (1.89/300000) × 1302 Å³/(ħc = 1973.3 eV Å) = 1.15 Mb, as 1 Å² is 100 Mb. The table's scale differs from the bands' by a constant, and on theirs that row is at 2.67 eV.

With the PAW file's arbitrary constant, the hole changes the energy by (-722.875) − (-748.497) = 25.623 eV, and the lowest empty level is at 2.658 eV. So on the scale with that constant, which isn't the photon's energy, the transitions begin at 28.281 eV. This site stands for Cl2, Cl10, Cl11, Cl12, Cl18, Cl26.

A hole in Cl27's 1s shell, on a 2×2×2 mesh. The settings with the hole are below, and then the last cycles without it and with it.

```
ENCUT = 450
LREAL = Auto
NBANDS = 158
ISMEAR = 0
SIGMA = 0.03
METAGGA = R2SCAN
ICORELEVEL = 2
CLNT = 1
CLN = 1
CLL = 0
CLZ = 1
NELECT = 300.0

       N       E                     dE             d eps       ncg     rms          rms(c)
DAV:   7    -0.748496709148E+03   -0.10457E-04   -0.78098E-04  3336   0.638E-02    0.340E-02
DAV:   8    -0.748496702447E+03    0.67012E-05   -0.52229E-05  1464   0.349E-02
   1 F= -.74849670E+03 E0= -.74849670E+03  d E =-.804880E-16
the core state eigenenergies are
   1-  1s  -2776.9401  2s   -254.9494  2p   -193.8412

       N       E                     dE             d eps       ncg     rms          rms(c)
DAV:  17    -0.722700672767E+03   -0.28687E-04   -0.46899E-04  2624   0.520E-02    0.432E-02
DAV:  18    -0.722700672224E+03    0.54321E-06   -0.26518E-05  1408   0.173E-02
   1 F= -.72270067E+03 E0= -.72270067E+03  d E =-.264375E-17
```

The transitions use 880 bands on a 3×3×2 mesh, and are amplified 300000 times. These are VASP's rows round the strongest, with the energy in eV on its own scale and ε₂ along xx, yy and zz, cut of the off-diagonal columns, which aren't used:

```
   2753.882397449293      0.010397389111      0.002931677366      0.014847029029
   2753.905322836041      0.056120864543      0.015795250972      0.079917181927
   2753.928248222790      0.216898340955      0.060930574590      0.307918224489
   2753.951173609538      0.610608009071      0.171332307821      0.864597811124
   2753.974098996286      1.260253526955      0.353830323683      1.782376029919
   2753.997024383034      1.899458383465      0.534978923677      2.688739695507
   2754.019949769782      2.073069737437      0.587427767600      2.943371766646
   2754.042875156530      1.626921183349      0.465126467345      2.321206176065
   2754.065800543278      0.914711171120      0.264462223800      1.313123230449
   2754.088725930027      0.367612348646      0.107631066449      0.531280277878
   2754.111651316775      0.105179583601      0.031187389518      0.152994417666
   2754.134576703523      0.021255022019      0.006375317932      0.031091594659
   2754.157502090271      0.002998887140      0.000908109661      0.004406241150
```

In the strongest row the mean of xx, yy and zz is 1.87, so before any further broadening σ = 2754.0 eV × (1.87/300000) × 1302 Å³/(ħc = 1973.3 eV Å) = 1.13 Mb, as 1 Å² is 100 Mb. The table's scale differs from the bands' by a constant, and on theirs that row is at 2.80 eV.

With the PAW file's arbitrary constant, the hole changes the energy by (-722.701) − (-748.497) = 25.796 eV, and the lowest empty level is at 2.759 eV. So on the scale with that constant, which isn't the photon's energy, the transitions begin at 28.555 eV. This site stands for Cl4, Cl6, Cl20, Cl27.

A hole in K1's 1s shell, on a 2×2×2 mesh. The settings with the hole are below, and then the last cycles without it and with it.

```
ENCUT = 450
LREAL = Auto
NBANDS = 159
ISMEAR = 0
SIGMA = 0.03
NELECT = 302.0
METAGGA = R2SCAN
ICORELEVEL = 2
CLNT = 2
CLN = 1
CLL = 0
CLZ = 1

       N       E                     dE             d eps       ncg     rms          rms(c)
DAV:   8    -0.751007546091E+03    0.60972E-04   -0.16566E-04  2032   0.681E-02    0.477E-02
DAV:   9    -0.751007526279E+03    0.19812E-04   -0.24335E-04  2361   0.499E-02
   1 F= -.75100753E+03 E0= -.75100753E+03  d E =-.841902E-15
the core state eigenenergies are
  28-  1s  -3553.0060  2s   -357.5130  2p   -284.4667

       N       E                     dE             d eps       ncg     rms          rms(c)
DAV:  16    -0.768445947219E+03    0.11823E-03   -0.48148E-04  2936   0.723E-02    0.358E-01
DAV:  17    -0.768445986752E+03   -0.39533E-04   -0.37902E-04  3184   0.637E-02
   1 F= -.76844599E+03 E0= -.76844599E+03  d E =-.239619E-24
```

The transitions use 880 bands on a 3×3×2 mesh, and are amplified 500000 times. These are VASP's rows round the strongest, with the energy in eV on its own scale and ε₂ along xx, yy and zz, cut of the off-diagonal columns, which aren't used:

```
   3531.656378421932      0.045571034436      0.023440569361      0.037901798226
   3531.681038627386      0.120274650074      0.042107153230      0.097354552849
   3531.705698832840      0.254988762999      0.119351024593      0.212124877107
   3531.730359038293      0.414472546686      0.293527612527      0.369998835080
   3531.755019243747      0.601769160702      0.601878418069      0.591141689541
   3531.779679449201      0.824132950835      0.996011520976      0.860965746648
   3531.804339654655      0.960078109559      1.255478024050      1.008714260883
   3531.828999860109      0.891079630444      1.186371116871      0.893863748993
   3531.853660065563      0.695234023885      0.902362309253      0.628526932945
   3531.878320271017      0.510128900562      0.669232792043      0.406641479971
   3531.902980476470      0.364293706869      0.563060068632      0.276790065397
   3531.927640681924      0.232730268552      0.463282771233      0.183577915882
   3531.952300887378      0.120043623122      0.298947330884      0.099131299374
```

In the strongest row the mean of xx, yy and zz is 1.07, so before any further broadening σ = 3531.8 eV × (1.07/500000) × 1302 Å³/(ħc = 1973.3 eV Å) = 0.501 Mb, as 1 Å² is 100 Mb. The table's scale differs from the bands' by a constant, and on theirs that row is at 7.59 eV.

With the PAW file's arbitrary constant, the hole changes the energy by (-768.446) − (-751.008) = -17.438 eV, and the lowest empty level is at 3.269 eV. So on the scale with that constant, which isn't the photon's energy, the transitions begin at -14.170 eV. This site stands for K1.

A hole in K2's 1s shell, on a 2×2×2 mesh. The settings with the hole are below, and then the last cycles without it and with it.

```
ENCUT = 450
LREAL = Auto
NBANDS = 159
ISMEAR = 0
SIGMA = 0.03
NELECT = 302.0
METAGGA = R2SCAN
ICORELEVEL = 2
CLNT = 2
CLN = 1
CLL = 0
CLZ = 1

       N       E                     dE             d eps       ncg     rms          rms(c)
DAV:   8    -0.751003796025E+03    0.10953E-03   -0.38069E-04  2760   0.942E-02    0.777E-02
DAV:   9    -0.751003766499E+03    0.29526E-04   -0.33140E-04  2640   0.469E-02
   1 F= -.75100377E+03 E0= -.75100377E+03  d E =-.101777E-10
the core state eigenenergies are
  28-  1s  -3552.9224  2s   -357.4258  2p   -284.3798

       N       E                     dE             d eps       ncg     rms          rms(c)
DAV:  16    -0.768540531145E+03   -0.49645E-04   -0.58928E-04  2840   0.713E-02    0.836E-02
DAV:  17    -0.768540520866E+03    0.10279E-04   -0.91586E-05  1544   0.399E-02
   1 F= -.76854052E+03 E0= -.76854052E+03  d E =-.679637E-37
```

The transitions use 880 bands on a 3×3×2 mesh, and are amplified 500000 times. These are VASP's rows round the strongest, with the energy in eV on its own scale and ε₂ along xx, yy and zz, cut of the off-diagonal columns, which aren't used:

```
   3531.829114946339      0.051152143087      0.613617109810      0.216334159007
   3531.853768405303      0.031598550698      0.433832051947      0.145342771446
   3531.878421864267      0.026830967534      0.330592045836      0.125176876629
   3531.903075323231      0.054341099189      0.488516690962      0.230311288258
   3531.927728782196      0.119676666803      0.974201643766      0.480483630881
   3531.952382241160      0.191537179383      1.511963323999      0.747844482336
   3531.977035700124      0.209704464664      1.619036978609      0.810908466619
   3532.001689159088      0.154463548678      1.177357466074      0.606719737801
   3532.026342618052      0.076408494441      0.589651128014      0.319473690442
   3532.050996077016      0.028906206692      0.223206099683      0.132976308131
   3532.075649535981      0.021669255754      0.095979653361      0.071887933245
   3532.100302994945      0.047807488907      0.087338539722      0.097183541161
   3532.124956453909      0.105237819045      0.120669268216      0.173397130917
```

In the strongest row the mean of xx, yy and zz is 0.88, so before any further broadening σ = 3532.0 eV × (0.88/500000) × 1302 Å³/(ħc = 1973.3 eV Å) = 0.41 Mb, as 1 Å² is 100 Mb. The table's scale differs from the bands' by a constant, and on theirs that row is at 7.77 eV.

With the PAW file's arbitrary constant, the hole changes the energy by (-768.541) − (-751.004) = -17.537 eV, and the lowest empty level is at 3.304 eV. So on the scale with that constant, which isn't the photon's energy, the transitions begin at -14.233 eV. This site stands for K2.

A hole in Ag1's 1s shell, on a 2×2×2 mesh. The settings with the hole are below, and then the last cycles without it and with it.

```
ENCUT = 450
LREAL = Auto
NBANDS = 162
ISMEAR = 0
SIGMA = 0.03
NELECT = 308.0
METAGGA = R2SCAN
ICORELEVEL = 2
CLNT = 3
CLN = 1
CLL = 0
CLZ = 1

       N       E                     dE             d eps       ncg     rms          rms(c)
DAV:   6    -0.746393226080E+03   -0.10507E-03   -0.16826E-03  3808   0.259E-01    0.688E-02
DAV:   7    -0.746393222032E+03    0.40479E-05   -0.27786E-04  2648   0.530E-02
   1 F= -.74639322E+03 E0= -.74639322E+03  d E =-.883861E-68
the core state eigenenergies are
  30-  1s -25428.7264  2s  -3762.1422  2p  -3379.8083  3s   -694.9502  3p   -568.1178
       3d   -368.0484

       N       E                     dE             d eps       ncg     rms          rms(c)
DAV:  14    -0.734128159772E+03    0.52734E-04   -0.81937E-04  3688   0.101E-01    0.512E-02
DAV:  15    -0.734128152903E+03    0.68692E-05   -0.26637E-04  2552   0.442E-02
   1 F= -.73412815E+03 E0= -.73412815E+03  d E =-.101639E-19
```

The transitions use 896 bands on a 3×3×2 mesh, and are amplified 2e+07 times. These are VASP's rows round the strongest, with the energy in eV on its own scale and ε₂ along xx, yy and zz, cut of the off-diagonal columns, which aren't used:

```
  25329.222673878710      0.115630216206      0.128242715785      0.228445989132
  25329.248239095650      0.159053591873      0.188431561669      0.315129393678
  25329.273804312594      0.205602360690      0.247613911236      0.421148729741
  25329.299369529534      0.242908513633      0.291103467231      0.593476266806
  25329.324934746473      0.282314424721      0.359223263281      0.897262224901
  25329.350499963417      0.340642311271      0.454541354205      1.308422883116
  25329.376065180357      0.403739339627      0.504741559234      1.642251451556
  25329.401630397300      0.414140623076      0.461010380906      1.662181877760
  25329.427195614240      0.364662455137      0.386468698870      1.445761247934
  25329.452760831180      0.331399449215      0.369013867314      1.351162702372
  25329.478326048124      0.357165783274      0.418268870078      1.506717326528
  25329.503891265063      0.382705233955      0.452481977761      1.574619771664
  25329.529456482003      0.350569471103      0.403667381777      1.265972369291
```

In the strongest row the mean of xx, yy and zz is 0.85, so before any further broadening σ = 25329.4 eV × (0.85/2e+07) × 1302 Å³/(ħc = 1973.3 eV Å) = 0.071 Mb, as 1 Å² is 100 Mb. The table's scale differs from the bands' by a constant, and on theirs that row is at 7.66 eV.

With the PAW file's arbitrary constant, the hole changes the energy by (-734.128) − (-746.393) = 12.265 eV, and the lowest empty level is at 3.163 eV. So on the scale with that constant, which isn't the photon's energy, the transitions begin at 15.428 eV. This site stands for Ag1.

A hole in Ag2's 1s shell, on a 2×2×2 mesh. The settings with the hole are below, and then the last cycles without it and with it.

```
ENCUT = 450
LREAL = Auto
NBANDS = 162
ISMEAR = 0
SIGMA = 0.03
NELECT = 308.0
METAGGA = R2SCAN
ICORELEVEL = 2
CLNT = 3
CLN = 1
CLL = 0
CLZ = 1

       N       E                     dE             d eps       ncg     rms          rms(c)
DAV:   6    -0.746392915154E+03   -0.99424E-04   -0.13614E-03  3736   0.221E-01    0.643E-02
DAV:   7    -0.746392918624E+03   -0.34691E-05   -0.25042E-04  2352   0.506E-02
   1 F= -.74639292E+03 E0= -.74639292E+03  d E =-.999341E-17
the core state eigenenergies are
  30-  1s -25428.6682  2s  -3762.0760  2p  -3379.7427  3s   -694.8812  3p   -568.0487
       3d   -367.9793

       N       E                     dE             d eps       ncg     rms          rms(c)
DAV:  12    -0.734172754566E+03    0.65419E-04   -0.34212E-04  2670   0.684E-02    0.682E-02
DAV:  13    -0.734172732442E+03    0.22125E-04   -0.22323E-04  2528   0.759E-02
   1 F= -.73417273E+03 E0= -.73417273E+03  d E =-.292780E-13
```

The transitions use 896 bands on a 3×3×2 mesh, and are amplified 2e+07 times. These are VASP's rows round the strongest, with the energy in eV on its own scale and ε₂ along xx, yy and zz, cut of the off-diagonal columns, which aren't used:

```
  25329.014872528925      0.371607225717      0.132114651340      0.038704930447
  25329.040437970220      0.172560583521      0.290198892287      0.096242012476
  25329.066003411517      0.161429029508      0.507785455434      0.222408233334
  25329.091568852811      0.224965170685      0.803379908999      0.495822698509
  25329.117134294109      0.318084075930      1.127667611802      0.939649208953
  25329.142699735403      0.379145119645      1.327799770166      1.333425608094
  25329.168265176701      0.349580821918      1.360756081165      1.343531690450
  25329.193830617995      0.250050276447      1.289149665729      1.061790814719
  25329.219396059292      0.160380941852      1.189481434497      0.980030586601
  25329.244961500586      0.117663976876      1.087476655723      1.177677656788
  25329.270526941884      0.093056429927      0.885328028681      1.210112240882
  25329.296092383178      0.065138650471      0.593039759890      0.911979253988
  25329.321657824476      0.045151365766      0.370093879419      0.568310023200
```

In the strongest row the mean of xx, yy and zz is 1.02, so before any further broadening σ = 25329.2 eV × (1.02/2e+07) × 1302 Å³/(ħc = 1973.3 eV Å) = 0.0851 Mb, as 1 Å² is 100 Mb. The table's scale differs from the bands' by a constant, and on theirs that row is at 7.45 eV.

With the PAW file's arbitrary constant, the hole changes the energy by (-734.173) − (-746.393) = 12.220 eV, and the lowest empty level is at 2.829 eV. So on the scale with that constant, which isn't the photon's energy, the transitions begin at 15.049 eV. This site stands for Ag2.

A hole in Sn1's 1s shell, on a 2×2×2 mesh. The settings with the hole are below, and then the last cycles without it and with it.

```
ENCUT = 450
LREAL = Auto
NBANDS = 163
ISMEAR = 0
SIGMA = 0.03
NELECT = 310.0
METAGGA = R2SCAN
ICORELEVEL = 2
CLNT = 4
CLN = 1
CLL = 0
CLZ = 1

       N       E                     dE             d eps       ncg     rms          rms(c)
DAV:   7    -0.748480610948E+03    0.45755E-04   -0.68399E-04  4085   0.824E-02    0.346E-02
DAV:   8    -0.748480567519E+03    0.43429E-04   -0.10483E-04  1784   0.601E-02
   1 F= -.74848057E+03 E0= -.74848057E+03  d E =-.396826E-24
the core state eigenenergies are
  32-  1s -29119.8381  2s  -4416.5151  2p  -3970.3271  3s   -858.7076  3p   -711.6834
       3d   -485.4148  4s   -135.9360  4p    -91.0197

       N       E                     dE             d eps       ncg     rms          rms(c)
DAV:  17    -0.491239201167E+03   -0.54107E-04   -0.62279E-05  1640   0.510E-02    0.330E-02
DAV:  18    -0.491239220997E+03   -0.19830E-04   -0.55104E-05  1568   0.634E-02
   1 F= -.49123922E+03 E0= -.49123922E+03  d E =-.963190E-28
```

The transitions use 896 bands on a 3×3×2 mesh, and are amplified 3e+07 times. These are VASP's rows round the strongest, with the energy in eV on its own scale and ε₂ along xx, yy and zz, cut of the off-diagonal columns, which aren't used:

```
  29010.324182793989      0.000530173842      0.000261383520      0.013178408012
  29010.348966938778      0.005439177722      0.002534723387      0.131416109621
  29010.373751083567      0.035943748643      0.015659834566      0.837701222570
  29010.398535228356      0.153928982590      0.062091844735      3.436631707261
  29010.423319373145      0.429102083412      0.159114804746      9.130414460646
  29010.448103517934      0.780423091103      0.265090771257     15.787881459116
  29010.472887662723      0.925616339205      0.288284401754     17.817194456179
  29010.497671807512      0.713443354750      0.204865989941     13.118444312741
  29010.522455952298      0.355268597078      0.094909225117      6.276977999662
  29010.547240097087      0.115186842113      0.028564115863      1.938219500879
  29010.572024241876      0.041926266585      0.006194468727      0.383168436652
  29010.596808386665      0.125863587849      0.005166677351      0.051733114981
  29010.621592531454      0.543178019247      0.019821977509      0.029522677046
```

In the strongest row the mean of xx, yy and zz is 6.34, so before any further broadening σ = 29010.5 eV × (6.34/3e+07) × 1302 Å³/(ħc = 1973.3 eV Å) = 0.405 Mb, as 1 Å² is 100 Mb. The table's scale differs from the bands' by a constant, and on theirs that row is at 3.07 eV.

With the PAW file's arbitrary constant, the hole changes the energy by (-491.239) − (-748.481) = 257.241 eV, and the lowest empty level is at 2.278 eV. So on the scale with that constant, which isn't the photon's energy, the transitions begin at 259.519 eV. This site stands for Sn1.

A hole in Sn3's 1s shell, on a 2×2×2 mesh. The settings with the hole are below, and then the last cycles without it and with it.

```
ENCUT = 450
LREAL = Auto
NBANDS = 163
ISMEAR = 0
SIGMA = 0.03
NELECT = 310.0
METAGGA = R2SCAN
ICORELEVEL = 2
CLNT = 4
CLN = 1
CLL = 0
CLZ = 1

       N       E                     dE             d eps       ncg     rms          rms(c)
DAV:   7    -0.748473720436E+03    0.24904E-04   -0.51407E-04  3240   0.703E-02    0.323E-02
DAV:   8    -0.748473693969E+03    0.26467E-04   -0.74671E-05  1648   0.568E-02
   1 F= -.74847369E+03 E0= -.74847369E+03  d E =-.834483E-15
the core state eigenenergies are
  32-  1s -29119.8933  2s  -4416.5700  2p  -3970.3810  3s   -858.7724  3p   -711.7482
       3d   -485.4788  4s   -136.0124  4p    -91.0954

       N       E                     dE             d eps       ncg     rms          rms(c)
DAV:  14    -0.491171353900E+03   -0.91986E-04   -0.97451E-04  4384   0.153E-01    0.110E-01
DAV:  15    -0.491171332606E+03    0.21293E-04   -0.18296E-04  2256   0.599E-02
   1 F= -.49117133E+03 E0= -.49117133E+03  d E =-.583964E-12
```

The transitions use 896 bands on a 3×3×2 mesh, and are amplified 3e+07 times. These are VASP's rows round the strongest, with the energy in eV on its own scale and ε₂ along xx, yy and zz, cut of the off-diagonal columns, which aren't used:

```
  29010.547332522059      3.359429610296      0.204393250732      1.790098340329
  29010.572117302239      4.014168495104      0.304288635107      1.796410164352
  29010.596902082416      3.857021278110      0.465041880268      1.523404346548
  29010.621686862596      3.492269084665      0.942506293980      1.731414778811
  29010.646471642776      3.791434250173      2.016594454643      3.167430755734
  29010.671256422953      4.624919246509      3.400487575826      5.532424732866
  29010.696041203133      4.810638303841      4.149195375851      7.243071358265
  29010.720825983310      3.777845714587      3.649436141649      6.848899973925
  29010.745610763490      2.256287860867      2.350891263946      4.611898475910
  29010.770395543670      1.220522044658      1.227925199760      2.244818495743
  29010.795180323847      0.932912427951      0.763298714397      0.981410590982
  29010.819965104027      1.159776194027      0.790644904345      0.728524394539
  29010.844749884207      1.828038889838      1.085879060869      1.054010800667
```

In the strongest row the mean of xx, yy and zz is 5.4, so before any further broadening σ = 29010.7 eV × (5.4/3e+07) × 1302 Å³/(ħc = 1973.3 eV Å) = 0.345 Mb, as 1 Å² is 100 Mb. The table's scale differs from the bands' by a constant, and on theirs that row is at 3.29 eV.

With the PAW file's arbitrary constant, the hole changes the energy by (-491.171) − (-748.474) = 257.302 eV, and the lowest empty level is at 2.252 eV. So on the scale with that constant, which isn't the photon's energy, the transitions begin at 259.555 eV. This site stands for Sn2, Sn3, Sn5, Sn6, Sn7, Sn9.

A hole in Sn4's 1s shell, on a 2×2×2 mesh. The settings with the hole are below, and then the last cycles without it and with it.

```
ENCUT = 450
LREAL = Auto
NBANDS = 163
ISMEAR = 0
SIGMA = 0.03
NELECT = 310.0
METAGGA = R2SCAN
ICORELEVEL = 2
CLNT = 4
CLN = 1
CLL = 0
CLZ = 1

       N       E                     dE             d eps       ncg     rms          rms(c)
DAV:   7    -0.748457861610E+03    0.12462E-04   -0.73362E-04  4098   0.818E-02    0.384E-02
DAV:   8    -0.748457834818E+03    0.26792E-04   -0.80806E-05  1744   0.501E-02
   1 F= -.74845783E+03 E0= -.74845783E+03  d E =-.125606E-10
the core state eigenenergies are
  32-  1s -29120.1749  2s  -4416.8405  2p  -3970.6513  3s   -859.0498  3p   -712.0255
       3d   -485.7552  4s   -136.2980  4p    -91.3796

       N       E                     dE             d eps       ncg     rms          rms(c)
DAV:  14    -0.491047390183E+03    0.65517E-04   -0.83858E-04  4064   0.116E-01    0.668E-02
DAV:  15    -0.491047423811E+03   -0.33628E-04   -0.12873E-04  2000   0.391E-02
   1 F= -.49104742E+03 E0= -.49104742E+03  d E =-.895570E-16
```

The transitions use 896 bands on a 3×3×2 mesh, and are amplified 3e+07 times. These are VASP's rows round the strongest, with the energy in eV on its own scale and ε₂ along xx, yy and zz, cut of the off-diagonal columns, which aren't used:

```
  29010.043372042379      0.001918439721      0.003625494745      0.004180359502
  29010.068156117297      0.018129290172      0.034523951956      0.039838198087
  29010.092940192215      0.107341329982      0.206218726983      0.238269530478
  29010.117724267133      0.402895022270      0.781925127624      0.905230900089
  29010.142508342051      0.976925706270      1.918144866717      2.226841397013
  29010.167292416969      1.573145322066      3.128338419343      3.645148756939
  29010.192076491887      1.737133783113      3.498041972140      4.093300025307
  29010.216860566801      1.345243340022      2.737072434451      3.216018809880
  29010.241644641719      0.728906625744      1.493048747288      1.759875848881
  29010.266428716637      0.269300099977      0.553380339829      0.653503551470
  29010.291212791555      0.065626789305      0.134953278947      0.159482607224
  29010.315996866473      0.010264233667      0.021092511168      0.024921372985
  29010.340780941391      0.001011786683      0.002076182340      0.002450945311
```

In the strongest row the mean of xx, yy and zz is 3.11, so before any further broadening σ = 29010.2 eV × (3.11/3e+07) × 1302 Å³/(ħc = 1973.3 eV Å) = 0.198 Mb, as 1 Å² is 100 Mb. The table's scale differs from the bands' by a constant, and on theirs that row is at 2.79 eV.

With the PAW file's arbitrary constant, the hole changes the energy by (-491.047) − (-748.458) = 257.410 eV, and the lowest empty level is at 2.075 eV. So on the scale with that constant, which isn't the photon's energy, the transitions begin at 259.486 eV. This site stands for Sn4.

A hole in Sn8's 1s shell, on a 2×2×2 mesh. The settings with the hole are below, and then the last cycles without it and with it.

```
ENCUT = 450
LREAL = Auto
NBANDS = 163
ISMEAR = 0
SIGMA = 0.03
NELECT = 310.0
METAGGA = R2SCAN
ICORELEVEL = 2
CLNT = 4
CLN = 1
CLL = 0
CLZ = 1

       N       E                     dE             d eps       ncg     rms          rms(c)
DAV:   7    -0.748510012529E+03    0.12262E-04   -0.85702E-04  4376   0.895E-02    0.379E-02
DAV:   8    -0.748509971112E+03    0.41417E-04   -0.10648E-04  1840   0.586E-02
   1 F= -.74850997E+03 E0= -.74850997E+03  d E =-.432871E-13
the core state eigenenergies are
  32-  1s -29119.6294  2s  -4416.3235  2p  -3970.1360  3s   -858.5062  3p   -711.4821
       3d   -485.2146  4s   -135.7269  4p    -90.8150

       N       E                     dE             d eps       ncg     rms          rms(c)
DAV:  13    -0.491029503715E+03    0.17201E-04   -0.49680E-04  3432   0.727E-02    0.469E-02
DAV:  14    -0.491029491079E+03    0.12636E-04   -0.47623E-05  1632   0.261E-02
   1 F= -.49102949E+03 E0= -.49102949E+03  d E =-.564665E-22
```

The transitions use 896 bands on a 3×3×2 mesh, and are amplified 3e+07 times. These are VASP's rows round the strongest, with the energy in eV on its own scale and ε₂ along xx, yy and zz, cut of the off-diagonal columns, which aren't used:

```
  29009.597414893698      0.000741153288      0.000533388350      0.000036544159
  29009.622204684372      0.012891975845      0.009249805154      0.000637018101
  29009.646994475042      0.138487236342      0.099055345561      0.006856271213
  29009.671784265716      0.918838576193      0.655182295190      0.045569214032
  29009.696574056386      3.765326449949      2.676717704059      0.187018644129
  29009.721363847057      9.528619900561      6.753835758235      0.473861040028
  29009.746153637730     14.886549713068     10.521990877098      0.741080155293
  29009.770943428401     14.353783742304     10.119163631139      0.716051630808
  29009.795733219074      8.558589779651      6.023225626013      0.439286156670
  29009.820523009745      3.315630629808      2.360189304506      0.262755509726
  29009.845312800418      1.608236401592      1.288921412114      0.548950271805
  29009.870102591089      2.885039089857      2.526383707439      1.585933723967
  29009.894892381762      5.733320153806      5.079971891763      3.210681313292
```

In the strongest row the mean of xx, yy and zz is 8.72, so before any further broadening σ = 29009.7 eV × (8.72/3e+07) × 1302 Å³/(ħc = 1973.3 eV Å) = 0.556 Mb, as 1 Å² is 100 Mb. The table's scale differs from the bands' by a constant, and on theirs that row is at 2.34 eV.

With the PAW file's arbitrary constant, the hole changes the energy by (-491.029) − (-748.510) = 257.480 eV, and the lowest empty level is at 2.345 eV. So on the scale with that constant, which isn't the photon's energy, the transitions begin at 259.825 eV. This site stands for Sn8.

### SnCl2, a competing phase

Within 0.02 Å its space group is Pnma, and its cell of 12 atoms has these vectors in Å, which fix x, y and z: a₁ = (0.0000, -4.3254, 0.0000); a₂ = (-7.8228, 0.0000, 0.0000); a₃ = (0.0000, 0.0000, -9.2922). Each atom's number in VASP's tables for this cell (a supercell has its own), its site and its fractional coordinates are:

(This output is printed above, under “NMR shieldings of K2Tl2Ag2Sn9Au3Cl27, polymorph S6”.)

(This table is printed above, under “NMR shieldings of K2Tl2Ag2Sn9Au3Cl27, polymorph S6”.)

Its holes are made in a supercell of 48 atoms, in which a hole's images lie at least 11.7 Å away. The electron leaves the cell, whose charge a uniform background cancels.

With this electronic permittivity, from r²SCAN for independent particles, the images' energy is 0.381 eV.

(This output is printed above, under “Core-level photoemission of K2Tl2Ag2Sn9Au3Cl27, polymorph S6”.)

A hole in Cl2's 1s shell, on a 2×2×2 mesh. The settings with the hole are below, and then the last cycles without it and with it.

```
ENCUT = 450
LREAL = Auto
NBANDS = 152
ISMEAR = 0
SIGMA = 0.03
METAGGA = R2SCAN
ICORELEVEL = 2
CLNT = 1
CLN = 1
CLL = 0
CLZ = 1
NELECT = 288.0

       N       E                     dE             d eps       ncg     rms          rms(c)
DAV:   5    -0.643545856349E+03    0.93276E-04   -0.47316E-04  2325   0.553E-02    0.731E-02
DAV:   6    -0.643545897799E+03   -0.41449E-04   -0.42689E-04  2340   0.460E-02
   1 F= -.64354590E+03 E0= -.64354590E+03  d E =-.152277E-21
the core state eigenenergies are
   1-  1s  -2775.3476  2s   -253.3836  2p   -192.2731

       N       E                     dE             d eps       ncg     rms          rms(c)
DAV:  12    -0.619531482667E+03   -0.13854E-03   -0.32247E-04  2250   0.487E-02    0.382E-02
DAV:  13    -0.619531482437E+03    0.23025E-06   -0.41221E-05  1575   0.183E-02
   1 F= -.61953148E+03 E0= -.61953148E+03  d E =-.100916E-14
```

The transitions use 900 bands on a 3×3×3 mesh, and are amplified 300000 times. These are VASP's rows round the strongest, with the energy in eV on its own scale and ε₂ along xx, yy and zz, cut of the off-diagonal columns, which aren't used:

```
   2756.276601181941      0.048785604461      0.008094248436      0.040471774509
   2756.299551797518      0.023124455922      0.050371663771      0.044491103051
   2756.322502413095      0.029602740684      0.222564568675      0.070826956638
   2756.345453028671      0.060627853720      0.669608174961      0.093038736204
   2756.368403644248      0.111808205042      1.392072196774      0.105346480250
   2756.391354259825      0.166246441267      2.044625140241      0.126501605219
   2756.414304875401      0.198106110453      2.193123212174      0.171345100872
   2756.437255490978      0.197019713352      1.841097358098      0.238629096281
   2756.460206106555      0.174683424620      1.452971563794      0.319444206953
   2756.483156722131      0.146541124441      1.395452843910      0.389049822597
   2756.506107337708      0.119706532868      1.535665775237      0.424437991414
   2756.529057953285      0.101381384432      1.535188189362      0.457192239736
   2756.552008568861      0.097787762778      1.316579139400      0.532502646829
```

In the strongest row the mean of xx, yy and zz is 0.854, so before any further broadening σ = 2756.4 eV × (0.854/300000) × 1258 Å³/(ħc = 1973.3 eV Å) = 0.5 Mb, as 1 Å² is 100 Mb. The table's scale differs from the bands' by a constant, and on theirs that row is at 5.20 eV.

With the PAW file's arbitrary constant, the hole changes the energy by (-619.531) − (-643.546) = 24.014 eV, and the lowest empty level is at 4.790 eV. So on the scale with that constant, which isn't the photon's energy, the transitions begin at 28.804 eV. This site stands for Cl1, Cl2.

A hole in Sn1's 1s shell, on a 2×2×2 mesh. The settings with the hole are below, and then the last cycles without it and with it.

```
ENCUT = 450
LREAL = Auto
NBANDS = 157
ISMEAR = 0
SIGMA = 0.03
NELECT = 298.0
METAGGA = R2SCAN
ICORELEVEL = 2
CLNT = 2
CLN = 1
CLL = 0
CLZ = 1

       N       E                     dE             d eps       ncg     rms          rms(c)
DAV:   6    -0.643552882718E+03    0.99339E-07   -0.83664E-04  2865   0.716E-02    0.361E-02
DAV:   7    -0.643552880817E+03    0.19011E-05   -0.71515E-05  1500   0.246E-02
   1 F= -.64355288E+03 E0= -.64355288E+03  d E =-.127615E-13
the core state eigenenergies are
  33-  1s -29118.5835  2s  -4415.2761  2p  -3969.0892  3s   -857.4540  3p   -710.4299
       3d   -484.1624  4s   -134.6731  4p    -89.7631

       N       E                     dE             d eps       ncg     rms          rms(c)
DAV:  13    -0.387167518114E+03    0.22797E-03   -0.14296E-03  3225   0.133E-01    0.768E-02
DAV:  14    -0.387167528387E+03   -0.10273E-04   -0.29071E-04  2145   0.395E-02
   1 F= -.38716753E+03 E0= -.38716753E+03  d E =-.502675E-22
```

The transitions use 900 bands on a 3×3×3 mesh, and are amplified 3e+07 times. These are VASP's rows round the strongest, with the energy in eV on its own scale and ε₂ along xx, yy and zz, cut of the off-diagonal columns, which aren't used:

```
  29011.169695508783      0.729156706397      0.009776862338      0.175870864763
  29011.194489621616      0.205007958266      0.072540536351      0.303450296720
  29011.219283734448      0.505863745896      0.382857978877      1.569874024115
  29011.244077847281      1.750956562602      1.376561469186      5.567473304226
  29011.268871960117      3.971767734749      3.758234259617     12.679360965000
  29011.293666072950      5.816541180465      8.699698406282     18.702880047145
  29011.318460185783      5.580886227659     16.889740026942     18.223277819700
  29011.343254298616      3.622557715939     24.746012411784     12.216616797448
  29011.368048411448      1.684323902021     25.257330094168      6.025484639634
  29011.392842524281      0.597319551523     17.443936116894      2.324126307566
  29011.417636637118      0.163590214575      8.143455507367      0.698109406167
  29011.442430749950      0.032785435026      2.588368801456      0.153302217312
  29011.467224862783      0.004499054117      0.561947234583      0.023152372439
```

In the strongest row the mean of xx, yy and zz is 13.6, so before any further broadening σ = 29011.3 eV × (13.6/3e+07) × 1258 Å³/(ħc = 1973.3 eV Å) = 0.836 Mb, as 1 Å² is 100 Mb. The table's scale differs from the bands' by a constant, and on theirs that row is at 3.91 eV.

With the PAW file's arbitrary constant, the hole changes the energy by (-387.168) − (-643.553) = 256.385 eV, and the lowest empty level is at 3.621 eV. So on the scale with that constant, which isn't the photon's energy, the transitions begin at 260.006 eV. This site stands for Sn1.

### Tl2SnCl6, a competing phase

Within 0.02 Å its space group is P-1, and its cell of 9 atoms has these vectors in Å, which fix x, y and z: a₁ = (6.9654, 0.0094, 0.0003); a₂ = (3.4655, 6.0548, 0.0018); a₃ = (3.4620, 2.0400, 5.7026). Each atom's number in VASP's tables for this cell (a supercell has its own), its site and its fractional coordinates are:

(This output is printed above, under “Field gradients at the nuclei of K2Tl2Ag2Sn9Au3Cl27, polymorph S6”.)

(This table is printed above, under “NMR shieldings of K2Tl2Ag2Sn9Au3Cl27, polymorph S6”.)

Its holes are made in a supercell of 36 atoms, in which a hole's images lie at least 9.9 Å away. The electron leaves the cell, whose charge a uniform background cancels.

With this electronic permittivity, from r²SCAN for independent particles, the images' energy is 0.529 eV.

(This output is printed above, under “Core-level photoemission of K2Tl2Ag2Sn9Au3Cl27, polymorph S6”.)

A hole in Cl3's 1s shell, on a 2×2×2 mesh. The settings with the hole are below, and then the last cycles without it and with it.

```
ENCUT = 450
LREAL = Auto
NBANDS = 112
ISMEAR = 0
SIGMA = 0.03
METAGGA = R2SCAN
ICORELEVEL = 2
CLNT = 1
CLN = 1
CLL = 0
CLZ = 1
NELECT = 208.0

       N       E                     dE             d eps       ncg     rms          rms(c)
DAV:   4    -0.714621306388E+03   -0.21659E-03   -0.23435E-03  2416   0.142E-01    0.631E-02
DAV:   5    -0.714621324860E+03   -0.18472E-04   -0.20013E-04  1560   0.390E-02
   1 F= -.71462132E+03 E0= -.71462132E+03  d E =-.396269E-11
the core state eigenenergies are
   1-  1s  -2775.7958  2s   -253.8311  2p   -192.7206

       N       E                     dE             d eps       ncg     rms          rms(c)
DAV:  13    -0.689922375657E+03   -0.40658E-04   -0.28817E-04  1848   0.443E-02    0.702E-02
DAV:  14    -0.689922371629E+03    0.40281E-05   -0.41131E-05  1088   0.213E-02
   1 F= -.68992237E+03 E0= -.68992237E+03  d E =-.564692E-13
```

The transitions use 656 bands on a 3×3×3 mesh, and are amplified 300000 times. These are VASP's rows round the strongest, with the energy in eV on its own scale and ε₂ along xx, yy and zz, cut of the off-diagonal columns, which aren't used:

```
   2754.196929488895      0.454703932218      0.119592568813      0.265478510706
   2754.219780881112      0.988338190115      0.260283903076      0.577403403883
   2754.242632273327      1.528462084005      0.403204812351      0.893890162506
   2754.265483665543      1.831507823362      0.484943260265      1.073898602409
   2754.288335057759      2.027037719207      0.540687063534      1.194578036829
   2754.311186449975      2.379863996393      0.639718746528      1.409620119343
   2754.334037842191      2.667044464186      0.719760490786      1.583543277342
   2754.356889234406      2.370633859165      0.640579258243      1.408487209614
   2754.379740626623      1.509124063027      0.407892525142      0.896677883065
   2754.402592018838      0.659511892048      0.178244721525      0.391811315679
   2754.425443411054      0.194229159262      0.052485021208      0.115367461647
   2754.448294803270      0.038199351310      0.010320142313      0.022684318487
   2754.471146195486      0.004993107583      0.001348653109      0.002964372516
```

In the strongest row the mean of xx, yy and zz is 1.66, so before any further broadening σ = 2754.3 eV × (1.66/300000) × 961 Å³/(ħc = 1973.3 eV Å) = 0.741 Mb, as 1 Å² is 100 Mb. The table's scale differs from the bands' by a constant, and on theirs that row is at 3.12 eV.

With the PAW file's arbitrary constant, the hole changes the energy by (-689.922) − (-714.621) = 24.699 eV, and the lowest empty level is at 2.822 eV. So on the scale with that constant, which isn't the photon's energy, the transitions begin at 27.521 eV. This site stands for Cl1, Cl2, Cl3.

A hole in Sn1's 1s shell, on a 2×2×2 mesh. The settings with the hole are below, and then the last cycles without it and with it.

```
ENCUT = 450
LREAL = Auto
NBANDS = 117
ISMEAR = 0
SIGMA = 0.03
NELECT = 218.0
METAGGA = R2SCAN
ICORELEVEL = 2
CLNT = 2
CLN = 1
CLL = 0
CLZ = 1

       N       E                     dE             d eps       ncg     rms          rms(c)
DAV:   5    -0.714558661273E+03    0.18956E-03   -0.71237E-04  2723   0.145E-01    0.788E-02
DAV:   6    -0.714558658165E+03    0.31078E-05   -0.15399E-04  1656   0.383E-02
   1 F= -.71455866E+03 E0= -.71455866E+03  d E =-.134521E-23
the core state eigenenergies are
  25-  1s -29119.6928  2s  -4416.3074  2p  -3970.1187  3s   -858.5399  3p   -711.5152
       3d   -485.2404  4s   -135.8338  4p    -90.9169

       N       E                     dE             d eps       ncg     rms          rms(c)
DAV:  12    -0.457370150925E+03   -0.67062E-04   -0.21677E-04  1836   0.140E-01    0.412E-02
DAV:  13    -0.457370163808E+03   -0.12883E-04   -0.12488E-04  1723   0.610E-02
   1 F= -.45737016E+03 E0= -.45737016E+03  d E =-.692427E-23
```

The transitions use 656 bands on a 3×3×3 mesh, and are amplified 3e+07 times. These are VASP's rows round the strongest, with the energy in eV on its own scale and ε₂ along xx, yy and zz, cut of the off-diagonal columns, which aren't used:

```
  29013.332153345713      2.919499885693      2.873505406563      2.758666482299
  29013.356928906622      2.776183652151      2.563812955333      2.623233835460
  29013.381704467531      3.367160240979      3.165372342765      3.263763435280
  29013.406480028436      6.437917127208      5.734972235555      5.144944899413
  29013.431255589345     12.148501213217     10.318068182810      8.512713697485
  29013.456031150254     17.845663592943     15.744166914032     13.887666302628
  29013.480806711159     19.669774874031     19.495109792412     19.699412311266
  29013.505582272068     17.148069090761     19.168756324171     21.516932730430
  29013.530357832977     13.042239089465     14.916271674185     17.297961956682
  29013.555133393882      9.098916310137      9.479064961296     10.461828939282
  29013.579908954791      5.630986421275      5.263073854184      5.208389538795
  29013.604684515700      2.927036953422      2.660175686269      2.419844881437
  29013.629460076609      1.371018036199      1.320725366728      1.207296545091
```

In the strongest row the mean of xx, yy and zz is 19.6, so before any further broadening σ = 29013.5 eV × (19.6/3e+07) × 961 Å³/(ħc = 1973.3 eV Å) = 0.924 Mb, as 1 Å² is 100 Mb. The table's scale differs from the bands' by a constant, and on theirs that row is at 6.08 eV.

With the PAW file's arbitrary constant, the hole changes the energy by (-457.370) − (-714.559) = 257.188 eV, and the lowest empty level is at 1.807 eV. So on the scale with that constant, which isn't the photon's energy, the transitions begin at 258.995 eV. This site stands for Sn1.

### K2SnCl6, a competing phase

Within 0.02 Å its space group is P21/c, and its cell of 18 atoms has these vectors in Å, which fix x, y and z: a₁ = (6.9713, 0.0000, 0.0023); a₂ = (0.0000, 7.0304, 0.0000); a₃ = (0.0766, 0.0000, 9.9187). Each atom's number in VASP's tables for this cell (a supercell has its own), its site and its fractional coordinates are:

(This output is printed above, under “NMR shieldings of K2Tl2Ag2Sn9Au3Cl27, polymorph S6”.)

(This table is printed above, under “NMR shieldings of K2Tl2Ag2Sn9Au3Cl27, polymorph S6”.)

Its holes are made in a supercell of 36 atoms, in which a hole's images lie at least 9.9 Å away. The electron leaves the cell, whose charge a uniform background cancels.

With this electronic permittivity, from r²SCAN for independent particles, the images' energy is 0.662 eV.

(This output is printed above, under “Core-level photoemission of K2Tl2Ag2Sn9Au3Cl27, polymorph S6”.)

A hole in Cl1's 1s shell, on a 2×2×2 mesh. The settings with the hole are below, and then the last cycles without it and with it.

```
ENCUT = 450
LREAL = Auto
NBANDS = 128
ISMEAR = 0
SIGMA = 0.03
METAGGA = R2SCAN
ICORELEVEL = 2
CLNT = 1
CLN = 1
CLL = 0
CLZ = 1
NELECT = 240.0

       N       E                     dE             d eps       ncg     rms          rms(c)
DAV:   5    -0.353441214981E+03   -0.18282E-03   -0.35870E-04  1984   0.479E-02    0.480E-02
DAV:   6    -0.353441240758E+03   -0.25777E-04   -0.20199E-05  1216   0.165E-02
   1 F= -.35344124E+03 E0= -.35344124E+03  d E =-.968581E-21
the core state eigenenergies are
   1-  1s  -2777.3119  2s   -255.3569  2p   -194.2455

       N       E                     dE             d eps       ncg     rms          rms(c)
DAV:  12    -0.326994259899E+03   -0.15753E-03   -0.54706E-04  2088   0.698E-02    0.968E-02
DAV:  13    -0.326994277620E+03   -0.17721E-04   -0.33780E-04  1928   0.489E-02
   1 F= -.32699428E+03 E0= -.32699428E+03  d E =-.687302E-15
```

The transitions use 672 bands on a 3×3×3 mesh, and are amplified 300000 times. These are VASP's rows round the strongest, with the energy in eV on its own scale and ε₂ along xx, yy and zz, cut of the off-diagonal columns, which aren't used:

```
   2752.389173156353      0.002119753801      0.000000859138      0.074147740484
   2752.412123043131      0.005718166239      0.000004959387      0.205731499610
   2752.435072929911      0.012870682643      0.000025429411      0.491585379968
   2752.458022816690      0.029173493491      0.000100532447      1.193042840534
   2752.480972703469      0.065180947857      0.000287064564      2.769702449394
   2752.503922590248      0.120779678876      0.000581709306      5.212972781478
   2752.526872477028      0.166773511268      0.000832604295      7.261916778841
   2752.549822363807      0.164734147071      0.000836966776      7.226298166031
   2752.572772250586      0.114104193019      0.000585377474      5.037733793394
   2752.595722137365      0.054576474262      0.000281620506      2.422052315853
   2752.618672024144      0.017791986094      0.000092173235      0.792579816148
   2752.641621910923      0.003912710697      0.000020336855      0.174744630811
   2752.664571797703      0.000576091848      0.000003004062      0.025769736616
```

In the strongest row the mean of xx, yy and zz is 2.48, so before any further broadening σ = 2752.5 eV × (2.48/300000) × 972 Å³/(ħc = 1973.3 eV Å) = 1.12 Mb, as 1 Å² is 100 Mb. The table's scale differs from the bands' by a constant, and on theirs that row is at 1.31 eV.

With the PAW file's arbitrary constant, the hole changes the energy by (-326.994) − (-353.441) = 26.447 eV, and the lowest empty level is at 1.231 eV. So on the scale with that constant, which isn't the photon's energy, the transitions begin at 27.678 eV. This site stands for Cl1.

A hole in Cl2's 1s shell, on a 2×2×2 mesh. The settings with the hole are below, and then the last cycles without it and with it.

```
ENCUT = 450
LREAL = Auto
NBANDS = 128
ISMEAR = 0
SIGMA = 0.03
METAGGA = R2SCAN
ICORELEVEL = 2
CLNT = 1
CLN = 1
CLL = 0
CLZ = 1
NELECT = 240.0

       N       E                     dE             d eps       ncg     rms          rms(c)
DAV:   5    -0.353441570068E+03   -0.18232E-03   -0.36044E-04  1984   0.481E-02    0.481E-02
DAV:   6    -0.353441596218E+03   -0.26151E-04   -0.20803E-05  1216   0.167E-02
   1 F= -.35344160E+03 E0= -.35344160E+03  d E =-.134924E-20
the core state eigenenergies are
   1-  1s  -2777.3001  2s   -255.3444  2p   -194.2330

       N       E                     dE             d eps       ncg     rms          rms(c)
DAV:  13    -0.327004896965E+03   -0.50998E-04   -0.24950E-04  1896   0.425E-02    0.349E-02
DAV:  14    -0.327004901864E+03   -0.48995E-05   -0.50902E-05  1288   0.282E-02
   1 F= -.32700490E+03 E0= -.32700490E+03  d E =-.930797E-17
```

The transitions use 672 bands on a 3×3×3 mesh, and are amplified 300000 times. These are VASP's rows round the strongest, with the energy in eV on its own scale and ε₂ along xx, yy and zz, cut of the off-diagonal columns, which aren't used:

```
   2752.395545640544      0.028697618873      0.058145154641      0.001213511522
   2752.418496056643      0.075380813711      0.151500524791      0.003067193307
   2752.441446472742      0.178315888929      0.352217701936      0.006654453096
   2752.464396888842      0.444660486319      0.862575637983      0.015055871834
   2752.487347304941      1.039419131094      1.997463098288      0.033313289086
   2752.510297721040      1.906139932574      3.648447907334      0.059511125249
   2752.533248137139      2.539077144604      4.849007998292      0.077911556506
   2752.556198553239      2.396785558774      4.569957473552      0.072508833406
   2752.579148969338      1.581393984730      3.011876770491      0.047297647423
   2752.602099385437      0.719715983047      1.369827240320      0.021346805118
   2752.625049801537      0.223133112874      0.424559653881      0.006582055519
   2752.648000217636      0.046641246271      0.088743237946      0.001371525515
   2752.670950633735      0.006523072823      0.012413337361      0.000191539122
```

In the strongest row the mean of xx, yy and zz is 2.49, so before any further broadening σ = 2752.5 eV × (2.49/300000) × 972 Å³/(ħc = 1973.3 eV Å) = 1.13 Mb, as 1 Å² is 100 Mb. The table's scale differs from the bands' by a constant, and on theirs that row is at 1.32 eV.

With the PAW file's arbitrary constant, the hole changes the energy by (-327.005) − (-353.442) = 26.437 eV, and the lowest empty level is at 1.233 eV. So on the scale with that constant, which isn't the photon's energy, the transitions begin at 27.670 eV. This site stands for Cl2, Cl3.

A hole in K1's 1s shell, on a 2×2×2 mesh. The settings with the hole are below, and then the last cycles without it and with it.

```
ENCUT = 450
LREAL = Auto
NBANDS = 129
ISMEAR = 0
SIGMA = 0.03
NELECT = 242.0
METAGGA = R2SCAN
ICORELEVEL = 2
CLNT = 2
CLN = 1
CLL = 0
CLZ = 1

       N       E                     dE             d eps       ncg     rms          rms(c)
DAV:   6    -0.355945174174E+03    0.75982E-04   -0.34646E-04  2496   0.696E-02    0.562E-02
DAV:   7    -0.355945164240E+03    0.99343E-05   -0.23613E-04  2064   0.709E-02
   1 F= -.35594516E+03 E0= -.35594516E+03  d E =-.147436E-23
the core state eigenenergies are
  25-  1s  -3553.7149  2s   -358.2184  2p   -285.1724

       N       E                     dE             d eps       ncg     rms          rms(c)
DAV:  13    -0.372722702649E+03    0.52251E-03   -0.22208E-03  2688   0.124E-01    0.639E-01
DAV:  14    -0.372722680266E+03    0.22383E-04   -0.16641E-04  1840   0.443E-02
   1 F= -.37272268E+03 E0= -.37272268E+03  d E =-.597819E-16
```

The transitions use 672 bands on a 3×3×3 mesh, and are amplified 500000 times. These are VASP's rows round the strongest, with the energy in eV on its own scale and ε₂ along xx, yy and zz, cut of the off-diagonal columns, which aren't used:

```
   3531.367973155344      0.502487093411      0.773910124653      0.475545008268
   3531.392625422787      0.423662149875      0.696326430676      0.436905996775
   3531.417277690229      0.398430960369      0.608750123648      0.478014784169
   3531.441929957672      0.403373448427      0.584963506222      0.588450906367
   3531.466582225115      0.462220374885      0.659774104388      0.740225521130
   3531.491234492558      0.592037366133      0.776646378573      0.883082273865
   3531.515886760001      0.694067276850      0.784329145885      0.875577282883
   3531.540539027444      0.660959395923      0.651529663725      0.717722792014
   3531.565191294887      0.553033083008      0.541744374171      0.619718510072
   3531.589843562329      0.532026141934      0.564840020313      0.677748837171
   3531.614495829772      0.615419754799      0.631883609778      0.767623961411
   3531.639148097215      0.648133774087      0.601743872965      0.769971069426
   3531.663800364658      0.550703776843      0.449161428340      0.710671102507
```

In the strongest row the mean of xx, yy and zz is 0.785, so before any further broadening σ = 3531.5 eV × (0.785/500000) × 972 Å³/(ħc = 1973.3 eV Å) = 0.273 Mb, as 1 Å² is 100 Mb. The table's scale differs from the bands' by a constant, and on theirs that row is at 7.30 eV.

With the PAW file's arbitrary constant, the hole changes the energy by (-372.723) − (-355.945) = -16.778 eV, and the lowest empty level is at 2.123 eV. So on the scale with that constant, which isn't the photon's energy, the transitions begin at -14.654 eV. This site stands for K1.

A hole in Sn1's 1s shell, on a 2×2×2 mesh. The settings with the hole are below, and then the last cycles without it and with it.

```
ENCUT = 450
LREAL = Auto
NBANDS = 133
ISMEAR = 0
SIGMA = 0.03
NELECT = 250.0
METAGGA = R2SCAN
ICORELEVEL = 2
CLNT = 3
CLN = 1
CLL = 0
CLZ = 1

       N       E                     dE             d eps       ncg     rms          rms(c)
DAV:   6    -0.353379660518E+03   -0.55045E-04   -0.54692E-05  1451   0.508E-02    0.112E-02
DAV:   7    -0.353379668523E+03   -0.80047E-05   -0.15568E-05  1187   0.530E-02
   1 F= -.35337967E+03 E0= -.35337967E+03  d E =-.320053E-25
the core state eigenenergies are
  33-  1s -29121.3218  2s  -4417.9342  2p  -3971.7458  3s   -860.1642  3p   -713.1396
       3d   -486.8650  4s   -137.4541  4p    -92.5364

       N       E                     dE             d eps       ncg     rms          rms(c)
DAV:  13    -0.944747937473E+02   -0.58953E-04   -0.19794E-04  2128   0.891E-02    0.214E-02
DAV:  14    -0.944747949375E+02   -0.11902E-05   -0.12388E-04  1846   0.422E-02
   1 F= -.94474795E+02 E0= -.94474795E+02  d E =-.793724E-16
```

The transitions use 672 bands on a 3×3×3 mesh, and are amplified 3e+07 times. These are VASP's rows round the strongest, with the energy in eV on its own scale and ε₂ along xx, yy and zz, cut of the off-diagonal columns, which aren't used:

```
  29011.508462441285      0.036897055425      0.073474534254      0.013519849308
  29011.533248232125      0.306476094247      0.540995065712      0.106436841687
  29011.558034022964      1.625616025042      2.581482565247      0.555606962964
  29011.582819813804      5.685696657695      8.170619022896      1.958737192859
  29011.607605604644     13.759074682922     17.538562721324      4.747695075712
  29011.632391395484     24.233444824722     25.916138326355      8.259622574101
  29011.657177186320     31.717958166466     26.743945911227     11.822016143990
  29011.681962977160     30.092328680769     20.432616023272     17.184532380383
  29011.706748768000     19.774596707539     13.911895747666     24.855976216378
  29011.731534558839      8.704453338917     10.266089358261     28.611765983801
  29011.756320349679      2.555623735081      7.194433821076     22.934475423611
  29011.781106140519      0.519607482063      3.775748645889     12.263123362130
  29011.805891931359      0.079581516901      1.331003794557      4.308427260006
```

In the strongest row the mean of xx, yy and zz is 23.4, so before any further broadening σ = 29011.7 eV × (23.4/3e+07) × 972 Å³/(ħc = 1973.3 eV Å) = 1.12 Mb, as 1 Å² is 100 Mb. The table's scale differs from the bands' by a constant, and on theirs that row is at 4.25 eV.

With the PAW file's arbitrary constant, the hole changes the energy by (-94.475) − (-353.380) = 258.905 eV, and the lowest empty level is at 0.134 eV. So on the scale with that constant, which isn't the photon's energy, the transitions begin at 259.038 eV. This site stands for Sn1.

### AgAu3, a competing phase

Within 0.02 Å its space group is Pm-3m, and its cell of 4 atoms has these vectors in Å, which fix x, y and z: a₁ = (4.0944, 0.0000, 0.0000); a₂ = (0.0000, 4.0944, 0.0000); a₃ = (0.0000, 0.0000, 4.0944). Each atom's number in VASP's tables for this cell (a supercell has its own), its site and its fractional coordinates are:

```
  1 Ag1   0.50000 0.50000 0.50000
  2 Au1   0.50000 0.00000 0.00000
  3 Au1   0.00000 0.50000 0.00000
  4 Au1   0.00000 0.00000 0.50000
```

| Site | Atoms in the cell | Neighbours (within 1.2 times either atom's nearest, as they are or scaled by covalent radii, with no atom but hydrogen between; a cation among anions lists only those) |
| --- | --- | --- |
| Ag1 | 1 | 12 Au at 2.90 Å |
| Au1 | 3 | 4 Ag at 2.90 Å; 8 Au at 2.90 Å |

Its holes are made in a supercell of 36 atoms, in which a hole's images lie at least 9.2 Å away. It has no gap, so the electron stays in the cell, at the Fermi level.

A hole in Ag1's 1s shell, on a 4×4×4 mesh. The settings with the hole are below, and then the last cycles without it and with it.

```
ENCUT = 450
LREAL = Auto
NBANDS = 219
ISMEAR = 0
SIGMA = 0.1
NELECT = 405.0
METAGGA = R2SCAN
ICORELEVEL = 2
CLNT = 1
CLN = 1
CLL = 0
CLZ = 1

       N       E                     dE             d eps       ncg     rms          rms(c)
DAV:   6    -0.155822059090E+04    0.14229E-03   -0.16071E-03 11370   0.548E-01    0.409E-02
DAV:   7    -0.155822060423E+04   -0.13338E-04   -0.18546E-04  7635   0.107E-01
   1 F= -.15582206E+04 E0= -.15582005E+04  d E =-.401878E-01
the core state eigenenergies are
   1-  1s -25423.2106  2s  -3756.7305  2p  -3374.3927  3s   -689.5131  3p   -562.6815
       3d   -362.6198

       N       E                     dE             d eps       ncg     rms          rms(c)
DAV:   9    -0.154371728520E+04    0.80993E-05   -0.68125E-04  8955   0.159E-01    0.505E-02
DAV:  10    -0.154371728156E+04    0.36459E-05   -0.11352E-04  5010   0.283E-02
   1 F= -.15437173E+04 E0= -.15436954E+04  d E =-.437976E-01
```

The transitions use 600 bands on a 5×5×5 mesh, and are amplified 2e+07 times. These are VASP's rows round the strongest, with the energy in eV on its own scale and ε₂ along xx, yy and zz, cut of the off-diagonal columns, which aren't used:

```
  25341.196822992759      0.428208410175      0.428208410175      0.428208410175
  25341.222402914616      0.414245155752      0.414245155752      0.414245155752
  25341.247982836478      0.421589633978      0.421589633978      0.421589633978
  25341.273562758335      0.484161973402      0.484161973402      0.484161973402
  25341.299142680193      0.548820567527      0.548820567527      0.548820567527
  25341.324722602054      0.577020051432      0.577020051432      0.577020051432
  25341.350302523912      0.583985755007      0.583985755007      0.583985755007
  25341.375882445769      0.576534112845      0.576534112845      0.576534112845
  25341.401462367630      0.550573095199      0.550573095199      0.550573095199
  25341.427042289488      0.503930192835      0.503930192835      0.503930192835
  25341.452622211345      0.417770936099      0.417770936099      0.417770936099
  25341.478202133207      0.314597358518      0.314597358518      0.314597358518
  25341.503782055064      0.257072770836      0.257072770836      0.257072770836
```

In the strongest row the mean of xx, yy and zz is 0.584, so before any further broadening σ = 25341.4 eV × (0.584/2e+07) × 618 Å³/(ħc = 1973.3 eV Å) = 0.0232 Mb, as 1 Å² is 100 Mb. The table's scale differs from the bands' by a constant, and on theirs that row is at 19.63 eV.

With the PAW file's arbitrary constant, the hole changes the energy by (-1543.695) − (-1558.201) = 14.505 eV, and the lowest empty level is at 9.036 eV, with the Fermi level at 9.005. So on the scale with that constant, which isn't the photon's energy, the transitions begin at 14.537 eV. This site stands for Ag1.

### AgCl, a competing phase

Within 0.02 Å its space group is Fm-3m, and its cell of 2 atoms has these vectors in Å, which fix x, y and z: a₁ = (0.0000, 2.7515, 2.7515); a₂ = (2.7515, 0.0000, 2.7515); a₃ = (2.7515, 2.7515, 0.0000). Each atom's number in VASP's tables for this cell (a supercell has its own), its site and its fractional coordinates are:

```
  1 Cl1   0.00000 0.00000 0.00000
  2 Ag1   0.50000 0.50000 0.50000
```

| Site | Atoms in the cell | Neighbours (within 1.2 times either atom's nearest, as they are or scaled by covalent radii, with no atom but hydrogen between; a cation among anions lists only those) |
| --- | --- | --- |
| Cl1 | 1 | 6 Ag at 2.75 Å |
| Ag1 | 1 | 6 Cl at 2.75 Å |

Its holes are made in a supercell of 26 atoms, in which a hole's images lie at least 8.7 Å away. The electron leaves the cell, whose charge a uniform background cancels.

With this electronic permittivity, from r²SCAN for independent particles, the images' energy is 0.541 eV.

(This output is printed above, under “Core-level photoemission of K2Tl2Ag2Sn9Au3Cl27, polymorph S6”.)

A hole in Cl1's 1s shell, on a 3×3×3 mesh. The settings with the hole are below, and then the last cycles without it and with it.

```
ENCUT = 450
LREAL = Auto
NBANDS = 125
ISMEAR = 0
SIGMA = 0.03
METAGGA = R2SCAN
ICORELEVEL = 2
CLNT = 1
CLN = 1
CLL = 0
CLZ = 1
NELECT = 234.0

       N       E                     dE             d eps       ncg     rms          rms(c)
DAV:   6    -0.372301563196E+03    0.16603E-03   -0.66178E-04  1568   0.710E-02    0.387E-02
DAV:   7    -0.372301551772E+03    0.11424E-04   -0.75024E-05  1112   0.390E-02
   1 F= -.37230155E+03 E0= -.37230155E+03  d E =-.339904E-15
the core state eigenenergies are
   1-  1s  -2774.2255  2s   -252.2004  2p   -191.0952

       N       E                     dE             d eps       ncg     rms          rms(c)
DAV:  11    -0.349544383435E+03    0.41027E-04   -0.21645E-04  1432   0.731E-02    0.555E-02
DAV:  12    -0.349544391801E+03   -0.83655E-05   -0.29956E-05   886   0.213E-02
   1 F= -.34954439E+03 E0= -.34954439E+03  d E =-.123774E-17
```

The transitions use 432 bands on a 4×4×4 mesh, and are amplified 300000 times. These are VASP's rows round the strongest, with the energy in eV on its own scale and ε₂ along xx, yy and zz, cut of the off-diagonal columns, which aren't used:

```
   2762.881784694196      1.098633806007      1.098633806007      1.098633806007
   2762.904720258693      1.099490947371      1.099490947371      1.099490947371
   2762.927655823190      1.094684975914      1.094684975914      1.094684975914
   2762.950591387687      1.173146901219      1.173146901219      1.173146901219
   2762.973526952184      1.394207315575      1.394207315575      1.394207315575
   2762.996462516681      1.631950091433      1.631950091433      1.631950091433
   2763.019398081179      1.726290348182      1.726290348182      1.726290348182
   2763.042333645676      1.630780309415      1.630780309415      1.630780309415
   2763.065269210173      1.404392774572      1.404392774572      1.404392774572
   2763.088204774670      1.185099378905      1.185099378905      1.185099378905
   2763.111140339167      1.110928910943      1.110928910943      1.110928910943
   2763.134075903664      1.173981170708      1.173981170708      1.173981170708
   2763.157011468161      1.213395756827      1.213395756827      1.213395756827
```

In the strongest row the mean of xx, yy and zz is 1.73, so before any further broadening σ = 2763.0 eV × (1.73/300000) × 542 Å³/(ħc = 1973.3 eV Å) = 0.436 Mb, as 1 Å² is 100 Mb. The table's scale differs from the bands' by a constant, and on theirs that row is at 11.80 eV.

With the PAW file's arbitrary constant, the hole changes the energy by (-349.544) − (-372.302) = 22.757 eV, and the lowest empty level is at 5.143 eV. So on the scale with that constant, which isn't the photon's energy, the transitions begin at 27.900 eV. This site stands for Cl1.

A hole in Ag1's 1s shell, on a 3×3×3 mesh. The settings with the hole are below, and then the last cycles without it and with it.

```
ENCUT = 450
LREAL = Auto
NBANDS = 129
ISMEAR = 0
SIGMA = 0.03
NELECT = 242.0
METAGGA = R2SCAN
ICORELEVEL = 2
CLNT = 2
CLN = 1
CLL = 0
CLZ = 1

       N       E                     dE             d eps       ncg     rms          rms(c)
DAV:   7    -0.370197164580E+03    0.15776E-04   -0.54587E-04  2262   0.181E-01    0.287E-02
DAV:   8    -0.370197161679E+03    0.29012E-05   -0.20372E-05   912   0.639E-02
   1 F= -.37019716E+03 E0= -.37019716E+03  d E =-.928796E-28
the core state eigenenergies are
  14-  1s -25426.0182  2s  -3759.4214  2p  -3377.0882  3s   -692.2295  3p   -565.3970
       3d   -365.3270

       N       E                     dE             d eps       ncg     rms          rms(c)
DAV:  13    -0.360904797963E+03    0.45870E-04   -0.10131E-04  1246   0.457E-02    0.902E-02
DAV:  14    -0.360904774659E+03    0.23304E-04   -0.91616E-05  1216   0.304E-02
   1 F= -.36090477E+03 E0= -.36090477E+03  d E =-.798061E-15
```

The transitions use 432 bands on a 4×4×4 mesh, and are amplified 2e+07 times. These are VASP's rows round the strongest, with the energy in eV on its own scale and ε₂ along xx, yy and zz, cut of the off-diagonal columns, which aren't used:

```
  25333.399905268550      0.594017833555      0.594017833555      0.594017833555
  25333.425469559337      0.626482975893      0.626482975893      0.626482975893
  25333.451033850124      0.641089205492      0.641089205492      0.641089205492
  25333.476598140907      0.694903521777      0.694903521777      0.694903521777
  25333.502162431694      0.855812236209      0.855812236209      0.855812236209
  25333.527726722481      1.065242302265      1.065242302265      1.065242302265
  25333.553291013268      1.157707091660      1.157707091660      1.157707091660
  25333.578855304051      1.062665176320      1.062665176320      1.062665176320
  25333.604419594838      0.877991596088      0.877991596088      0.877991596088
  25333.629983885625      0.766653661235      0.766653661235      0.766653661235
  25333.655548176412      0.740457041280      0.740457041280      0.740457041280
  25333.681112467199      0.704319688970      0.704319688970      0.704319688970
  25333.706676757982      0.704735716495      0.704735716495      0.704735716495
```

In the strongest row the mean of xx, yy and zz is 1.16, so before any further broadening σ = 25333.6 eV × (1.16/2e+07) × 542 Å³/(ħc = 1973.3 eV Å) = 0.0403 Mb, as 1 Å² is 100 Mb. The table's scale differs from the bands' by a constant, and on theirs that row is at 11.83 eV.

With the PAW file's arbitrary constant, the hole changes the energy by (-360.905) − (-370.197) = 9.292 eV, and the lowest empty level is at 5.077 eV. So on the scale with that constant, which isn't the photon's energy, the transitions begin at 14.370 eV. This site stands for Ag1.

### The spectra

Each is the mean over directions and sites, broadened by a Gaussian of 0.7 eV and a Lorentzian of 0.4 eV. Energies are counted from where the reference's curve first reaches half its greatest height. Two crystals' maxima need not be the same features. So the reference's whole curve is moved, in steps of 0.01 eV up to 4 either way, and scaled, until it fits the other best by least squares, leaving out the last 4 eV. The misfit is the root mean square of what is left, as a share of the curve's own, and the shift is given only where that is under 15%. Transitions are kept up to 20 eV above the lowest empty level, or until bands run out, so an edge with weak low states ends soon after its main peak. A charged cell's images would raise a tightly bound final state by their energy and lower a free one by as much, so they aren't corrected for. The error bar is the largest of the difference between two crystals' image energies, the fit's own uncertainty, taken as half the range of shifts whose misfit is within a tenth of the best, and the spectra's step of 0.05 eV. Au's edge in K2Tl2Ag2Sn9Au3Cl27 wasn't calculated. Tl's edge in K2Tl2Ag2Sn9Au3Cl27 wasn't calculated. In S6 these sites' edges stand in for their element's other sites: Cl3, Cl8, Cl13, Cl17, Cl23, Cl25, Cl26 and Cl27 (of 27 sites); Sn1, Sn3, Sn4 and Sn8 (of 9 sites). Transitions were kept up to at most 20 eV above the lowest empty level, and these curves end within 1 eV of their highest point: Cl's in K2Tl2Ag2Sn9Au3Cl27 (S6) and Tl2SnCl6. So their main peak may be missing from the maxima, and a zero that one of them sets is only at half the height that it had reached.

#### Cl

The curves' zero, the half height of SnCl2's, lies at 28.82 eV on the scale with the file's constant. The cross-sections are in Mb per atom.

| Energy (eV) | K2Tl2Ag2Sn9Au3Cl27 (S6) | SnCl2 | Tl2SnCl6 | K2SnCl6 | AgCl |
| --- | --- | --- | --- | --- | --- |
| -4.30 | 0.000702 | 0.000736 | 0.000766 | 0.000751 | 0 |
| -4.05 | 0.000848 | 0.000859 | 0.000942 | 0.000884 | 0.000294 |
| -3.80 | 0.00101 | 0.000992 | 0.00119 | 0.00106 | 0.000435 |
| -3.55 | 0.00121 | 0.00114 | 0.0015 | 0.00129 | 0.000569 |
| -3.30 | 0.00144 | 0.00131 | 0.00189 | 0.00161 | 0.000705 |
| -3.05 | 0.00173 | 0.0015 | 0.00243 | 0.00215 | 0.000842 |
| -2.80 | 0.0021 | 0.00173 | 0.00321 | 0.00288 | 0.001 |
| -2.55 | 0.00259 | 0.00202 | 0.00439 | 0.00412 | 0.00116 |
| -2.30 | 0.00329 | 0.00238 | 0.00646 | 0.00629 | 0.00132 |
| -2.05 | 0.00437 | 0.00287 | 0.0108 | 0.0111 | 0.00154 |
| -1.80 | 0.00629 | 0.00352 | 0.0215 | 0.0229 | 0.00183 |
| -1.55 | 0.0103 | 0.00445 | 0.0445 | 0.0483 | 0.00222 |
| -1.30 | 0.0197 | 0.00586 | 0.0771 | 0.0829 | 0.00273 |
| -1.05 | 0.0387 | 0.00822 | 0.0957 | 0.0993 | 0.00348 |
| -0.80 | 0.0645 | 0.0128 | 0.0816 | 0.0799 | 0.00466 |
| -0.55 | 0.0818 | 0.0227 | 0.0527 | 0.0465 | 0.00637 |
| -0.30 | 0.081 | 0.0439 | 0.0333 | 0.0246 | 0.00873 |
| -0.05 | 0.0707 | 0.0811 | 0.0246 | 0.016 | 0.0122 |
| +0.20 | 0.0623 | 0.128 | 0.0193 | 0.0125 | 0.0176 |
| +0.45 | 0.0595 | 0.161 | 0.0156 | 0.00995 | 0.0258 |
| +0.70 | 0.0623 | 0.165 | 0.0152 | 0.00792 | 0.0388 |
| +0.95 | 0.0693 | 0.149 | 0.02 | 0.00691 | 0.0596 |
| +1.20 | 0.0775 | 0.127 | 0.0325 | 0.00696 | 0.0892 |
| +1.45 | 0.084 | 0.107 | 0.0543 | 0.00803 | 0.124 |
| +1.70 | 0.0872 | 0.0878 | 0.0829 | 0.0105 | 0.155 |
| +1.95 | 0.0861 | 0.071 | 0.109 | 0.0163 | 0.168 |
| +2.20 | 0.0816 | 0.0562 | 0.125 | 0.0294 | 0.162 |
| +2.45 | 0.0753 | 0.0429 | 0.13 | 0.0527 | 0.146 |
| +2.70 | 0.0675 | 0.0306 | 0.132 | 0.0798 | 0.127 |
| +2.95 | 0.0586 | 0.0207 | 0.127 | 0.0986 | 0.108 |
| +3.20 | 0.0504 | 0.0142 | 0.11 | 0.105 | 0.0888 |
| +3.45 | 0.046 | 0.0113 | 0.0854 | 0.103 | 0.0779 |
| +3.70 | 0.0482 | 0.0113 | 0.0677 | 0.103 | 0.0817 |
| +3.95 | 0.0561 | 0.0142 | 0.0597 | 0.113 | 0.0967 |
| +4.20 | 0.0654 | 0.0208 | 0.054 | 0.126 | 0.113 |
| +4.45 | 0.0734 | 0.032 | 0.0449 | 0.135 | 0.126 |
| +4.70 | 0.0816 | 0.0478 | 0.0341 | 0.138 | 0.135 |
| +4.95 | 0.0908 | 0.067 | 0.0251 | 0.137 | 0.146 |
| +5.20 | 0.0993 | 0.086 | 0.0212 | 0.135 | 0.163 |
| +5.45 | 0.104 | 0.101 | 0.0238 | 0.133 | 0.186 |
| +5.70 | 0.105 | 0.11 | 0.0326 | 0.132 | 0.2 |
| +5.95 | 0.104 | 0.114 | 0.0454 | 0.133 | 0.188 |
| +6.20 | 0.101 | 0.111 | 0.0609 | 0.135 | 0.152 |
| +6.45 | 0.0982 | 0.102 | 0.0805 | 0.135 | 0.11 |
| +6.70 | 0.0967 | 0.0918 | 0.103 | 0.133 | 0.0782 |
| +6.95 | 0.0952 | 0.0842 | 0.12 | 0.13 | 0.0608 |
| +7.20 | 0.0928 | 0.0804 | 0.126 | 0.124 | 0.0523 |
| +7.45 | 0.0897 | 0.0792 | 0.124 | 0.114 | 0.047 |
| +7.70 | 0.0862 | 0.0806 | 0.117 | 0.102 | 0.0428 |
| +7.95 | 0.0828 | 0.0844 | 0.111 | 0.0913 | 0.0402 |
| +8.20 | 0.0797 | 0.0875 | 0.106 | 0.0818 | 0.0388 |
| +8.45 | 0.0765 | 0.0873 | 0.101 | 0.0735 | 0.038 |
| +8.70 | 0.0734 | 0.085 | 0.0941 | 0.0664 | 0.038 |
| +8.95 | 0.0709 | 0.0823 | 0.0867 | 0.0612 | 0.039 |
| +9.20 | 0.0695 | 0.079 | 0.0824 | 0.0585 | 0.041 |
| +9.45 | 0.0691 | 0.0757 | 0.083 | 0.0578 | 0.0441 |
| +9.70 | 0.0688 | 0.0741 | 0.0867 | 0.058 | 0.0485 |
| +9.95 | 0.068 | 0.0737 | 0.0893 | 0.0582 | 0.0531 |
| +10.20 | 0.0671 | 0.0734 | 0.0877 | 0.0579 | 0.0547 |
| +10.45 | 0.0668 | 0.0737 | 0.0827 | 0.057 | 0.0513 |
| +10.70 | 0.067 | 0.0753 | 0.0779 | 0.0566 | 0.0452 |
| +10.95 | 0.0673 | 0.077 | 0.0748 | 0.0571 | 0.0398 |
| +11.20 | 0.0672 | 0.0778 | 0.0711 | 0.0573 | 0.0354 |
| +11.45 | 0.0665 | 0.0778 | 0.0665 | 0.056 | 0.0326 |
| +11.70 | 0.0661 | 0.0777 | 0.0635 | 0.0536 | 0.0327 |
| +11.95 | 0.0667 | 0.0782 | 0.0641 | 0.0511 | 0.0345 |
| +12.20 | 0.0679 | 0.0801 | 0.0677 | 0.0494 | 0.0352 |
| +12.45 | 0.0693 | 0.0833 | 0.073 | 0.0492 | 0.0344 |
| +12.70 | 0.0711 | 0.0862 | 0.0785 | 0.0506 | 0.0335 |
| +12.95 | 0.0737 | 0.0884 | 0.082 | 0.0533 | 0.0338 |
| +13.20 | 0.0771 | 0.0919 | 0.0829 | 0.0563 | 0.0374 |
| +13.45 | 0.081 | 0.0969 | 0.0826 | 0.0592 | 0.0474 |
| +13.70 | 0.0848 | 0.101 | 0.0822 | 0.062 | 0.0644 |
| +13.95 | 0.0885 | 0.102 | 0.0809 | 0.0649 | 0.0839 |
| +14.20 | 0.092 | 0.1 | 0.078 | 0.0691 | 0.1 |
| +14.45 | 0.0955 | 0.0995 | 0.0751 | 0.0748 | 0.111 |
| +14.70 | 0.0989 | 0.099 | 0.0775 | 0.0806 | 0.115 |
| +14.95 | 0.102 | 0.0982 | 0.0877 | 0.0853 | 0.114 |
| +15.20 | 0.106 | 0.0969 | 0.102 | 0.0892 | 0.112 |
| +15.45 | 0.11 | 0.0961 | 0.113 | 0.0929 | 0.114 |
| +15.70 | 0.113 | 0.0959 | 0.122 | 0.0964 | 0.121 |
| +15.95 | 0.115 | 0.0959 | 0.127 | 0.0993 | 0.131 |
| +16.20 | 0.117 | 0.0964 | 0.127 | 0.102 | 0.14 |
| +16.45 | 0.118 | 0.0975 | 0.125 | 0.106 | 0.142 |
| +16.70 | 0.118 | 0.0987 | 0.128 | 0.111 | 0.138 |
| +16.95 | 0.118 | 0.1 | 0.132 | 0.116 | 0.132 |
| +17.20 | 0.118 | 0.104 | 0.135 | 0.12 | 0.127 |
| +17.45 | 0.118 | 0.11 | 0.137 | 0.122 | 0.123 |
| +17.70 | 0.117 | 0.115 |  | 0.124 | 0.116 |
| +17.95 | 0.115 | 0.118 |  |  | 0.104 |
| +18.20 | 0.113 | 0.118 |  |  |  |
| +18.45 |  | 0.114 |  |  |  |
| +18.70 |  | 0.109 |  |  |  |

#### K

The curves' zero, the half height of K2SnCl6's, lies at -10.45 eV on the scale with the file's constant. The cross-sections are in Mb per atom.

| Energy (eV) | K2Tl2Ag2Sn9Au3Cl27 (S6) | K2SnCl6 |
| --- | --- | --- |
| -7.20 | 0 | 0 |
| -6.95 | 0 | 0 |
| -6.70 | 0 | 0 |
| -6.45 | 0 | 0 |
| -6.20 | 0 | 0 |
| -5.95 | 0 | 0 |
| -5.70 | 0 | 0 |
| -5.45 | 0.000211 | 0.000192 |
| -5.20 | 0.000328 | 0.000288 |
| -4.95 | 0.000449 | 0.000422 |
| -4.70 | 0.000622 | 0.000573 |
| -4.45 | 0.000842 | 0.00077 |
| -4.20 | 0.00115 | 0.001 |
| -3.95 | 0.00156 | 0.00131 |
| -3.70 | 0.00207 | 0.00167 |
| -3.45 | 0.00263 | 0.00194 |
| -3.20 | 0.00339 | 0.0021 |
| -2.95 | 0.00466 | 0.00233 |
| -2.70 | 0.0065 | 0.00289 |
| -2.45 | 0.00858 | 0.00391 |
| -2.20 | 0.0106 | 0.00508 |
| -1.95 | 0.0126 | 0.00587 |
| -1.70 | 0.0147 | 0.00631 |
| -1.45 | 0.0168 | 0.00706 |
| -1.20 | 0.019 | 0.0087 |
| -0.95 | 0.0215 | 0.0122 |
| -0.70 | 0.0247 | 0.0201 |
| -0.45 | 0.0296 | 0.036 |
| -0.20 | 0.0383 | 0.0609 |
| +0.05 | 0.0546 | 0.09 |
| +0.30 | 0.0814 | 0.117 |
| +0.55 | 0.114 | 0.14 |
| +0.80 | 0.141 | 0.156 |
| +1.05 | 0.159 | 0.163 |
| +1.30 | 0.168 | 0.157 |
| +1.55 | 0.162 | 0.142 |
| +1.80 | 0.145 | 0.124 |
| +2.05 | 0.122 | 0.108 |
| +2.30 | 0.101 | 0.0965 |
| +2.55 | 0.0864 | 0.087 |
| +2.80 | 0.0785 | 0.0803 |
| +3.05 | 0.0752 | 0.0771 |
| +3.30 | 0.0734 | 0.0774 |
| +3.55 | 0.071 | 0.08 |
| +3.80 | 0.0673 | 0.0826 |
| +4.05 | 0.0632 | 0.0819 |
| +4.30 | 0.06 | 0.0761 |
| +4.55 | 0.0582 | 0.0668 |
| +4.80 | 0.0573 | 0.0572 |
| +5.05 | 0.0572 | 0.049 |
| +5.30 | 0.0576 | 0.043 |
| +5.55 | 0.0568 | 0.0391 |
| +5.80 | 0.0543 | 0.0374 |
| +6.05 | 0.0513 | 0.0372 |
| +6.30 | 0.0487 | 0.0375 |
| +6.55 | 0.0471 | 0.0377 |
| +6.80 | 0.046 | 0.0374 |
| +7.05 | 0.0457 | 0.0368 |
| +7.30 | 0.0461 | 0.0361 |
| +7.55 | 0.0469 | 0.0355 |
| +7.80 | 0.0476 | 0.0349 |
| +8.05 | 0.048 | 0.0343 |
| +8.30 | 0.0483 | 0.0334 |
| +8.55 | 0.049 | 0.0326 |
| +8.80 | 0.0498 | 0.0324 |
| +9.05 | 0.0496 | 0.033 |
| +9.30 | 0.0487 | 0.0347 |
| +9.55 | 0.048 | 0.0375 |
| +9.80 | 0.0481 | 0.0416 |
| +10.05 | 0.0489 | 0.0474 |
| +10.30 | 0.05 | 0.0556 |
| +10.55 | 0.0513 | 0.0664 |
| +10.80 | 0.053 | 0.0775 |
| +11.05 | 0.055 | 0.0854 |
| +11.30 | 0.057 | 0.0886 |
| +11.55 | 0.0592 | 0.0875 |
| +11.80 | 0.0609 | 0.084 |
| +12.05 | 0.0622 | 0.0796 |
| +12.30 | 0.0633 | 0.0762 |
| +12.55 | 0.065 | 0.0742 |
| +12.80 | 0.0669 | 0.0728 |
| +13.05 | 0.0681 | 0.0717 |
| +13.30 | 0.0687 | 0.0714 |
| +13.55 | 0.0695 | 0.0718 |
| +13.80 | 0.07 | 0.0727 |
| +14.05 | 0.0702 | 0.0741 |
| +14.30 | 0.0699 | 0.0747 |
| +14.55 | 0.0695 | 0.0736 |
| +14.80 | 0.0691 |  |
| +15.05 | 0.0685 |  |

#### Ag

The curves' zero, the half height of AgAu3's, lies at 21.92 eV on the scale with the file's constant. The cross-sections are in Mb per atom.

| Energy (eV) | K2Tl2Ag2Sn9Au3Cl27 (S6) | AgAu3 | AgCl |
| --- | --- | --- | --- |
| -10.55 | 0 | 0.0000405 | 0 |
| -10.30 | 0 | 0.000048 | 0 |
| -10.05 | 0 | 0.0000568 | 0 |
| -9.80 | 0 | 0.0000675 | 0 |
| -9.55 | 0.0000291 | 0.0000813 | 0.0000279 |
| -9.30 | 0.0000377 | 0.0000996 | 0.0000347 |
| -9.05 | 0.0000489 | 0.000125 | 0.0000424 |
| -8.80 | 0.0000638 | 0.000161 | 0.000049 |
| -8.55 | 0.0000842 | 0.000221 | 0.0000625 |
| -8.30 | 0.000106 | 0.000332 | 0.0000809 |
| -8.05 | 0.000136 | 0.000569 | 0.000103 |
| -7.80 | 0.000177 | 0.00104 | 0.000131 |
| -7.55 | 0.000225 | 0.00176 | 0.000166 |
| -7.30 | 0.000294 | 0.00251 | 0.000209 |
| -7.05 | 0.000396 | 0.00306 | 0.000263 |
| -6.80 | 0.000534 | 0.00339 | 0.000331 |
| -6.55 | 0.000695 | 0.00366 | 0.000423 |
| -6.30 | 0.000866 | 0.00388 | 0.000559 |
| -6.05 | 0.00106 | 0.00393 | 0.000775 |
| -5.80 | 0.00132 | 0.00382 | 0.00111 |
| -5.55 | 0.00174 | 0.00369 | 0.0016 |
| -5.30 | 0.00236 | 0.00373 | 0.00226 |
| -5.05 | 0.00321 | 0.00387 | 0.00317 |
| -4.80 | 0.00446 | 0.00388 | 0.00445 |
| -4.55 | 0.0062 | 0.00374 | 0.00607 |
| -4.30 | 0.00804 | 0.00361 | 0.00773 |
| -4.05 | 0.00942 | 0.00362 | 0.00892 |
| -3.80 | 0.0106 | 0.00382 | 0.00934 |
| -3.55 | 0.0121 | 0.00419 | 0.00914 |
| -3.30 | 0.0144 | 0.00459 | 0.00912 |
| -3.05 | 0.0173 | 0.00494 | 0.0103 |
| -2.80 | 0.0203 | 0.00522 | 0.0132 |
| -2.55 | 0.023 | 0.00538 | 0.0167 |
| -2.30 | 0.0251 | 0.00548 | 0.0194 |
| -2.05 | 0.026 | 0.00573 | 0.0207 |
| -1.80 | 0.0245 | 0.00614 | 0.021 |
| -1.55 | 0.021 | 0.00648 | 0.0207 |
| -1.30 | 0.017 | 0.00657 | 0.021 |
| -1.05 | 0.0136 | 0.00651 | 0.0223 |
| -0.80 | 0.0115 | 0.00646 | 0.0236 |
| -0.55 | 0.0103 | 0.00659 | 0.0232 |
| -0.30 | 0.00957 | 0.00709 | 0.0204 |
| -0.05 | 0.00918 | 0.0079 | 0.0167 |
| +0.20 | 0.00895 | 0.0087 | 0.014 |
| +0.45 | 0.00871 | 0.00922 | 0.0124 |
| +0.70 | 0.00842 | 0.00948 | 0.0111 |
| +0.95 | 0.0082 | 0.00949 | 0.00967 |
| +1.20 | 0.00822 | 0.00929 | 0.00831 |
| +1.45 | 0.00845 | 0.00925 | 0.00736 |
| +1.70 | 0.0087 | 0.00972 | 0.0067 |
| +1.95 | 0.00885 | 0.0107 | 0.00613 |
| +2.20 | 0.00902 | 0.0119 | 0.00574 |
| +2.45 | 0.00931 | 0.0131 | 0.00571 |
| +2.70 | 0.00957 | 0.0141 | 0.00594 |
| +2.95 | 0.00966 | 0.015 | 0.00638 |
| +3.20 | 0.0096 | 0.0156 | 0.00705 |
| +3.45 | 0.00957 | 0.0159 | 0.00778 |
| +3.70 | 0.00971 | 0.0158 | 0.00819 |
| +3.95 | 0.00988 | 0.0155 | 0.00813 |
| +4.20 | 0.00989 | 0.015 | 0.00793 |
| +4.45 | 0.00978 | 0.0144 | 0.00786 |
| +4.70 | 0.00962 | 0.0137 | 0.00791 |
| +4.95 | 0.00939 | 0.0129 | 0.00822 |
| +5.20 | 0.00904 | 0.0123 | 0.00869 |
| +5.45 | 0.00858 | 0.0118 | 0.00888 |
| +5.70 | 0.00814 | 0.0115 | 0.00863 |
| +5.95 | 0.00777 | 0.0113 | 0.00814 |
| +6.20 | 0.00747 | 0.011 | 0.00772 |
| +6.45 | 0.00723 | 0.0105 | 0.00767 |
| +6.70 | 0.00714 | 0.0099 | 0.00815 |
| +6.95 | 0.00727 | 0.00945 | 0.00898 |
| +7.20 | 0.00754 | 0.00911 | 0.00968 |
| +7.45 | 0.00778 | 0.00875 | 0.00984 |
| +7.70 | 0.00796 | 0.00833 | 0.0095 |
| +7.95 | 0.00806 | 0.00788 | 0.00884 |
| +8.20 | 0.0081 | 0.00746 | 0.00802 |
| +8.45 | 0.00808 | 0.00722 | 0.00711 |
| +8.70 | 0.00796 | 0.0073 | 0.00632 |
| +8.95 | 0.00782 | 0.00758 | 0.00593 |
| +9.20 | 0.00766 | 0.00799 | 0.00597 |
| +9.45 | 0.00748 | 0.00875 | 0.00616 |
| +9.70 | 0.0073 | 0.0101 | 0.00621 |
| +9.95 | 0.00721 | 0.0114 | 0.00606 |
| +10.20 | 0.00727 | 0.0123 | 0.00575 |
| +10.45 | 0.00751 | 0.0124 | 0.00532 |
| +10.70 | 0.00783 | 0.0121 | 0.00476 |
| +10.95 | 0.0081 | 0.0118 | 0.00419 |
| +11.20 | 0.00824 | 0.0115 | 0.00385 |
| +11.45 | 0.00828 | 0.0109 |  |
| +11.70 | 0.00826 |  |  |
| +11.95 | 0.00818 |  |  |

#### Sn

The curves' zero, the half height of SnCl2's, lies at 259.71 eV on the scale with the file's constant. The cross-sections are in Mb per atom.

| Energy (eV) | K2Tl2Ag2Sn9Au3Cl27 (S6) | SnCl2 | Tl2SnCl6 | K2SnCl6 |
| --- | --- | --- | --- | --- |
| -3.70 | 0.00037 | 0.000618 | 0 | 0 |
| -3.45 | 0.000423 | 0.000703 | 0 | 0 |
| -3.20 | 0.000484 | 0.000807 | 0 | 0 |
| -2.95 | 0.00056 | 0.000934 | 0 | 0 |
| -2.70 | 0.000652 | 0.00109 | 0 | 0 |
| -2.45 | 0.000767 | 0.00129 | 0 | 0.000184 |
| -2.20 | 0.000915 | 0.00155 | 0.000266 | 0.000301 |
| -1.95 | 0.00111 | 0.0019 | 0.000338 | 0.000361 |
| -1.70 | 0.00138 | 0.00239 | 0.000386 | 0.000404 |
| -1.45 | 0.00178 | 0.00309 | 0.000431 | 0.000448 |
| -1.20 | 0.00244 | 0.00418 | 0.000481 | 0.000498 |
| -0.95 | 0.00369 | 0.00604 | 0.00054 | 0.000556 |
| -0.70 | 0.00632 | 0.00971 | 0.000609 | 0.000627 |
| -0.45 | 0.0114 | 0.0182 | 0.000691 | 0.000712 |
| -0.20 | 0.0189 | 0.0383 | 0.000792 | 0.000817 |
| +0.05 | 0.0277 | 0.0754 | 0.000915 | 0.000947 |
| +0.30 | 0.0387 | 0.118 | 0.00107 | 0.00111 |
| +0.55 | 0.0531 | 0.133 | 0.00128 | 0.00132 |
| +0.80 | 0.0652 | 0.105 | 0.00158 | 0.00161 |
| +1.05 | 0.0643 | 0.0605 | 0.00201 | 0.00201 |
| +1.30 | 0.0511 | 0.0292 | 0.00263 | 0.00261 |
| +1.55 | 0.0366 | 0.015 | 0.00341 | 0.00347 |
| +1.80 | 0.0272 | 0.0099 | 0.00436 | 0.00465 |
| +2.05 | 0.0216 | 0.00851 | 0.00579 | 0.00645 |
| +2.30 | 0.0176 | 0.00845 | 0.00862 | 0.0099 |
| +2.55 | 0.0146 | 0.00854 | 0.0152 | 0.0181 |
| +2.80 | 0.0129 | 0.00827 | 0.0313 | 0.0386 |
| +3.05 | 0.0118 | 0.0076 | 0.0646 | 0.0795 |
| +3.30 | 0.0108 | 0.00665 | 0.109 | 0.126 |
| +3.55 | 0.00977 | 0.00556 | 0.133 | 0.137 |
| +3.80 | 0.00903 | 0.00446 | 0.112 | 0.1 |
| +4.05 | 0.00895 | 0.0034 | 0.0679 | 0.0532 |
| +4.30 | 0.00933 | 0.00247 | 0.0344 | 0.0247 |
| +4.55 | 0.0092 | 0.00174 | 0.0181 | 0.0126 |
| +4.80 | 0.00809 | 0.00129 | 0.0113 | 0.00797 |
| +5.05 | 0.00686 | 0.00106 | 0.00853 | 0.00621 |
| +5.30 | 0.00637 | 0.000982 | 0.00777 | 0.00588 |
| +5.55 | 0.00644 | 0.00103 | 0.00776 | 0.00612 |
| +5.80 | 0.00662 | 0.0012 | 0.00732 | 0.00619 |
| +6.05 | 0.00686 | 0.00148 | 0.00612 | 0.00588 |
| +6.30 | 0.00727 | 0.00186 | 0.0046 | 0.00548 |
| +6.55 | 0.00784 | 0.0023 | 0.00322 | 0.00533 |
| +6.80 | 0.00843 | 0.00279 | 0.00224 | 0.00559 |
| +7.05 | 0.009 | 0.0033 | 0.00171 | 0.00608 |
| +7.30 | 0.00961 | 0.00366 | 0.00149 | 0.00641 |
| +7.55 | 0.0101 | 0.00389 | 0.00145 | 0.00635 |
| +7.80 | 0.0104 | 0.0041 | 0.00159 | 0.006 |
| +8.05 | 0.0105 | 0.00442 | 0.00198 | 0.00555 |
| +8.30 | 0.0103 | 0.00491 | 0.00287 | 0.00504 |
| +8.55 | 0.0102 | 0.00555 | 0.00453 | 0.00452 |
| +8.80 | 0.0101 | 0.00639 | 0.00685 | 0.00416 |
| +9.05 | 0.0102 | 0.00744 | 0.00908 | 0.00403 |
| +9.30 | 0.0102 | 0.00858 | 0.0102 | 0.00406 |
| +9.55 | 0.01 | 0.00941 | 0.00985 | 0.00404 |
| +9.80 | 0.00959 | 0.00964 | 0.00891 | 0.00421 |
| +10.05 | 0.00915 | 0.00928 | 0.00818 | 0.00433 |
| +10.30 | 0.00876 | 0.0086 | 0.0074 | 0.00437 |
| +10.55 | 0.00837 | 0.00778 | 0.00633 | 0.00443 |
| +10.80 | 0.00803 | 0.00697 | 0.00535 | 0.00462 |
| +11.05 | 0.00783 | 0.00645 | 0.00497 | 0.005 |
| +11.30 | 0.00782 | 0.00635 | 0.00519 | 0.00555 |
| +11.55 | 0.00788 | 0.00651 | 0.0057 | 0.00616 |
| +11.80 | 0.00789 | 0.00682 | 0.0061 | 0.00667 |
| +12.05 | 0.0078 | 0.0073 | 0.00626 | 0.00697 |
| +12.30 | 0.00766 | 0.00792 | 0.00657 | 0.00712 |
| +12.55 | 0.00757 | 0.00844 | 0.00723 | 0.00728 |
| +12.80 | 0.00758 | 0.0087 | 0.00778 | 0.00735 |
| +13.05 | 0.00766 | 0.00879 | 0.00774 | 0.00732 |
| +13.30 | 0.00772 | 0.00888 | 0.00723 | 0.00735 |
| +13.55 | 0.00773 | 0.00908 | 0.00667 | 0.00747 |
| +13.80 | 0.00774 | 0.00937 | 0.00619 | 0.00748 |
| +14.05 | 0.00787 | 0.00961 | 0.00572 | 0.00732 |
| +14.30 | 0.00808 | 0.0096 | 0.00527 | 0.0072 |
| +14.55 | 0.00823 | 0.00938 | 0.00489 | 0.00721 |
| +14.80 | 0.0083 | 0.00926 | 0.00465 | 0.00721 |
| +15.05 | 0.00839 | 0.00938 | 0.00468 | 0.0071 |
| +15.30 | 0.00848 | 0.00962 | 0.00504 | 0.00705 |
| +15.55 | 0.00849 | 0.00987 | 0.00558 | 0.00736 |
| +15.80 | 0.00846 | 0.0101 | 0.00615 | 0.00818 |
| +16.05 | 0.00848 | 0.0103 | 0.00709 | 0.00918 |
| +16.30 | 0.00858 | 0.0102 | 0.00896 | 0.00988 |
| +16.55 | 0.00873 | 0.00981 | 0.0114 | 0.0103 |
| +16.80 | 0.00892 | 0.00931 | 0.0134 | 0.0106 |
| +17.05 | 0.00908 | 0.00897 | 0.0147 | 0.0108 |
| +17.30 | 0.00912 | 0.00893 | 0.0157 | 0.0108 |
| +17.55 | 0.00898 | 0.00911 | 0.0163 | 0.0109 |
| +17.80 | 0.00874 | 0.0093 | 0.0159 | 0.0111 |
| +18.05 | 0.00854 | 0.00936 | 0.0146 | 0.0111 |
| +18.30 | 0.00841 | 0.00935 |  |  |
| +18.55 | 0.00833 | 0.00937 |  |  |
| +18.80 |  | 0.00943 |  |  |
| +19.05 |  | 0.00937 |  |  |

| Element | Phase | Fitted shift (eV) | The fit's uncertainty (eV) | Difference of image energies (eV) |
| --- | --- | --- | --- | --- |
| K | K2Tl2Ag2Sn9Au3Cl27 (S6) | +0.24 | 0.12 | 0.25 |
| Sn | Tl2SnCl6 | +3.05 | 0.02 | 0.15 |
| Sn | K2SnCl6 | +2.97 | 0.02 | 0.28 |

| Element | Phase | Reference | Up to five most prominent maxima, in eV (height in Mb) | Misfit to the reference (%) | Shift that aligns them (eV) |
| --- | --- | --- | --- | --- | --- |
| Cl | K2Tl2Ag2Sn9Au3Cl27 (S6) | SnCl2 | -0.4 (0.0835), +1.7 (0.0873), +5.6 (0.106), +17.3 (0.118) | 34.7 | shapes differ |
| Cl | SnCl2 | SnCl2 | +0.6 (0.167), +6.0 (0.114), +8.3 (0.0878), +13.9 (0.102), +18.0 (0.119) | the reference |  |
| Cl | Tl2SnCl6 | SnCl2 | -1.0 (0.0957), +2.7 (0.132), +7.2 (0.126), +10.0 (0.0893), +13.2 (0.0829) | 29.9 | shapes differ |
| Cl | K2SnCl6 | SnCl2 | -1.0 (0.0993), +4.7 (0.138) | 46.5 | shapes differ |
| Cl | AgCl | SnCl2 | +2.0 (0.168), +5.7 (0.2), +10.1 (0.0548), +16.4 (0.142) | 61.9 | shapes differ |
| K | K2Tl2Ag2Sn9Au3Cl27 (S6) | K2SnCl6 | +1.3 (0.168) | 14.7 | +0.24 ± 0.25 |
| K | K2SnCl6 | K2SnCl6 | +1.0 (0.163), +3.9 (0.0829), +11.3 (0.0886) | the reference |  |
| Ag | K2Tl2Ag2Sn9Au3Cl27 (S6) | AgAu3 | -2.0 (0.026), +4.1 (0.00991), +8.2 (0.0081) | 50.5 | shapes differ |
| Ag | AgAu3 | AgAu3 | +3.5 (0.0159), +10.3 (0.0124) | the reference |  |
| Ag | AgCl | AgAu3 | -0.7 (0.0237), +5.4 (0.00888), +7.4 (0.00986) | 41.7 | shapes differ |
| Sn | K2Tl2Ag2Sn9Au3Cl27 (S6) | SnCl2 | +0.9 (0.0667), +7.9 (0.0105) | 35.3 | shapes differ |
| Sn | SnCl2 | SnCl2 | +0.5 (0.133) | the reference |  |
| Sn | Tl2SnCl6 | SnCl2 | +3.6 (0.133), +9.3 (0.0102) | 8.4 | +3.05 ± 0.15 |
| Sn | K2SnCl6 | SnCl2 | +3.5 (0.14) | 6.9 | +2.97 ± 0.28 |

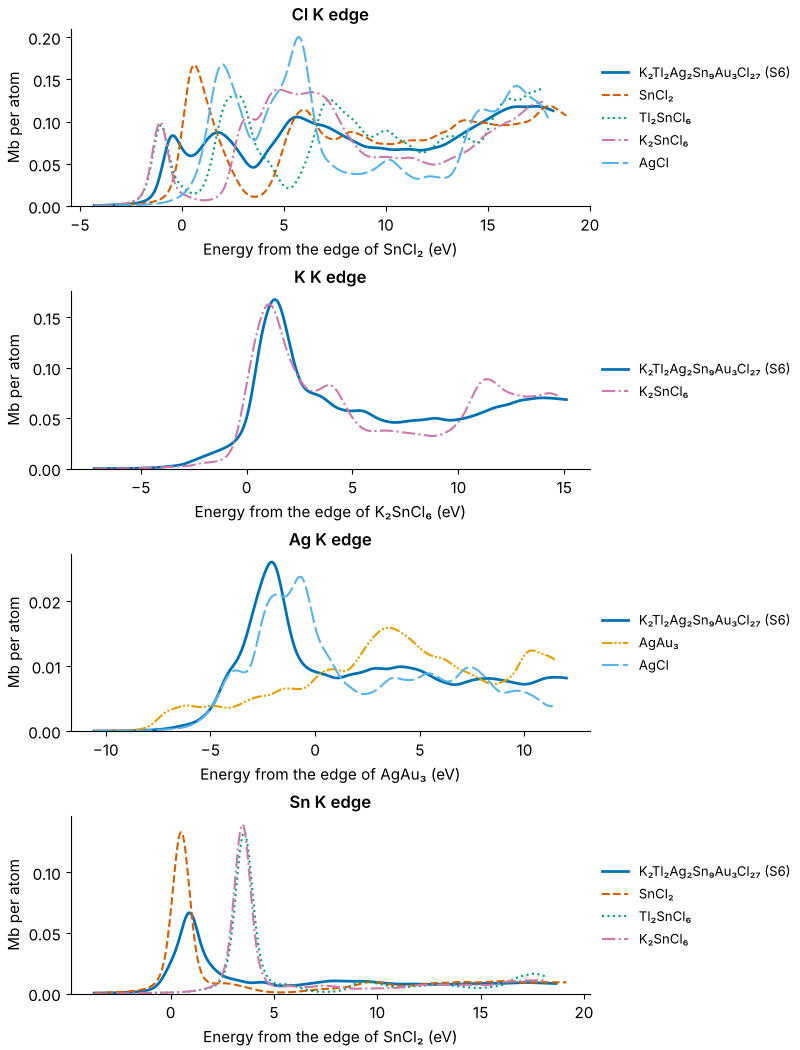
The K edges of a powder of K2Tl2Ag2Sn9Au3Cl27 (S6) and of its competing phases, with a whole core hole, in r²SCAN. Lines are broadened by a Gaussian of 0.7 eV and a Lorentzian of 0.4 eV. The hole's lifetime isn't included, and would blur a heavy element's edge much more.

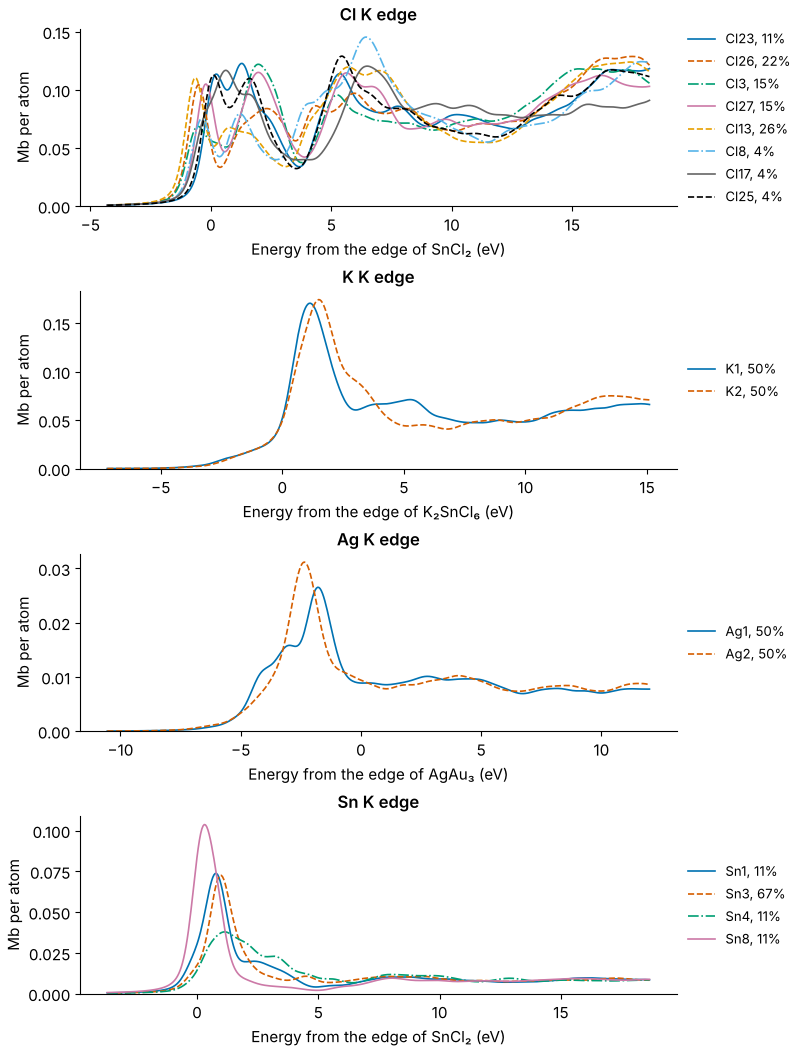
The K edges of single sites of K2Tl2Ag2Sn9Au3Cl27 (S6), each with the share of the element's atoms that it stands for.

Each is the whole time from the start to the converged result. Like runs can differ several times over from one machine to another.

```
```

Further known sources of error: the form of the fit or interpolation.

## Surface energies, cleavage and equilibrium shape of K₂Tl₂Ag₂Sn₉Au₃Cl₂₇, polymorph S6

### Set-up

The slabs are cut from polymorph S6, as DFT relaxed it. Miller indices refer to the conventional P1 cell with a = 10.208, b = 10.571 and c = 12.808 Å, α = 106.2°, β = 91.7° and γ = 100.2°.

A face's energy γ is what it costs to make a unit of its area, found from a slab with two faces: γ = (E_slab − N e_crystal)/2A, where the slab has N atoms and A is the area of one side. It sets which faces a crystal shows, where it cleaves, and how much small particles or thin films pay for their surface.

The many faces and cuts are ranked first in PET-MAD, an open machine-learned potential trained on r²SCAN, with the D3 dispersion correction added. The faces tried are the lattice's densest planes and those whose planes of atoms lie furthest apart. Each is cut between every two planes of atoms, through a plane whose atoms can be shared between the two sides, and along the path that breaks the weakest bonds, which needn't be flat. Every slab has the crystal's own composition. The lowest cuts are relaxed with their middle held, first in their own symmetry and then after a random shake of 0.1 Å.

### The ranking in PET-MAD

| Face | Spacing of lattice planes (Å) | Widest empty space between planes of atoms (Å) | Faces of its kind, with their opposites |
| --- | --- | --- | --- |
| (001) | 12.26 | 0.83 | 2 |
| (100) | 10.01 | 0.78 | 2 |
| (010) | 9.96 | 0.90 | 2 |
| (0 1 −1) | 9.12 | 0.86 | 2 |
| (1 0 −1) | 8.10 | 0.76 | 2 |
| (1 −1 0) | 7.86 | 0.49 | 2 |
| (101) | 7.45 | 0.60 | 2 |
| (1 −1 1) | 7.17 | 0.56 | 2 |
| (011) | 6.83 | 0.47 | 2 |
| (110) | 6.46 | 0.92 | 2 |

For the cuts that were relaxed the program returned the following, with energies in J/m². Each relaxation has at most 90 steps, and a shake is kept only if it gains over 0.02 J/m² and 4%. A result is rejected if an atom moves over 3 Å, atoms come too close, the slab swells by 2.4 Å or its surface energy falls below −0.03 J/m², which may also drop a real reconstruction. Broken bonds are counted for one surface cell, whose area is given. A bond's cutoff is put in the widest gap among that pair's distances in the crystal, between 1.15 and 1.4 times the shortest, which gives 3.18 Å for Ag–Cl, 3.35 Å for Au–Cl, 3.17 Å for Sn–Au, 4.05 Å for K–Cl, 3.03 Å for Sn–Cl and 3.81 Å for Tl–Cl.

| Face | Atoms | Area (Å²) | Like sides | Broken bonds | Largest move (Å) | As cut | Relaxed | Shaken |
| --- | --- | --- | --- | --- | --- | --- | --- | --- |
| (001) | 45 | 106.2 | no | 2 Tl–Cl, 2 K–Cl, 1 Sn–Au | 1.14 | 0.224 | 0.162 | 0.162 |
| (100) | 45 | 130.0 | no | 3 Ag–Cl, 4 K–Cl, 2 Tl–Cl | 1.21 | 0.245 | 0.174 | 0.174 |
| (1 −1 0) | 90 | 165.5 | no | 4 K–Cl, 1 Sn–Cl, 6 Tl–Cl, 3 Ag–Cl | 1.06 | 0.242 | 0.186 | 0.186 |
| (1 −1 1) | 90 | 181.7 | no | 3 Ag–Cl, 1 Sn–Cl, 4 Tl–Cl, 4 K–Cl, 1 Sn–Au | 1.75 | 0.259 | 0.186 | 0.186 |
| (1 −1 0) | 90 | 165.5 | no | 2 Tl–Cl, 6 K–Cl, 1 Ag–Cl, 3 Sn–Au | 1.32 | 0.308 | 0.187 | 0.187 |
| (1 0 −1) | 90 | 160.8 | no | 2 Ag–Cl, 5 Tl–Cl, 1 Sn–Au, 4 K–Cl | 1.14 | 0.274 | 0.194 | 0.194 |
| (101) | 90 | 174.7 | no | 1 Sn–Cl, 2 Ag–Cl, 2 K–Cl, 2 Sn–Au, 3 Tl–Cl | 2.85 | 0.347 | 0.201 | rejected |
| (101) | 90 | 174.7 | no | 1 Sn–Cl, 2 Ag–Cl, 3 Tl–Cl, 1 Sn–Au, 3 K–Cl | 1.16 | 0.293 | 0.201 | 0.201 |
| (011) | 90 | 190.7 | no | 6 Tl–Cl, 6 K–Cl, 2 Sn–Au | 1.92 | 0.304 | 0.206 | 0.206 |
| (1 −1 0) | 180 | 331.1 | no | 1 Sn–Cl, 5 Tl–Cl, 11 K–Cl, 1 Ag–Cl, 6 Sn–Au | 1.45 | 0.340 | 0.207 | 0.207 |
| (0 1 −1) | 45 | 142.7 | no | 1 Sn–Au, 4 K–Cl, 6 Tl–Cl | 0.71 | 0.261 | 0.210 | 0.210 |
| (1 0 −1) | 90 | 160.8 | no | 1 Sn–Cl, 2 Ag–Cl, 5 Tl–Cl, 1 Sn–Au, 2 K–Cl | 1.64 | 0.332 | 0.215 | 0.215 |
| (0 1 −1) | 45 | 142.7 | no | 1 Sn–Au, 1 Sn–Cl, 5 Tl–Cl, 4 K–Cl | 1.87 | 0.354 | 0.218 | 0.217 |
| (110) | 90 | 201.4 | no | 1 Ag–Cl, 3 Tl–Cl, 5 K–Cl, 1 Sn–Cl, 2 Sn–Au | 0.99 | 0.282 | 0.218 | 0.218 |
| (0 1 −1) | 45 | 142.7 | no | 7 Tl–Cl, 3 K–Cl, 2 Au–Cl | 0.57 | 0.260 | 0.224 | 0.223 |
| (1 −1 0) | 90 | 165.5 | no | 5 K–Cl, 1 Sn–Cl, 3 Sn–Au, 3 Tl–Cl | 1.47 | 0.372 | 0.229 | 0.229 |
| (1 0 −1) | 90 | 160.8 | no | 2 Sn–Cl, 1 Sn–Au, 7 Tl–Cl, 1 Ag–Cl, 2 K–Cl | 2.69 | 0.444 | 0.230 | 0.230 |
| (001) | 45 | 106.2 | no | 1 Ag–Cl, 2 Tl–Cl, 1 K–Cl, 2 Sn–Cl | 1.61 | 0.335 | 0.234 | 0.234 |
| (0 1 −1) | 45 | 142.7 | no | 9 Tl–Cl, 3 K–Cl, 2 Au–Cl | 1.77 | 0.297 | 0.236 | 0.236 |
| (001) | 90 | 212.4 | no | 3 Ag–Cl, 5 Tl–Cl, 3 K–Cl, 3 Sn–Cl | 2.03 | 0.361 | 0.237 (cut to 40 steps, as more were rejected) | rejected |
| (1 −1 1) | 90 | 181.7 | no | 5 K–Cl, 7 Tl–Cl, 1 Sn–Cl, 1 Ag–Cl, 1 Sn–Au | 1.72 | 0.335 | 0.237 | 0.237 |
| (1 −1 0) | 90 | 165.5 | no | 5 K–Cl, 1 Sn–Cl, 2 Sn–Au, 6 Tl–Cl | 2.11 | 0.355 | 0.238 | 0.238 |
| (010) | 45 | 130.7 | no | 8 Tl–Cl, 5 K–Cl | 1.24 | 0.282 | 0.238 | 0.238 |
| (110) | 90 | 201.4 | no | 1 Sn–Cl, 6 Tl–Cl, 1 Ag–Cl, 4 K–Cl, 2 Sn–Au | 1.80 | 0.354 | 0.243 | 0.243 |
| (010) | 45 | 130.7 | no | 8 Tl–Cl, 4 K–Cl, 1 Sn–Au | 1.46 | 0.338 | 0.246 | 0.246 |
| (110) | 90 | 201.4 | no | 1 Sn–Cl, 6 Tl–Cl, 1 Ag–Cl, 5 K–Cl, 1 Sn–Au | 0.83 | 0.314 | 0.247 | 0.246 |
| (011) | 90 | 190.7 | no | 4 K–Cl, 2 Ag–Cl, 1 Sn–Cl, 6 Tl–Cl, 1 Sn–Au | 1.60 | 0.344 | 0.248 | 0.248 |
| (101) | 90 | 174.7 | no | 1 Sn–Cl, 4 K–Cl, 2 Au–Cl, 4 Tl–Cl, 2 Ag–Cl | 1.78 | 0.356 | 0.250 | 0.250 |
| (101) | 90 | 174.7 | no | 6 K–Cl, 4 Tl–Cl, 1 Sn–Cl, 2 Sn–Au | 2.27 | 0.357 | 0.255 | 0.255 |
| (0 1 −1) | 90 | 285.3 | no | 3 Sn–Cl, 8 Tl–Cl, 2 Sn–Au, 8 K–Cl | 2.17 | 0.398 | 0.255 | 0.255 |
| (1 0 −1) | 90 | 160.8 | no | 2 Sn–Cl, 5 Tl–Cl, 6 K–Cl, 2 Ag–Cl, 1 Sn–Au | 1.52 | 0.390 | 0.265 | 0.265 |
| (110) | 90 | 201.4 | no | 1 Sn–Cl, 7 K–Cl, 7 Tl–Cl, 2 Ag–Cl | 2.30 | 0.343 | 0.268 | 0.268 |
| (101) | 180 | 349.4 | no | 7 Sn–Cl, 3 Sn–Au, 6 Tl–Cl, 2 Ag–Cl, 4 K–Cl | 1.98 | 0.470 | 0.269 | 0.268 |
| (011) | 180 | 381.4 | no | 7 Ag–Cl, 8 Sn–Cl, 10 Tl–Cl, 4 K–Cl, 4 Sn–Au | 2.72 | 0.595 | 0.274 | 0.274 |
| (011) | 90 | 190.7 | no | 3 Sn–Cl, 5 Tl–Cl, 4 Ag–Cl, 2 K–Cl, 2 Sn–Au | 2.94 | 0.596 | 0.278 | 0.278 |
| (010) | 45 | 130.7 | no | 7 Tl–Cl, 1 Sn–Cl, 3 K–Cl, 1 Sn–Au | 1.07 | 0.405 | 0.279 | 0.279 |
| (101) | 90 | 174.7 | no | 4 Sn–Cl, 2 Tl–Cl, 1 Sn–Au, 1 Ag–Cl, 2 K–Cl | 1.13 | 0.473 | 0.282 | 0.282 |
| (010) | 90 | 261.4 | no | 14 Tl–Cl, 2 Sn–Cl, 6 K–Cl, 2 Sn–Au | 2.55 | 0.405 | 0.284 | 0.284 |
| (110) | 180 | 402.9 | no | 2 Ag–Cl, 6 Tl–Cl, 8 K–Cl, 6 Sn–Cl, 4 Sn–Au | 1.78 | 0.515 | 0.284 | 0.284 |
| (110) | 90 | 201.4 | no | 1 Ag–Cl, 3 Tl–Cl, 4 K–Cl, 3 Sn–Cl, 2 Sn–Au | 1.78 | 0.515 | 0.284 | 0.284 |
| (1 0 −1) | 180 | 321.6 | no | 5 Sn–Cl, 9 Tl–Cl, 13 K–Cl, 3 Ag–Cl, 2 Sn–Au | 2.62 | 0.453 | 0.291 | 0.291 |
| (100) | 90 | 260.1 | no | 5 Sn–Cl, 1 Ag–Cl, 6 K–Cl, 2 Tl–Cl | 2.68 | 0.435 | 0.297 (cut to 40 steps, as more were rejected) | rejected |
| (1 −1 1) | 90 | 181.7 | no | 2 Sn–Cl, 6 Tl–Cl, 4 Ag–Cl, 4 K–Cl, 2 Au–Cl | 2.41 | 0.395 | 0.297 | rejected |
| (010) | 45 | 130.7 | no | 1 Sn–Cl, 7 Tl–Cl, 3 K–Cl, 1 Sn–Au | 1.28 | 0.409 | 0.302 | 0.302 |
| (001) | 90 | 212.4 | no | 5 Tl–Cl, 1 Sn–Cl, 4 K–Cl, 2 Sn–Au | 1.10 | 0.374 | 0.308 (cut to 40 steps, as more were rejected) | 0.308 |
| (1 −1 1) | 90 | 181.7 | no | 7 K–Cl, 3 Sn–Cl, 4 Tl–Cl, 1 Sn–Au, 2 Au–Cl | 2.42 | 0.478 | 0.311 (cut to 40 steps, as more were rejected) | rejected |
| (100) | 45 | 130.0 | no | 1 Sn–Cl, 2 Sn–Au, 2 Tl–Cl, 4 K–Cl | 1.69 | 0.380 | 0.313 | 0.313 |
| (011) | 90 | 190.7 | no | 3 K–Cl, 5 Tl–Cl, 5 Sn–Cl, 2 Ag–Cl, 1 Sn–Au | 2.86 | 0.577 | 0.314 | 0.312 |
| (100) | 45 | 130.0 | no | 4 K–Cl, 4 Tl–Cl, 1 Sn–Cl, 2 Ag–Cl, 1 Sn–Au | 2.94 | 0.469 | 0.321 (cut to 40 steps, as more were rejected) | rejected |
| (1 −1 1) | 180 | 363.4 | no | 13 K–Cl, 6 Sn–Cl, 8 Tl–Cl, 2 Sn–Au, 4 Au–Cl | 2.46 | 0.490 | 0.332 (cut to 40 steps, as more were rejected) | rejected |
| (100) | 90 | 260.1 | no | 5 Sn–Cl, 2 Ag–Cl, 7 K–Cl, 2 Tl–Cl | 1.13 | 0.489 | 0.361 (cut to 15 steps, as more were rejected) | rejected |

A face's best cut is its lowest, though a tie within 5% goes to one with like sides, and then to the one with fewest atoms.

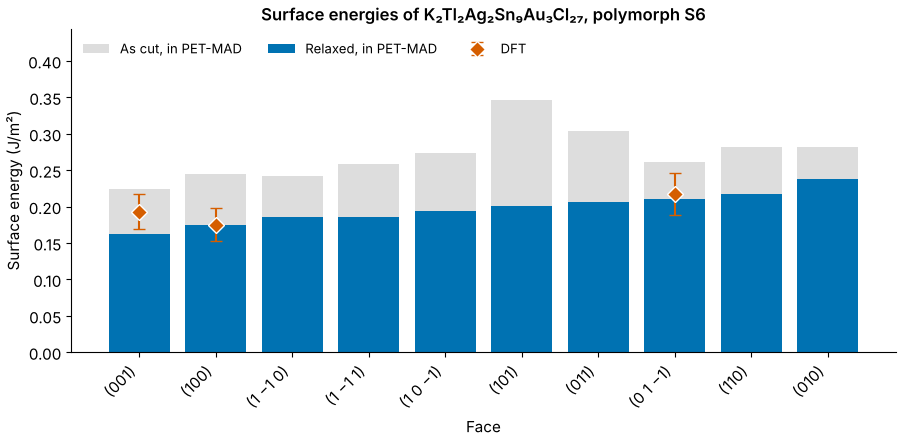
The energy of each face's best cut, before and after relaxing in PET-MAD, and in DFT for the faces that were run there, with their numerical errors where those are larger than the markers.

### The equilibrium shape

By Wulff's construction, the shape of least surface energy for its volume has each face at a distance from the centre in proportion to its γ. A face whose plane lies outside the others' doesn't appear. Where a slab's sides differ, both get their mean energy.

| Face | γ (J/m²) | Share of the area |
| --- | --- | --- |
| (001) | 0.162 | 22% |
| (100) | 0.174 | 15% |
| (1 −1 0) | 0.186 | 13% |
| (1 −1 1) | 0.186 | 10% |
| (1 0 −1) | 0.194 | 8% |
| (101) | 0.201 | 4% |
| (011) | 0.206 | 7% |
| (0 1 −1) | 0.210 | 12% |
| (110) | 0.218 | 7% |
| (010) | 0.238 | 2% |

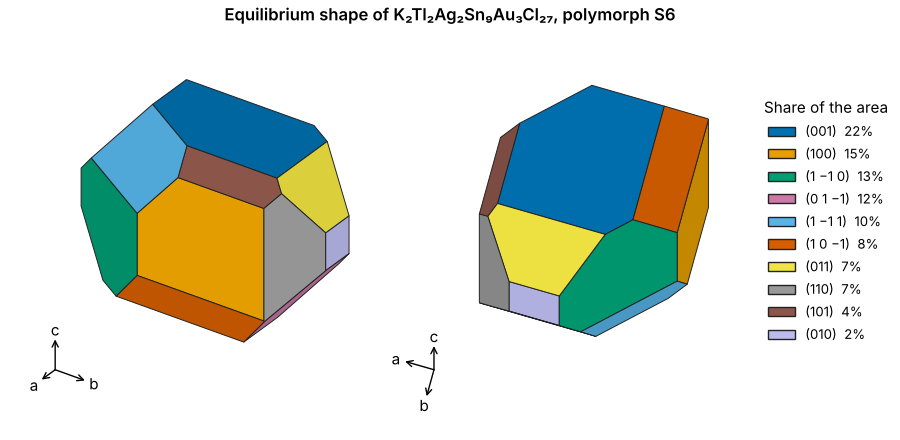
The equilibrium shape by Wulff's construction from PET-MAD's surface energies, seen from two directions. Faces that symmetry makes equal share a colour with their opposites, and the arrows are the cell's edges.

The mean over the area is Σ share × γ = 0.188 J/m², and the faces' spread about it is 10% of that. With the distances in units of γ, the shape has an area of 0.5713 and a volume of 0.03576, so its shape factor A/V^(2/3) is 5.26, against (36π)^(1/3) = 4.84 for a sphere. The crystal has 28.93 Å³ an atom, so a particle whose volume is that of a cube of side L has a surface energy per atom of 11.72 meV/Å² × 5.26 × 28.93 Å³/L, which is 36 meV for 5 nm, 9 meV for 20 nm and 2 meV for 100 nm.

### Slabs in DFT

The faces (100), (001) and (0 1 −1) are calculated in r²SCAN+rVV10, in VASP with a 600 eV cutoff. Each run starts from PET-MAD's slab. After each DFT point, the next geometry is the least of PET-MAD's energy with its slope corrected to DFT's forces, within 0.2 Å.

#### The (100) face

The slab has 45 atoms in 1 repeat of the crystal, and as cut is 11.2 Å thick between its outermost atoms, with 15.6 Å of vacuum. Its surface cell is 10.571 by 12.808 Å at 106.2°, with an area of 130.05 Å², and its k-mesh is 2×2×1. The cut breaks 3 Ag–Cl bonds, 4 K–Cl bonds and 2 Tl–Cl bonds in each surface cell. Its two sides differ, so a dipole correction is applied, and the energy is the mean of the two. The 21 atoms nearest the middle are held.

The crystal itself is calculated first, in a cell with the same surface vectors and a 2×2×2 mesh, so that errors of the mesh cancel. VASP printed:

```
  FREE ENERGIE OF THE ION-ELECTRON SYSTEM (eV)
  ---------------------------------------------------
  free  energy   TOTEN  =      -732.27029509 eV

  energy  without entropy=     -732.27029509  energy(sigma->0) =     -732.27029509

 POSITION                                       TOTAL-FORCE (eV/Angst)
 -----------------------------------------------------------------------------------
     -3.49708     11.06475      1.95065         0.007211      0.003610     -0.009766
      4.56762     10.65329      4.39882        -0.004321      0.003131     -0.001479
      9.08768      1.60734      3.37692        -0.000004     -0.004141      0.000735
      1.91316      2.48727      2.19659        -0.000180     -0.013163     -0.008177
      0.81693      2.99099      5.94303        -0.010942      0.010473      0.010350
     -1.77033      5.41354      5.80987         0.004192     -0.003413     -0.007799
      1.49036      6.09010      7.43616        -0.005260      0.005408     -0.003700
      5.63502      6.05173      7.72896        -0.001570      0.003813      0.001505
      4.43003      9.44065      8.27610         0.003429     -0.000492      0.024746
      4.64146      4.78055      1.06756         0.002893     -0.001455     -0.001695
      6.35112      7.03088      3.09433        -0.006674     -0.000456      0.005527
      4.39968      8.38018      0.51966        -0.008464     -0.000368      0.001141
     -1.73236      6.65872      9.30307         0.004113      0.010445      0.001454
     -1.16027      7.91039      3.18376        -0.025139     -0.019337     -0.004829
      1.39774      9.85858      2.04012         0.017729      0.002450     -0.017341
      5.29168      1.25361      2.88530        -0.003914     -0.002504      0.006729
      1.28242      9.08728      5.54858         0.012437     -0.003031      0.050963
      3.90250      4.07685      4.69613         0.011052      0.002233      0.004737
     -3.31021      8.85291      6.17007         0.007635      0.006869      0.002861
     -2.85823     10.79683      9.49406         0.001942      0.002225      0.003073
      3.27992      0.98493      9.19475         0.009964     -0.003786      0.000314
      0.48998      9.88627      8.71269        -0.001514     -0.002344      0.003114
      7.07086      0.63942      9.62030        -0.006047     -0.000335     -0.002163
      6.16058      2.30343      6.57719        -0.001176     -0.014150     -0.016465
     -1.39083      0.42932      6.96479         0.004623      0.003841     -0.003828
      8.57833      5.01298      0.78618        -0.000919     -0.000763      0.003330
     -0.63783      3.15379      9.22933        -0.004071      0.001557      0.005143
      3.54084      3.76756      7.94171        -0.003668     -0.002822     -0.002262
      7.77870      8.39748      0.46633        -0.002648      0.004432      0.005280
     -2.04505      3.15728      7.07213         0.012242      0.014340      0.001091
      0.68828      0.97969      0.38981         0.017931      0.005935      0.008911
     -0.34341     -0.34062      4.34520        -0.002597     -0.002273     -0.006592
      0.63520      5.34952      5.31259        -0.000956     -0.006307     -0.000498
      5.04581      8.00372      6.38552         0.003929      0.004417      0.000533
      4.09296      6.79510      2.27239        -0.002352     -0.003709     -0.007349
     -0.19329     10.04095      3.82709        -0.014020      0.010689     -0.027557
      3.23429      1.75566      4.12039        -0.003152      0.002277      0.010830
     -1.14188     11.43817      7.89681        -0.007748     -0.005192     -0.003445
      6.71288     -0.19155      7.23242        -0.009803      0.008188     -0.007612
      0.33088      5.67179      0.77110         0.001961     -0.006628      0.000731
      2.18323     -0.37862      5.32403         0.000134     -0.001929      0.006507
      1.57113      6.19788      2.96927         0.017997     -0.013031     -0.006079
      3.16694      7.49435      4.67949        -0.003822      0.017580     -0.023662
      3.85001     11.64237      1.37041        -0.005304     -0.004704      0.001500
      6.94348      3.88229      3.49887        -0.005148     -0.007578      0.001192
 -----------------------------------------------------------------------------------
    total drift:                                0.007784     -0.004634     -0.007531
```

Its 45 atoms have −732.2703 eV, or −16.27267 eV each, and its largest force is 0.053 eV/Å. Those leftover forces are taken off the slab's, and the work that they do is added back to its energy, so that only the face moves the atoms.

The slab's point 1:

```
       N       E                     dE             d eps       ncg     rms          rms(c)
DAV:   1    -0.729395544173E+03   -0.72940E+03   -0.49970E-02  4080   0.264E+00    0.374E-01
DAV:   2    -0.729397291902E+03   -0.17477E-02   -0.44361E-02  4192   0.835E-01    0.351E-01
DAV:   3    -0.729395717313E+03    0.15746E-02   -0.38312E-03  3648   0.434E-01    0.283E-01
DAV:   4    -0.729391858054E+03    0.38593E-02   -0.26293E-03  3888   0.659E-01    0.162E-01
DAV:   5    -0.729391318175E+03    0.53988E-03   -0.91636E-03  4064   0.388E-01    0.561E-02
DAV:   6    -0.729391457273E+03   -0.13910E-03   -0.17899E-03  3640   0.271E-01    0.459E-02
DAV:   7    -0.729391388298E+03    0.68974E-04   -0.28653E-04  3152   0.112E-01    0.386E-02
DAV:   8    -0.729391355386E+03    0.32912E-04   -0.16290E-04  2936   0.128E-01    0.207E-02
DAV:   9    -0.729391324853E+03    0.30533E-04   -0.29218E-05  1968   0.774E-02    0.133E-02
DAV:  10    -0.729391329493E+03   -0.46404E-05   -0.78808E-05  2344   0.670E-02
   1 F= -.72939133E+03 E0= -.72939133E+03  d E =-.255548E-12

  FREE ENERGIE OF THE ION-ELECTRON SYSTEM (eV)
  ---------------------------------------------------
  free  energy   TOTEN  =      -729.39132949 eV

  energy  without entropy=     -729.39132949  energy(sigma->0) =     -729.39132949

 dipolmoment           0.000000      0.000000      0.032427 electrons x Angstroem

 POSITION                                       TOTAL-FORCE (eV/Angst)
 -----------------------------------------------------------------------------------
      0.98036      3.90078      7.70926         0.010518      0.037559      0.028849
     -0.08981      7.34680      7.89350         0.005705      0.003534      0.063229
      4.41238      8.49081      9.13242        -0.018620     -0.047518      0.023845
      8.59279      4.84951      9.55493        -0.002374      0.035809      0.034403
      4.65757      4.86287      9.57603        -0.002542     -0.032594      0.007638
      7.00956     11.02893     10.53684         0.044955     -0.031748      0.073909
      1.44413      9.93298     10.60030        -0.048234     -0.039741      0.016888
      1.91194      2.40022     10.80921         0.029703     -0.012643      0.067336
      5.29168      1.25361     11.44608         0.147667     -0.020982     -0.049155
      6.35112      7.03088     11.65512        -0.078295     -0.027856      0.141738
     -1.16027      7.91039     11.74455         0.131829      0.036711      0.009802
      9.08768      1.60734     11.93771        -0.140529      0.173730     -0.007849
      4.56762     10.65329     12.95960        -0.159480      0.048405     -0.041650
      3.90250      4.07685     13.25691         0.025184      0.080101     -0.005667
      1.28242      9.08728     14.10937        -0.030602      0.040104      0.159604
      8.80051      5.41354     14.37066         0.053944     -0.018104      0.082497
      0.81694      2.99099     14.50381        -0.044380     -0.045782      0.091524
      7.26063      8.85291     14.73085        -0.062923      0.144754     -0.038786
      6.16058      2.30343     15.13798        -0.080598     -0.155739      0.133172
      9.18001      0.42932     15.52558        -0.017382     -0.022882      0.016973
      1.49267      6.06767     16.01593        -0.012493     -0.004568     -0.049638
      5.69627      6.15440     16.35608        -0.005111      0.032414     -0.020340
      4.27406      9.46356     16.77670         0.025305     -0.034842      0.016671
      0.70480     10.41221     17.40761         0.052702      0.023075     -0.029441
      2.64505      1.28481     17.72964         0.004916      0.040628     -0.026913
     -2.67656     10.53926     18.18810         0.034222      0.021464     -0.098265
      7.05913      0.36211     18.26987         0.011203     -0.018903     -0.111613
      7.70778      8.11989      9.12293        -0.021325      0.014729      0.003942
      3.70758      3.83558     16.38888        -0.025837     -0.004400      0.019412
      8.57578      2.80964     14.47500         0.045170      0.030136      0.016278
      5.72256     11.61995     18.08308         0.005807     -0.028043      0.009660
      0.37065      5.46586      9.33766         0.012722     -0.006374     -0.092708
      4.08159      6.79152     10.82988         0.036416      0.019426     -0.052933
     -0.19329     10.04095     12.38788        -0.058033      0.008168     -0.031322
      3.23429      1.75566     12.68118        -0.136756      0.006154     -0.034885
      6.66359     11.96190     12.90599         0.443379     -0.423024     -0.226112
      0.63520      5.34952     13.87338         0.108307      0.218155     -0.020813
      5.04581      8.00372     14.94631         0.111583     -0.184429      0.129468
      3.05187     12.01737     15.84008        -0.066633      0.033070      0.060686
     -1.18317     11.53609     16.48353        -0.093291     -0.036618      0.094864
      1.57113      6.19788     11.53006        -0.087888     -0.074344     -0.209612
      3.16694      7.49435     13.24028         0.028651     -0.011716     -0.046197
     -1.38063     11.92390     13.88482         0.047845      0.074630      0.032430
      3.94942     11.62944     10.06710         0.031417     -0.000469     -0.005476
      6.94348      3.88229     12.05965        -0.255828      0.160562     -0.135444
 -----------------------------------------------------------------------------------
    total drift:                               -0.007588     -0.021369     -0.095008
```

The slab's point 2, which is its lowest:

```
       N       E                     dE             d eps       ncg     rms          rms(c)
DAV:   1    -0.720609828879E+03   -0.72061E+03   -0.35467E+02  3336   0.707E+01    0.972E+00
DAV:   2    -0.728038174236E+03   -0.74283E+01   -0.76752E+01  4176   0.387E+01    0.443E+00
DAV:   3    -0.729262824047E+03   -0.12246E+01   -0.12143E+01  4480   0.187E+01    0.158E+00
DAV:   4    -0.729441494645E+03   -0.17867E+00   -0.19427E+00  4416   0.828E+00    0.171E+00
DAV:   5    -0.729460360667E+03   -0.18866E-01   -0.40461E-01  4480   0.370E+00    0.165E+00
DAV:   6    -0.729441461551E+03    0.18899E-01   -0.77083E-02  4344   0.187E+00    0.139E+00
DAV:   7    -0.729410176827E+03    0.31285E-01   -0.22073E-01  4104   0.181E+00    0.549E-01
DAV:   8    -0.729417320566E+03   -0.71437E-02   -0.72726E-02  4256   0.137E+00    0.510E-01
DAV:   9    -0.729419990183E+03   -0.26696E-02   -0.10019E-02  4192   0.519E-01    0.536E-01
DAV:  10    -0.729414488708E+03    0.55015E-02   -0.79358E-03  3616   0.543E-01    0.353E-01
DAV:  11    -0.729419622157E+03   -0.51334E-02   -0.44745E-02  4016   0.627E-01    0.301E-01
DAV:  12    -0.729416217387E+03    0.34048E-02   -0.12993E-02  3960   0.642E-01    0.180E-01
DAV:  13    -0.729416514627E+03   -0.29724E-03   -0.12359E-03  3712   0.215E-01    0.158E-01
DAV:  14    -0.729416163804E+03    0.35082E-03   -0.60195E-04  3488   0.108E-01    0.116E-01
DAV:  15    -0.729416003978E+03    0.15983E-03   -0.74905E-04  3648   0.110E-01    0.474E-02
DAV:  16    -0.729415986575E+03    0.17403E-04   -0.41549E-04  3488   0.900E-02    0.227E-02
DAV:  17    -0.729416019408E+03   -0.32834E-04   -0.16192E-04  3120   0.659E-02    0.259E-02
DAV:  18    -0.729416064931E+03   -0.45523E-04   -0.15137E-05  1760   0.475E-02    0.205E-02
DAV:  19    -0.729416218920E+03   -0.15399E-03   -0.40457E-05  2104   0.470E-02    0.108E-02
DAV:  20    -0.729416250386E+03   -0.31467E-04   -0.10182E-05  1712   0.430E-02    0.115E-02
DAV:  21    -0.729416290680E+03   -0.40294E-04   -0.91493E-06  1720   0.314E-02    0.113E-02
DAV:  22    -0.729416345360E+03   -0.54681E-04   -0.11201E-05  1760   0.385E-02    0.838E-03
DAV:  23    -0.729416409074E+03   -0.63714E-04   -0.31085E-05  1952   0.348E-02    0.466E-03
DAV:  24    -0.729416430713E+03   -0.21638E-04   -0.10364E-05  1720   0.394E-02    0.596E-03
DAV:  25    -0.729416440194E+03   -0.94814E-05   -0.11220E-05  1712   0.298E-02
   1 F= -.72941644E+03 E0= -.72941644E+03  d E =-.247577-116

  FREE ENERGIE OF THE ION-ELECTRON SYSTEM (eV)
  ---------------------------------------------------
  free  energy   TOTEN  =      -729.41644019 eV

  energy  without entropy=     -729.41644019  energy(sigma->0) =     -729.41644019

 dipolmoment           0.000000      0.000000      0.018629 electrons x Angstroem

 POSITION                                       TOTAL-FORCE (eV/Angst)
 -----------------------------------------------------------------------------------
      1.02307      4.01425      7.65327         0.008952     -0.008092     -0.002969
     -0.09263      7.44258      7.94135         0.000805      0.012675      0.003150
      4.39560      8.44220      9.11675        -0.005089     -0.013683     -0.009550
      8.61260      4.88490      9.55722        -0.003664      0.023918     -0.002146
      4.66540      4.81339      9.61713         0.006058     -0.005761     -0.004848
      7.03747     10.96480     10.57455         0.011823      0.005379     -0.007044
      1.43809      9.91769     10.60416         0.013682     -0.009540     -0.021403
      1.90064      2.42007     10.82972        -0.002965     -0.006473     -0.011238
      5.29168      1.25361     11.44608         0.150420     -0.029503     -0.067480
      6.35112      7.03088     11.65512        -0.047938     -0.035306      0.148661
     -1.16027      7.91039     11.74455         0.121595      0.037979      0.022664
      9.08768      1.60734     11.93771        -0.140488      0.141488     -0.019729
      4.56762     10.65329     12.95960        -0.170479      0.041300     -0.035933
      3.90250      4.07685     13.25691         0.035225      0.079374      0.029611
      1.28242      9.08728     14.10937        -0.025687      0.028217      0.175567
      8.80051      5.41354     14.37066         0.043491     -0.004326      0.090964
      0.81694      2.99099     14.50381        -0.035206     -0.039744      0.108817
      7.26063      8.85291     14.73085        -0.062716      0.146970     -0.038787
      6.16058      2.30343     15.13798        -0.085168     -0.133375      0.134117
      9.18001      0.42932     15.52558         0.010886     -0.025914     -0.002473
      1.49215      6.07040     16.01068        -0.005966     -0.002498     -0.002735
      5.70185      6.14345     16.33632         0.000108     -0.002151      0.003745
      4.26972      9.43740     16.78923         0.013278      0.004290      0.033405
      0.73986     10.50956     17.40132         0.010094      0.012008     -0.002678
      2.55400      1.32330     17.71998        -0.028392      0.007288     -0.002874
     -2.65958     10.48754     18.15056        -0.016959      0.007771     -0.007784
      7.09007      0.37200     18.23450         0.010857     -0.006543      0.000837
      7.68140      8.12010      9.12373        -0.011884      0.004792      0.006484
      3.69275      3.84032     16.39802        -0.011071      0.003788     -0.002463
      8.59606      2.82526     14.52901         0.013750      0.008922      0.009124
      5.72828     11.55850     18.04944         0.001118      0.002133     -0.013280
      0.38321      5.52151      9.31747        -0.009636      0.010703      0.018885
      4.08643      6.76640     10.83552        -0.002450     -0.002984     -0.008072
     -0.19329     10.04095     12.38788        -0.098621     -0.015067     -0.017552
      3.23429      1.75566     12.68118        -0.109197      0.007321      0.008314
      6.66359     11.96190     12.90599         0.456600     -0.394675     -0.128604
      0.63520      5.34952     13.87338         0.106642      0.211053     -0.087391
      5.04581      8.00372     14.94631         0.109862     -0.197593      0.092394
      3.03347     12.02546     15.83081        -0.010114      0.007970     -0.001361
     -1.20373     11.55873     16.48453        -0.021171     -0.001190     -0.008386
      1.57113      6.19788     11.53006        -0.082664     -0.064492     -0.201890
      3.16694      7.49435     13.24028         0.038638     -0.012324     -0.056297
     -1.38063     11.92390     13.88482         0.052671      0.076428      0.008832
      3.97497     11.61141     10.07985        -0.002564     -0.017584     -0.010092
      6.94348      3.88229     12.05965        -0.226465      0.147052     -0.120515
 -----------------------------------------------------------------------------------
    total drift:                               -0.003240      0.023531     -0.026845
```

For each point the relaxation's driver returned the following. Its force is the largest on a free atom, after the crystal's are taken off.

| Point | Energy (eV) | Work added back (eV) | Largest force (eV/Å) | Surface energy (J/m²) | Expected further fall (J/m²) | Electronic cycles |
| --- | --- | --- | --- | --- | --- | --- |
| 1 | −729.3913 | −0.0067 | 0.134 | 0.1769 | 0.0013 | 10 |
| 2 | −729.4164 | −0.0061 | 0.027 | 0.1754 | 0.0002 | 25 |

At the lowest point, γ = (E_slab + W − N e_crystal)/2A = (−729.4164 + (−0.0061) − 45 × (−16.27267))/(2 × 130.05) = 0.01095 eV/Å², or 0.175 J/m². PET-MAD gave 0.174. The largest force on a held atom is 0.62 eV/Å. The relaxation ends here, since the forces on free atoms are under 0.04 eV/Å.

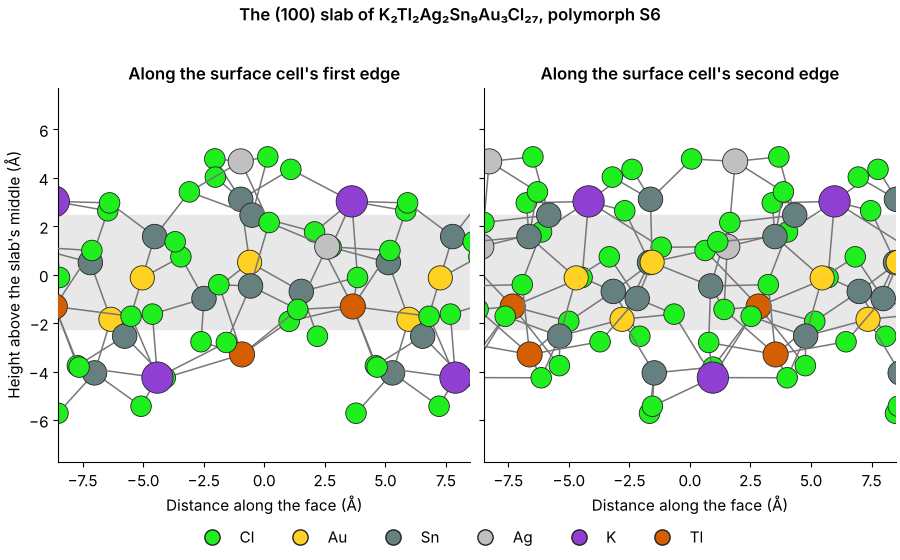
The (100) slab at its lowest point in DFT, seen edge on from two directions, with vacuum above and below. The grey band spans the atoms that were held where the crystal has them.

To test the thickness, the same cut is relaxed in PET-MAD with more repeats and a deeper skin of free atoms, in the cut's own symmetry. It returned:

| Atoms | Thickness (Å) | Energy (eV) | Crystal's energy per atom (eV) | γ (J/m²) |
| --- | --- | --- | --- | --- |
| 45 | 11.18 | −166.3502 | −3.759521 | 0.1742 |
| 90 | 21.19 | −335.6789 | −3.759521 | 0.1650 |
| 135 | 31.20 | −505.0854 | −3.759521 | 0.1509 |

The last repeat changes γ about as much as the one before, or more, so this test hasn't settled. The freed atoms may be relaxing as they would in the crystal, and not because of the face.

Once relaxed it has Cl and Ag outermost on top and Cl below. The atom that moved most is Ag 31, by 1.27 Å. The atoms are numbered in the order of VASP's output. In the table x and y lie in the face and z is the height above the slab's middle, all in Å. The move is from the atom's place in the crystal, and a positive outward move is away from the middle. Neighbours are counted out to the bonds' cutoffs.

| Atom | x | y | z | Move | Outward | Neighbours in the crystal, as cut and relaxed |
| --- | --- | --- | --- | --- | --- | --- |
| Cl 1 | 1.023 | 4.014 | −5.717 | 0.198 | +0.127 | 2, 1, 1 |
| Cl 2 | −0.093 | 7.443 | −5.429 | 0.204 | −0.088 | 2, 2, 2 |
| Cl 3 | 4.396 | 8.442 | −4.254 | 0.072 | −0.036 | 3, 3, 3 |
| Cl 4 | 8.613 | 4.885 | −3.813 | 0.249 | −0.210 | 3, 3, 3 |
| Cl 5 | 4.665 | 4.813 | −3.753 | 0.042 | +0.011 | 3, 2, 2 |
| Cl 6 | 7.037 | 10.965 | −2.796 | 0.124 | −0.063 | 4, 3, 3 |
| Cl 7 | 1.438 | 9.918 | −2.766 | 0.072 | −0.003 | 2, 2, 2 |
| Cl 8 | 1.901 | 2.420 | −2.541 | 0.100 | −0.072 | 2, 1, 1 |
| Cl 9 | 5.292 | 1.254 | −1.924 | held |  | 3, 3, 3 |
| Cl 10 | 6.351 | 7.031 | −1.715 | held |  | 3, 3, 3 |
| Cl 11 | −1.160 | 7.910 | −1.626 | held |  | 3, 3, 3 |
| Cl 12 | 9.088 | 1.607 | −1.433 | held |  | 3, 3, 4 |
| Cl 13 | 4.568 | 10.653 | −0.411 | held |  | 2, 2, 2 |
| Cl 14 | 3.902 | 4.077 | −0.113 | held |  | 3, 3, 3 |
| Cl 15 | 1.282 | 9.087 | 0.739 | held |  | 2, 2, 2 |
| Cl 16 | 8.801 | 5.414 | 1.000 | held |  | 3, 3, 3 |
| Cl 17 | 0.817 | 2.991 | 1.133 | held |  | 3, 3, 3 |
| Cl 18 | 7.261 | 8.853 | 1.360 | held |  | 1, 1, 1 |
| Cl 19 | 6.161 | 2.303 | 1.768 | held |  | 4, 4, 4 |
| Cl 20 | 9.180 | 0.429 | 2.155 | held |  | 3, 3, 4 |
| Cl 21 | 1.492 | 6.070 | 2.640 | 0.024 | +0.014 | 2, 2, 2 |
| Cl 22 | 5.702 | 6.143 | 2.966 | 0.123 | +0.047 | 3, 2, 2 |
| Cl 23 | 4.270 | 9.437 | 3.419 | 0.167 | −0.048 | 2, 1, 3 |
| Cl 24 | 0.740 | 10.510 | 4.031 | 0.684 | +0.128 | 2, 1, 1 |
| Cl 25 | 2.554 | 1.323 | 4.350 | 0.802 | −0.036 | 2, 2, 2 |
| Cl 26 | −2.660 | 10.488 | 4.780 | 0.380 | +0.096 | 3, 2, 2 |
| Cl 27 | 7.090 | 0.372 | 4.864 | 0.273 | +0.053 | 3, 2, 2 |
| K 28 | 7.681 | 8.120 | −4.247 | 0.309 | −0.097 | 9, 6, 6 |
| K 29 | 3.693 | 3.840 | 3.028 | 0.198 | −0.104 | 7, 6, 6 |
| Ag 30 | 8.596 | 2.825 | 1.159 | 1.155 | −1.104 | 5, 4, 5 |
| Ag 31 | 9.292 | −0.744 | 4.679 | 1.273 | −0.911 | 4, 2, 4 |
| Sn 32 | 0.383 | 5.522 | −4.053 | 0.160 | +0.014 | 4, 4, 4 |
| Sn 33 | 4.086 | 6.766 | −2.535 | 0.030 | −0.002 | 5, 5, 5 |
| Sn 34 | −0.193 | 10.041 | −0.982 | held |  | 4, 4, 4 |
| Sn 35 | 3.234 | 1.756 | −0.689 | held |  | 4, 4, 4 |
| Sn 36 | 6.664 | 11.962 | −0.464 | held |  | 5, 5, 5 |
| Sn 37 | 0.635 | 5.350 | 0.503 | held |  | 4, 4, 4 |
| Sn 38 | 5.046 | 8.004 | 1.576 | held |  | 4, 4, 4 |
| Sn 39 | 3.033 | 12.025 | 2.460 | 0.149 | +0.038 | 3, 3, 4 |
| Sn 40 | −1.204 | 11.559 | 3.114 | 0.138 | +0.027 | 4, 4, 4 |
| Au 41 | 1.571 | 6.198 | −1.840 | held |  | 4, 4, 4 |
| Au 42 | 3.167 | 7.494 | −0.130 | held |  | 3, 3, 3 |
| Au 43 | −1.381 | 11.924 | 0.514 | held |  | 4, 4, 4 |
| Tl 44 | 3.975 | 11.611 | −3.291 | 0.197 | −0.149 | 8, 6, 6 |
| Tl 45 | 6.943 | 3.882 | −1.311 | held |  | 8, 8, 8 |

These are the cut slab's bonds that have an atom within 2 Å of the outermost ones, with the same pairs of atoms after relaxing.

| Bond | Count | Mean and range as cut (Å) | Relaxed (Å) |
| --- | --- | --- | --- |
| Ag–Cl | 2 | 2.584 (2.55 to 2.62) | 2.455 (2.43 to 2.48) |
| Sn–Au | 2 | 2.604 (2.58 to 2.63) | 2.616 (2.60 to 2.63) |
| K–Cl | 12 | 3.257 (3.06 to 3.49) | 3.202 (3.06 to 3.55) |
| Sn–Cl | 11 | 2.427 (2.37 to 2.55) | 2.423 (2.33 to 2.54) |
| Tl–Cl | 3 | 3.415 (3.36 to 3.47) | 3.326 (3.17 to 3.47) |

No surface stress is taken from this slab, since a held atom is under more than 0.5 eV/Å or has lost a neighbour.

By Tersoff and Hamann's rule, an STM's current follows the density of the states between the Fermi level and the bias, at the tip. The tip is set to follow the density that those states have on average 2.5 Å above the outermost atom, or 8 times their largest near 5 Å if that is more. From VASP's partial densities the program returned:

| States | Window on the slab's zero (eV) | Levels in it | Density followed (e/Å³) | Lowest and highest tip (Å) | Corrugation (Å) |
| --- | --- | --- | --- | --- | --- |
| filled | −4.01 to −3.50 | 16 | 1.49e−05 | −1.84 and 3.47 | at least 5.31 |
| empty | −1.24 to −0.73 | 8 | 8.48e−06 | −1.83 and 3.57 | at least 5.40 |

The tip is kept between −2.0 and 5 Å. An image that rests on few levels depends on the k-mesh. A crystal with a gap would have to be doped, or be a thin film on a conductor, to be imaged.

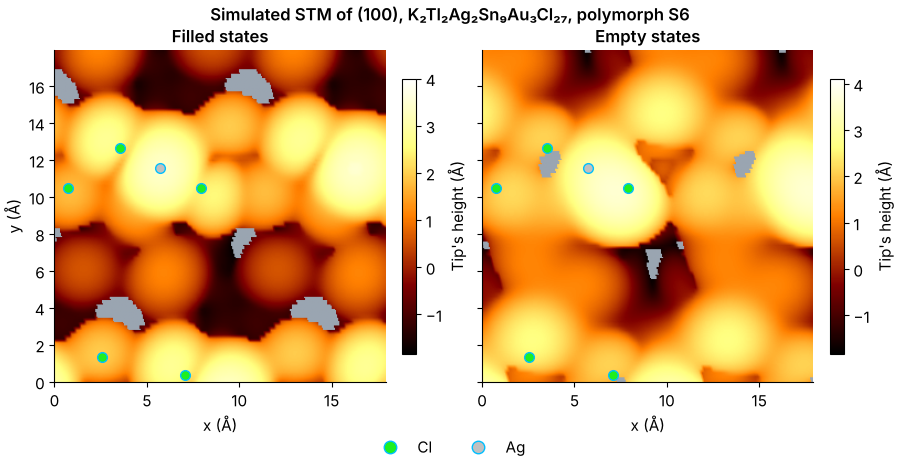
The (100) slab's upper side in a simulated constant-current STM, from its filled and empty states within 0.5 eV of the gap. Heights are from the outermost atom, and the atoms within 1.2 Å of that are marked in the left half. In the grey areas the tip came within 1.5 Å of an atom, or within 0.15 Å of its lowest allowed height, before it reached that current, and gaps of under about 1 Å between such areas are grey too.

#### The (001) face

The slab has 45 atoms in 1 repeat of the crystal, and as cut is 12.0 Å thick between its outermost atoms, with 15.6 Å of vacuum. Its surface cell is 10.208 by 10.571 Å at 100.2°, with an area of 106.19 Å², and its k-mesh is 2×2×1. The cut breaks 2 Tl–Cl bonds, 2 K–Cl bonds and 1 Sn–Au bond in each surface cell. Its two sides differ, so a dipole correction is applied, and the energy is the mean of the two. The 15 atoms nearest the middle are held.

The crystal itself is calculated first, in a cell with the same surface vectors and a 2×2×2 mesh, so that errors of the mesh cancel. VASP printed:

```
  FREE ENERGIE OF THE ION-ELECTRON SYSTEM (eV)
  ---------------------------------------------------
  free  energy   TOTEN  =      -732.27041897 eV

  energy  without entropy=     -732.27041897  energy(sigma->0) =     -732.27041897

 POSITION                                       TOTAL-FORCE (eV/Angst)
 -----------------------------------------------------------------------------------
      3.37168      7.79629      2.26180        -0.011060      0.006345      0.002108
      6.25150      5.76927      2.05844         0.000067     -0.003908      0.002848
      4.80915      6.48068      5.21715         0.000199     -0.000860     -0.004538
      4.85249     -0.80185      5.99431        -0.006873     -0.001035     -0.013314
      8.67905     -1.22539      6.81245         0.012555     -0.009181      0.010509
      6.92974      6.57147      9.21511        -0.006679      0.002152     -0.003532
     -0.44193     -0.34494     10.02652        -0.003545     -0.006082      0.005453
     -0.88753      3.78625     10.01300         0.001449     -0.001594      0.003881
     -0.02944      6.33800      1.17739         0.024455      0.007057      0.000637
      3.07046      1.64898      8.18411        -0.001707      0.002838     -0.000322
      4.56743      3.65633     10.59748         0.007018     -0.006099      0.000860
      2.27712      1.26016     11.72465         0.002566     -0.008391     -0.001565
      1.91373     -3.19468     10.75069        -0.000456      0.003635      0.010209
      4.03886      6.66981     11.48140         0.000568     -0.025601     -0.019773
      4.56740      2.24436      1.06749        -0.020315      0.015129      0.000219
      5.03044      2.66332      4.82318         0.007722     -0.001749     -0.002505
      8.09233      2.76315      0.59507         0.048287      0.022530      0.000584
      6.81829      1.57428      7.78919         0.003006      0.011235      0.003767
      7.65977      8.75984      0.41399         0.000115      0.007143      0.006789
      2.34630     -0.63929      2.63153         0.002282      0.002307      0.003256
      1.38884      1.80382      5.08800        -0.002160      0.010483     -0.003894
      1.06124      2.53112      1.65827         0.002769     -0.000808     -0.001715
      1.16174      5.61499      4.77964        -0.000516     -0.005200     -0.000748
      8.40923      4.15585      6.18086        -0.015047     -0.004492     -0.015494
      8.40887      7.22397      4.34616        -0.005066      0.003745      0.004482
      2.07623      5.47004      8.39196         0.003016     -0.000064     -0.000596
      1.93821     -2.07807      7.25204         0.005725     -0.002753      0.001278
     -0.11735      1.79721      7.75494        -0.001443     -0.005323     -0.006043
      1.62344      4.57580     11.73738         0.006688      0.000046      0.006473
      8.40369      6.55825      7.07344        -0.002798      0.011442      0.013784
      1.54658      8.09855      4.33961         0.004515      0.018523      0.006839
      5.71808      7.80283      3.35786        -0.003353     -0.003249     -0.000815
      7.89720     -1.55112      9.10934        -0.001621     -0.001563     -0.006120
      7.94573      2.93946     11.84463        -0.000674      0.004734      0.006601
      4.18197      1.29216     10.29316        -0.004380     -0.004000     -0.004346
      6.58704      0.99202      1.40003        -0.024313     -0.019024      0.007307
      6.56517      0.84961      5.42769         0.009594     -0.001733      0.002763
      0.42202      0.75758      3.13577        -0.004056     -0.008856     -0.007278
     -1.04723      4.85269      3.75008        -0.005675     -0.009835      0.009288
      3.47109     -2.65892      9.04714        -0.000531      0.000748     -0.005584
      8.10936      0.06018      3.40261         0.007498      0.001513     -0.002058
      5.36270     -1.05735      9.75689        -0.007841      0.017542     -0.013984
      6.64871      0.79625     11.19309        -0.024326     -0.007789      0.016242
      3.32711      4.51245      2.78838         0.002307     -0.005521     -0.004669
      5.12048      4.35803      7.49427         0.002035     -0.004438     -0.007285
 -----------------------------------------------------------------------------------
    total drift:                               -0.012038      0.009911     -0.007154
```

Its 45 atoms have −732.2704 eV, or −16.27268 eV each, and its largest force is 0.053 eV/Å. Those leftover forces are taken off the slab's, and the work that they do is added back to its energy, so that only the face moves the atoms.

The slab's point 1:

```
       N       E                     dE             d eps       ncg     rms          rms(c)
DAV:   1    -0.729560616610E+03   -0.72956E+03   -0.82250E+00  4000   0.245E+01    0.823E+00
DAV:   2    -0.729688635700E+03   -0.12802E+00   -0.23173E+00  4440   0.946E+00    0.684E+00
DAV:   3    -0.729630217192E+03    0.58419E-01   -0.29992E-01  4464   0.521E+00    0.360E+00
DAV:   4    -0.729615647109E+03    0.14570E-01   -0.23427E-01  4448   0.371E+00    0.112E+00
DAV:   5    -0.729614082696E+03    0.15644E-02   -0.11809E-01  4384   0.224E+00    0.795E-01
DAV:   6    -0.729610104839E+03    0.39779E-02   -0.25377E-02  4480   0.112E+00    0.585E-01
DAV:   7    -0.729606475603E+03    0.36292E-02   -0.72593E-03  4416   0.646E-01    0.390E-01
DAV:   8    -0.729604693861E+03    0.17817E-02   -0.60676E-03  4416   0.485E-01    0.172E-01
DAV:   9    -0.729604338934E+03    0.35493E-03   -0.26931E-03  4376   0.323E-01    0.119E-01
DAV:  10    -0.729604892534E+03   -0.55360E-03   -0.16766E-03  3880   0.287E-01    0.910E-02
DAV:  11    -0.729605565376E+03   -0.67284E-03   -0.87769E-04  3576   0.225E-01    0.627E-02
DAV:  12    -0.729606516191E+03   -0.95081E-03   -0.76649E-04  3696   0.157E-01    0.467E-02
DAV:  13    -0.729607534349E+03   -0.10182E-02   -0.64285E-04  3640   0.117E-01    0.353E-02
DAV:  14    -0.729608259314E+03   -0.72496E-03   -0.30124E-04  3280   0.986E-02    0.279E-02
DAV:  15    -0.729609146129E+03   -0.88682E-03   -0.28748E-04  3432   0.771E-02    0.193E-02
DAV:  16    -0.729609492792E+03   -0.34666E-03   -0.74289E-05  2224   0.551E-02    0.150E-02
DAV:  17    -0.729609706065E+03   -0.21327E-03   -0.29070E-05  1864   0.597E-02    0.104E-02
DAV:  18    -0.729609888856E+03   -0.18279E-03   -0.12406E-04  2656   0.521E-02    0.946E-03
DAV:  19    -0.729610009468E+03   -0.12061E-03   -0.44501E-05  2064   0.447E-02    0.869E-03
DAV:  20    -0.729610085810E+03   -0.76342E-04   -0.30913E-05  1936   0.379E-02    0.667E-03
DAV:  21    -0.729610088122E+03   -0.23121E-05   -0.16113E-05  1824   0.404E-02
   1 F= -.72961009E+03 E0= -.72961009E+03  d E =-.641436E-19

  FREE ENERGIE OF THE ION-ELECTRON SYSTEM (eV)
  ---------------------------------------------------
  free  energy   TOTEN  =      -729.61008812 eV

  energy  without entropy=     -729.61008812  energy(sigma->0) =     -729.61008812

 dipolmoment           0.000000      0.000000      0.520355 electrons x Angstroem

 POSITION                                       TOTAL-FORCE (eV/Angst)
 -----------------------------------------------------------------------------------
      0.84626      2.50622      7.70665        -0.070133     -0.102590      0.019471
      6.16000      5.94628      7.99436         0.032344      0.060181      0.016898
      3.11534      7.68118      8.34904         0.012479     -0.005758     -0.004024
      0.57410      9.88832      8.85598        -0.041343      0.039969      0.010879
      8.50071      7.24445     10.44954        -0.032501     -0.076111     -0.033496
      1.22179      5.52594     10.66004        -0.048897      0.021205      0.026380
      5.06774      2.69012     10.84357         0.091464     -0.130221      0.032996
      1.38553      2.02474     11.17398        -0.005658     -0.043580     -0.063175
      4.68539      6.35296     11.19680         0.072354      0.085540     -0.102416
      2.97560      9.60103     12.11603         0.040339      0.021205     -0.114090
      8.40923      4.15585     12.30258         0.094812      0.034654     -0.185560
      6.80215      9.17749     12.93417         0.103874     -0.070469     -0.395753
      0.06131      8.32482     13.37377        -0.298255      0.067346     -0.465495
      6.81829      1.57428     13.91092        -0.046395     -0.023252     -0.329788
      3.07046      1.64898     14.30584        -0.131672      0.146466     -0.048342
      2.07623      5.47003     14.51368        -0.006097     -0.385217     -0.302998
      6.92974      6.57147     15.33684        -0.009939     -0.071016     -0.130787
      8.74271      3.51027     16.21021         0.101864      0.050952     -0.091197
      7.90398     10.10236     16.05858        -0.000721     -0.003739     -0.045044
      4.85445      3.53872     16.63138         0.006215      0.032147     -0.084979
     -0.05717      7.10727     16.76825        -0.011963      0.017448     -0.025794
      3.62726      6.55245     17.53260        -0.016608     -0.030184     -0.021051
      2.35600      1.34585     17.89716         0.007568     -0.003116     -0.078568
      6.99075      4.65441     19.16851        -0.009631      0.080760     -0.003814
      6.38803      8.56012     18.59094         0.013683      0.003178     -0.076717
      3.12511      9.34426     19.64408         0.025438     -0.076889      0.034199
      9.74832      2.50126     19.53556         0.070449      0.046362     -0.090617
     -0.11735      1.79721     13.87666         0.039449      0.016883      0.088524
      1.36582      4.32651     17.51971         0.013031      0.000703      0.055180
      1.18081      8.13837     10.73737         0.041605      0.005971      0.040919
      8.40369      6.55825     13.19517        -0.066969      0.133746      0.178568
      0.46798      0.76614      9.33998        -0.014653      0.037554      0.045305
      5.33244      7.79372      9.34097         0.032170     -0.062247      0.094256
      9.08970      4.85216      9.91953        -0.005065      0.035555      0.095595
      6.56517      0.84961     11.54942        -0.014849     -0.041029      0.090744
      1.59419      7.74397     15.16887         0.193246     -0.047722      0.571251
      6.02031      8.85176     15.23107        -0.247085      0.128787      0.717049
      4.23380      1.21197     16.43684        -0.005360      0.036701      0.162338
      7.75217      2.60969     18.23421        -0.067151     -0.067907      0.203053
      4.66308      7.22519     19.69649        -0.078965      0.056101      0.096335
      6.48562     10.11520      9.88675        -0.135532      0.048214     -0.008627
      3.48580      9.34553     15.87862         0.500164      0.048910      0.015539
      6.33726      0.50087     18.30125        -0.042582     -0.007271     -0.207405
      3.39560      4.35001      8.80725        -0.007671      0.060121      0.099849
      5.12048      4.35803     13.61600        -0.076853     -0.068344      0.214408
 -----------------------------------------------------------------------------------
    total drift:                                0.012644      0.006507      0.037311
```

The slab's point 2, which is its lowest:

```
       N       E                     dE             d eps       ncg     rms          rms(c)
DAV:   1    -0.696526716333E+03   -0.69653E+03   -0.25138E+03  4088   0.277E+02    0.715E+01
DAV:   2    -0.725632992892E+03   -0.29106E+02   -0.30072E+02  4392   0.806E+01    0.738E+00
DAV:   3    -0.729131315398E+03   -0.34983E+01   -0.35120E+01  4480   0.347E+01    0.111E+01
DAV:   4    -0.729703626250E+03   -0.57231E+00   -0.59034E+00  4480   0.142E+01    0.107E+01
DAV:   5    -0.729782605988E+03   -0.78980E-01   -0.12213E+00  4448   0.630E+00    0.104E+01
DAV:   6    -0.729759431087E+03    0.23175E-01   -0.27847E-01  4480   0.317E+00    0.885E+00
DAV:   7    -0.729694925108E+03    0.64506E-01   -0.23886E-01  4376   0.217E+00    0.411E+00
DAV:   8    -0.729719435141E+03   -0.24510E-01   -0.19321E-01  4384   0.177E+00    0.169E+00
DAV:   9    -0.729719169946E+03    0.26519E-03   -0.28069E-02  4344   0.102E+00    0.148E+00
DAV:  10    -0.729720601798E+03   -0.14319E-02   -0.38187E-03  4216   0.442E-01    0.792E-01
DAV:  11    -0.729713015936E+03    0.75859E-02   -0.31454E-02  4264   0.646E-01    0.341E-01
DAV:  12    -0.729714151622E+03   -0.11357E-02   -0.10445E-02  4288   0.518E-01    0.320E-01
DAV:  13    -0.729714654267E+03   -0.50265E-03   -0.21968E-03  3856   0.200E-01    0.230E-01
DAV:  14    -0.729714495242E+03    0.15903E-03   -0.75439E-04  3640   0.207E-01    0.204E-01
DAV:  15    -0.729715045931E+03   -0.55069E-03   -0.14729E-03  3952   0.183E-01    0.843E-02
DAV:  16    -0.729715046835E+03   -0.90412E-06   -0.46681E-04  3608   0.134E-01    0.754E-02
DAV:  17    -0.729715111861E+03   -0.65025E-04   -0.73798E-05  2528   0.545E-02    0.503E-02
DAV:  18    -0.729715206745E+03   -0.94884E-04   -0.33416E-05  2000   0.534E-02    0.233E-02
DAV:  19    -0.729715410968E+03   -0.20422E-03   -0.21997E-04  3008   0.593E-02    0.470E-02
DAV:  20    -0.729715439855E+03   -0.28887E-04   -0.23581E-05  1952   0.601E-02    0.238E-02
DAV:  21    -0.729715482412E+03   -0.42557E-04   -0.22939E-05  1912   0.379E-02    0.133E-02
DAV:  22    -0.729715547432E+03   -0.65020E-04   -0.22331E-05  1816   0.415E-02    0.121E-02
DAV:  23    -0.729715652998E+03   -0.10557E-03   -0.72865E-05  2184   0.478E-02    0.916E-03
DAV:  24    -0.729715683439E+03   -0.30441E-04   -0.19326E-05  1824   0.417E-02    0.680E-03
DAV:  25    -0.729715716458E+03   -0.33018E-04   -0.11535E-05  1784   0.379E-02    0.570E-03
DAV:  26    -0.729715790890E+03   -0.74433E-04   -0.62374E-05  2152   0.367E-02    0.821E-03
DAV:  27    -0.729715809641E+03   -0.18750E-04   -0.11737E-05  1784   0.350E-02    0.494E-03
DAV:  28    -0.729715827257E+03   -0.17616E-04   -0.87154E-06  1768   0.296E-02    0.497E-03
DAV:  29    -0.729715850435E+03   -0.23178E-04   -0.10324E-05  1776   0.315E-02    0.694E-03
DAV:  30    -0.729715870761E+03   -0.20326E-04   -0.15992E-05  1808   0.305E-02    0.497E-03
DAV:  31    -0.729715875545E+03   -0.47844E-05   -0.73392E-06  1648   0.297E-02
   1 F= -.72971588E+03 E0= -.72971588E+03  d E =-.144114E-18

  FREE ENERGIE OF THE ION-ELECTRON SYSTEM (eV)
  ---------------------------------------------------
  free  energy   TOTEN  =      -729.71587555 eV

  energy  without entropy=     -729.71587555  energy(sigma->0) =     -729.71587555

 dipolmoment           0.000000      0.000000      0.406663 electrons x Angstroem

 POSITION                                       TOTAL-FORCE (eV/Angst)
 -----------------------------------------------------------------------------------
      0.78620      2.46325      7.67250        -0.010679     -0.007372     -0.001122
      6.18056      5.98455      7.94283         0.001631      0.007617     -0.000606
      3.11782      7.65987      8.37876        -0.021510      0.010737      0.005189
      0.52134      9.88002      8.86254        -0.001269     -0.003518      0.011876
      8.44703      7.23078     10.43845        -0.010484      0.004517      0.018194
      1.19617      5.58539     10.79949        -0.006748      0.010251      0.021445
      5.07055      2.64982     10.84238        -0.007248      0.013862      0.010215
      1.38078      2.04845     11.14588        -0.000083      0.015975      0.006496
      4.78114      6.36573     11.17624         0.003935     -0.009540      0.024411
      2.97560      9.60103     12.11603         0.067099      0.024626     -0.043556
      8.40923      4.15585     12.30258         0.044266      0.001427     -0.098916
      6.80215      9.17749     12.93417         0.083413     -0.076548     -0.410103
      0.06131      8.32482     13.37377        -0.269723      0.067948     -0.424907
      6.81829      1.57428     13.91092        -0.051310     -0.021687     -0.302968
      3.07046      1.64898     14.30584         0.011277      0.071108      0.072703
      2.07623      5.47003     14.51368         0.003870     -0.293718     -0.222695
      6.92974      6.57147     15.33684        -0.037996     -0.085194     -0.112759
      8.79783      3.51781     16.22231        -0.006802     -0.014862      0.022740
      7.92547     10.09010     16.02207        -0.006509     -0.011259      0.008664
      4.82123      3.59830     16.58688        -0.004933     -0.011580      0.006652
     -0.07777      7.12679     16.74376         0.000115      0.004081      0.005912
      3.55218      6.59210     17.63724        -0.015512     -0.005892     -0.012799
      2.33050      1.36290     17.85215        -0.009965     -0.002236      0.001495
      7.00970      4.74819     19.11575        -0.001280     -0.000942     -0.004214
      6.27941      8.68847     18.51986        -0.021942     -0.000736      0.004892
      3.10392      9.43483     19.71984         0.026948      0.057854     -0.029512
     -0.42794      2.57036     19.53780         0.005813      0.013358     -0.009999
     -0.11735      1.79721     13.87666         0.049137      0.042116      0.069579
      1.35476      4.36545     17.58631         0.001946      0.005341     -0.005787
      1.20770      8.17999     10.74766         0.006021      0.021984     -0.012503
      8.40369      6.55825     13.19517        -0.064523      0.144076      0.168207
      0.42524      0.77636      9.34232        -0.021090     -0.013397     -0.023198
      5.36846      7.80493      9.31208         0.038090      0.014342     -0.012270
      9.11224      4.86534      9.95016        -0.001425     -0.016443     -0.011760
      6.56517      0.84961     11.54942        -0.023453     -0.100749      0.192062
      1.59419      7.74397     15.16887         0.164927     -0.028584      0.497507
      6.02031      8.85176     15.23107        -0.181902      0.115234      0.624388
      4.24371      1.25409     16.45754        -0.010042     -0.019046     -0.067057
      7.75195      2.65318     18.27336         0.008797      0.012568     -0.026737
      4.59055      7.36816     19.77172         0.001300      0.013745      0.016864
      6.42968     10.15414      9.87091        -0.001746      0.002293     -0.009065
      3.48580      9.34553     15.87862         0.379487      0.120949      0.092400
      6.36589      0.49752     18.10125        -0.041808     -0.010960     -0.194494
      3.34635      4.43726      8.95820         0.001989     -0.000492     -0.008802
      5.12048      4.35803     13.61600        -0.070076     -0.061254      0.163941
 -----------------------------------------------------------------------------------
    total drift:                                0.017781      0.022518     -0.105815
```

For each point the relaxation's driver returned the following. Its force is the largest on a free atom, after the crystal's are taken off.

| Point | Energy (eV) | Work added back (eV) | Largest force (eV/Å) | Surface energy (J/m²) | Expected further fall (J/m²) | Electronic cycles |
| --- | --- | --- | --- | --- | --- | --- |
| 1 | −729.6101 | 0.0070 | 0.222 | 0.2012 | 0.0078 | 21 |
| 2 | −729.7159 | 0.0068 | 0.189 | 0.1932 | 0.0028 | 31 |

At the lowest point, γ = (E_slab + W − N e_crystal)/2A = (−729.7159 + (0.0068) − 45 × (−16.27268))/(2 × 106.19) = 0.01206 eV/Å², or 0.193 J/m². PET-MAD gave 0.162. The largest force on a held atom is 0.66 eV/Å. The relaxation ends here, since a further step is expected to gain under 0.004 J/m².

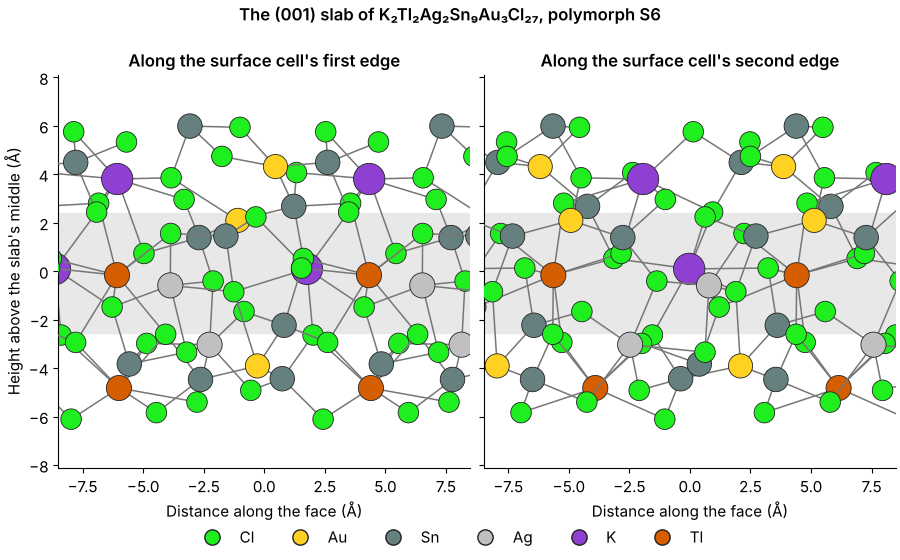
The (001) slab at its lowest point in DFT, seen edge on from two directions, with vacuum above and below. The grey band spans the atoms that were held where the crystal has them.

To test the thickness, the same cut is relaxed in PET-MAD with more repeats and a deeper skin of free atoms, in the cut's own symmetry. It returned:

| Atoms | Thickness (Å) | Energy (eV) | Crystal's energy per atom (eV) | γ (J/m²) |
| --- | --- | --- | --- | --- |
| 45 | 12.00 | −167.0255 | −3.759407 | 0.1620 |
| 90 | 24.26 | −336.4232 | −3.759407 | 0.1451 |
| 135 | 36.52 | −505.6814 | −3.759407 | 0.1387 |

To test the mesh, the first point is run again on 3×3×1, with the crystal on 3×3×2. The crystal's energy and then the slab's:

```
  FREE ENERGIE OF THE ION-ELECTRON SYSTEM (eV)
  ---------------------------------------------------
  free  energy   TOTEN  =      -732.27052368 eV

  energy  without entropy=     -732.27052368  energy(sigma->0) =     -732.27052368

  FREE ENERGIE OF THE ION-ELECTRON SYSTEM (eV)
  ---------------------------------------------------
  free  energy   TOTEN  =      -729.60997232 eV

  energy  without entropy=     -729.60997232  energy(sigma->0) =     -729.60997232
```

With 0.0069 eV of work added back, they give 0.2012 J/m² against 0.2012, a change of 0.0000.

Once relaxed it has Sn and Cl outermost on top and Cl below. The atom that moved most is Cl 25, by 1.02 Å. The atoms are numbered in the order of VASP's output. In the table x and y lie in the face and z is the height above the slab's middle, all in Å. The move is from the atom's place in the crystal, and a positive outward move is away from the middle. Neighbours are counted out to the bonds' cutoffs.

| Atom | x | y | z | Move | Outward | Neighbours in the crystal, as cut and relaxed |
| --- | --- | --- | --- | --- | --- | --- |
| Cl 1 | 0.786 | 2.463 | −6.108 | 0.303 | +0.107 | 2, 2, 2 |
| Cl 2 | 6.181 | 5.985 | −5.837 | 0.328 | +0.237 | 2, 2, 2 |
| Cl 3 | 3.118 | 7.660 | −5.401 | 0.288 | +0.005 | 4, 3, 3 |
| Cl 4 | 0.521 | 9.880 | −4.918 | 0.168 | −0.109 | 3, 2, 2 |
| Cl 5 | 8.447 | 7.231 | −3.342 | 0.049 | +0.029 | 3, 3, 3 |
| Cl 6 | 1.196 | 5.585 | −2.981 | 0.112 | +0.102 | 3, 3, 3 |
| Cl 7 | 5.071 | 2.650 | −2.938 | 0.111 | +0.103 | 3, 3, 3 |
| Cl 8 | 1.381 | 2.048 | −2.634 | 0.253 | +0.064 | 2, 2, 3 |
| Cl 9 | 4.781 | 6.366 | −2.604 | 0.201 | +0.163 | 3, 3, 3 |
| Cl 10 | 2.976 | 9.601 | −1.664 | held |  | 2, 2, 2 |
| Cl 11 | 8.409 | 4.156 | −1.478 | held |  | 4, 4, 4 |
| Cl 12 | 6.802 | 9.177 | −0.846 | held |  | 3, 3, 4 |
| Cl 13 | 0.061 | 8.325 | −0.406 | held |  | 2, 2, 3 |
| Cl 14 | 6.818 | 1.574 | 0.131 | held |  | 3, 3, 3 |
| Cl 15 | 3.070 | 1.649 | 0.526 | held |  | 3, 3, 3 |
| Cl 16 | 2.076 | 5.470 | 0.733 | held |  | 3, 3, 3 |
| Cl 17 | 6.930 | 6.571 | 1.557 | held |  | 3, 3, 3 |
| Cl 18 | 8.798 | 3.518 | 2.442 | 0.594 | +0.088 | 3, 3, 3 |
| Cl 19 | 7.925 | 10.090 | 2.242 | 0.135 | −0.126 | 2, 2, 2 |
| Cl 20 | 4.821 | 3.598 | 2.807 | 0.292 | −0.132 | 3, 3, 3 |
| Cl 21 | −0.078 | 7.127 | 2.964 | 0.191 | −0.129 | 2, 2, 2 |
| Cl 22 | 3.552 | 6.592 | 3.857 | 0.494 | +0.034 | 3, 3, 3 |
| Cl 23 | 2.330 | 1.363 | 4.072 | 0.116 | +0.006 | 3, 2, 2 |
| Cl 24 | 7.010 | 4.748 | 5.336 | 0.523 | +0.321 | 1, 1, 1 |
| Cl 25 | 6.279 | 8.688 | 4.740 | 1.015 | −0.456 | 2, 2, 2 |
| Cl 26 | 3.104 | 9.435 | 5.940 | 0.973 | +0.272 | 2, 1, 2 |
| Cl 27 | −0.428 | 2.570 | 5.758 | 0.079 | −0.020 | 2, 2, 2 |
| K 28 | −0.117 | 1.797 | 0.096 | held |  | 7, 7, 7 |
| K 29 | 1.355 | 4.365 | 3.806 | 0.437 | −0.273 | 9, 7, 7 |
| Ag 30 | 1.208 | 8.180 | −3.033 | 0.451 | −0.286 | 4, 4, 6 |
| Ag 31 | 8.404 | 6.558 | −0.585 | held |  | 5, 5, 5 |
| Sn 32 | 0.425 | 0.776 | −4.438 | 0.087 | −0.085 | 4, 4, 4 |
| Sn 33 | 5.368 | 7.805 | −4.468 | 0.388 | +0.168 | 5, 5, 4 |
| Sn 34 | 9.112 | 4.865 | −3.830 | 0.093 | −0.078 | 3, 3, 3 |
| Sn 35 | 6.565 | 0.850 | −2.231 | held |  | 4, 4, 4 |
| Sn 36 | 1.594 | 7.744 | 1.389 | held |  | 4, 4, 4 |
| Sn 37 | 6.020 | 8.852 | 1.451 | held |  | 4, 4, 4 |
| Sn 38 | 4.244 | 1.254 | 2.677 | 0.084 | +0.043 | 5, 5, 5 |
| Sn 39 | 7.752 | 2.653 | 4.493 | 0.462 | +0.307 | 4, 4, 4 |
| Sn 40 | 4.591 | 7.368 | 5.992 | 0.430 | −0.009 | 4, 3, 3 |
| Au 41 | 8.307 | −0.249 | −3.909 | 0.504 | −0.347 | 4, 3, 4 |
| Au 42 | 3.486 | 9.346 | 2.098 | held |  | 4, 4, 4 |
| Au 43 | 6.366 | 0.498 | 4.321 | 0.888 | +0.786 | 3, 3, 4 |
| Tl 44 | 3.346 | 4.437 | −4.822 | 0.091 | −0.048 | 8, 6, 7 |
| Tl 45 | 5.120 | 4.358 | −0.164 | held |  | 8, 8, 8 |

These are the cut slab's bonds that have an atom within 2 Å of the outermost ones, with the same pairs of atoms after relaxing.

| Bond | Count | Mean and range as cut (Å) | Relaxed (Å) |
| --- | --- | --- | --- |
| Ag–Cl | 2 | 2.700 (2.62 to 2.78) | 2.858 (2.63 to 3.09) |
| Au–Cl | 1 | 2.616 (2.62) | 2.876 (2.88) |
| Sn–Au | 4 | 2.650 (2.59 to 2.71) | 2.648 (2.57 to 2.79) |
| K–Cl | 2 | 3.331 (3.28 to 3.38) | 3.182 (3.17 to 3.20) |
| Sn–Cl | 14 | 2.474 (2.38 to 2.92) | 2.497 (2.37 to 3.33) |
| Tl–Cl | 6 | 3.274 (3.14 to 3.46) | 3.265 (3.05 to 3.48) |

No surface stress is taken from this slab, since a held atom is under more than 0.5 eV/Å or has lost a neighbour.

By Tersoff and Hamann's rule, an STM's current follows the density of the states between the Fermi level and the bias, at the tip. The tip is set to follow the density that those states have on average 2.5 Å above the outermost atom, or 8 times their largest near 5 Å if that is more. From VASP's partial densities the program returned:

| States | Window on the slab's zero (eV) | Levels in it | Density followed (e/Å³) | Lowest and highest tip (Å) | Corrugation (Å) |
| --- | --- | --- | --- | --- | --- |
| filled | −3.15 to −2.64 | 4 | 1.26e−05 | −1.84 and 3.35 | at least 5.19 |
| empty | −0.70 to −0.19 | 7 | 3.45e−06 | −1.83 and 3.17 | at least 5.00 |

The tip is kept between −2.0 and 5 Å. An image that rests on few levels depends on the k-mesh. A crystal with a gap would have to be doped, or be a thin film on a conductor, to be imaged.

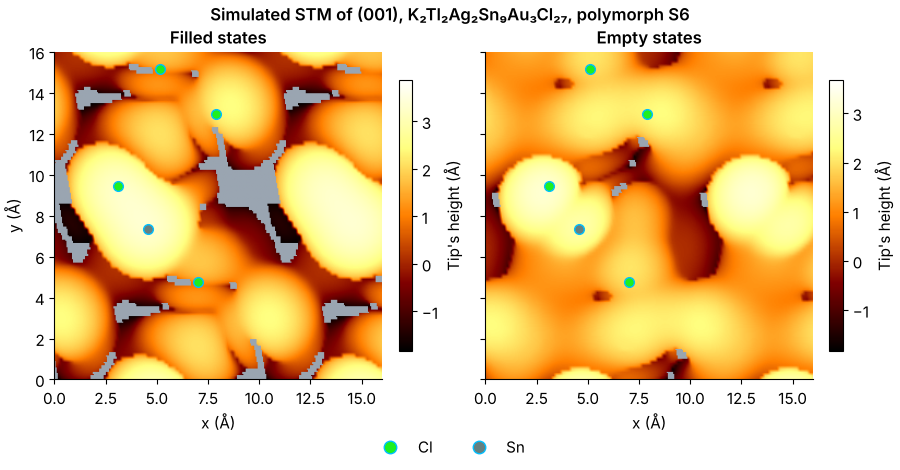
The (001) slab's upper side in a simulated constant-current STM, from its filled and empty states within 0.5 eV of the gap. Heights are from the outermost atom, and the atoms within 1.2 Å of that are marked in the left half. In the grey areas the tip came within 1.5 Å of an atom, or within 0.15 Å of its lowest allowed height, before it reached that current, and gaps of under about 1 Å between such areas are grey too.

#### The (0 1 −1) face

The slab has 45 atoms in 1 repeat of the crystal, and as cut is 10.4 Å thick between its outermost atoms, with 15.6 Å of vacuum. Its surface cell is 10.208 by 14.158 Å at 80.8°, with an area of 142.66 Å², and its k-mesh is 2×2×1. The cut breaks 1 Sn–Au bond, 4 K–Cl bonds and 6 Tl–Cl bonds in each surface cell. Its two sides differ, so a dipole correction is applied, and the energy is the mean of the two. The 22 atoms nearest the middle are held.

The crystal itself is calculated first, in a cell with the same surface vectors and a 2×2×2 mesh, so that errors of the mesh cancel. VASP printed:

```
  FREE ENERGIE OF THE ION-ELECTRON SYSTEM (eV)
  ---------------------------------------------------
  free  energy   TOTEN  =      -732.27030198 eV

  energy  without entropy=     -732.27030198  energy(sigma->0) =     -732.27030198

 POSITION                                       TOTAL-FORCE (eV/Angst)
 -----------------------------------------------------------------------------------
      6.02678      9.12190      6.16305        -0.010768     -0.004277      0.004194
      8.90660     10.27368      4.48270        -0.002162      0.000149     -0.004397
      7.46425      7.16140      3.58985         0.001258      0.003371      0.001921
      5.63070      4.98126      5.95366        -0.007219      0.011407      0.005188
      9.45725      4.46702      5.18927         0.009864     -0.005810     -0.012939
      9.58484      3.61098      1.74960        -0.009271      0.002407      0.004501
      0.33627      1.22499      4.41810        -0.003582     -0.002149     -0.008018
     -0.10933     -0.74702      8.04826         0.000350     -0.003886     -0.004276
      2.62566     10.77338      5.40466         0.022686     -0.003799      0.006558
      3.84867      1.88355      7.05182        -0.002715      0.000142      0.003079
      5.34564     -1.19730      7.65363         0.006945      0.001915     -0.005827
      3.05533     -1.03531      5.01054         0.002310      0.004712     -0.006041
      2.69193      1.95828      1.57070         0.000837     -0.010443     -0.000274
      6.69396      1.57589      0.74754         0.000660      0.029034     -0.013315
      7.22250     12.83562      1.86670        -0.019603     -0.008565      0.012244
      7.68554      9.34013      0.43064         0.008165      0.003489     -0.000803
      8.48143     -0.97465      2.54862         0.047224     -0.010202      0.018671
      7.59649      2.26582      7.17595         0.003839     -0.007962      0.008548
      8.04888     -3.69552      7.89558         0.001532     -0.009278      0.003793
      3.12451      7.85285      7.71112         0.001913     -0.002920      0.001837
      2.16705      4.52494      8.67445        -0.002442     -0.001030      0.010483
      3.71634     12.17971      1.83454         0.003998      0.001766     -0.000374
      3.81684      7.96088      3.04062        -0.001941      0.003634     -0.005558
     11.06433      7.43250      1.08784        -0.014178      0.014989      0.003800
      0.85581      7.56844      4.66009        -0.003891     -0.004636      0.001216
      4.73133      4.86194      1.17877         0.002002      0.000491      0.000646
      2.71641      4.49090      4.23025         0.006271     -0.001062     -0.003385
      0.66085      2.18881      7.38794        -0.001554      0.006265     -0.001807
      2.40164     -2.63871      7.91274         0.005708     -0.004511     -0.003725
      0.85063      5.49589      2.76647        -0.000140     -0.019414      0.003985
      4.20168      7.15420      5.43037         0.005445     -0.015132      0.012854
      8.37318      8.15735      5.64244        -0.006492      0.003855     -0.002471
      8.67541      2.60872      3.80055         0.000883      0.006737      0.002168
      8.72394     -1.94699      6.42592        -0.002532     -0.007788     -0.000364
      4.96017      0.20495      5.72604        -0.009829      0.006373     -0.001226
      9.24214     13.14533      0.60852        -0.023596      0.001072     -0.020547
      7.34338      4.68521      7.67434         0.010731     -0.001127     -0.003471
      1.20022      6.73976      8.69424        -0.000467      0.009446     -0.003297
      1.60787      9.23002      2.86637        -0.004714     -0.002747     -0.013551
      4.24929      3.19527      2.85871         0.003765      0.005145      0.005094
      8.88756      6.84060      7.95437         0.007177      0.001423      0.001993
      6.14090      1.80361      3.92269        -0.008258      0.003574      0.020944
      7.42691     -0.34628      4.85889        -0.023680     -0.009538     -0.015586
      5.98221     10.23696      3.02976         0.002840      0.006179     -0.002327
      7.77558      6.18335      0.63446         0.002634      0.008703     -0.000137
 -----------------------------------------------------------------------------------
    total drift:                                0.006724     -0.003936      0.006559
```

Its 45 atoms have −732.2703 eV, or −16.27267 eV each, and its largest force is 0.052 eV/Å. Those leftover forces are taken off the slab's, and the work that they do is added back to its energy, so that only the face moves the atoms.

The slab's point 1:

```
       N       E                     dE             d eps       ncg     rms          rms(c)
DAV:   1    -0.728457877592E+03   -0.72846E+03   -0.90284E+00  3928   0.282E+01    0.105E+01
DAV:   2    -0.728555055787E+03   -0.97178E-01   -0.32963E+00  4480   0.112E+01    0.790E+00
DAV:   3    -0.728302873555E+03    0.25218E+00   -0.48700E-01  3648   0.112E+01    0.224E+00
DAV:   4    -0.728364394380E+03   -0.61521E-01   -0.94083E-01  4480   0.347E+00    0.183E+00
DAV:   5    -0.728374780796E+03   -0.10386E-01   -0.97586E-02  4480   0.212E+00    0.202E+00
DAV:   6    -0.728371406339E+03    0.33745E-02   -0.13976E-02  4352   0.855E-01    0.214E+00
DAV:   7    -0.728359483410E+03    0.11923E-01   -0.66504E-02  3704   0.225E+00    0.220E+00
DAV:   8    -0.728358173521E+03    0.13099E-02   -0.45179E-02  4432   0.130E+00    0.176E+00
DAV:   9    -0.728353905630E+03    0.42679E-02   -0.10578E-02  4480   0.634E-01    0.165E+00
DAV:  10    -0.728346824756E+03    0.70809E-02   -0.43611E-03  4368   0.498E-01    0.132E+00
DAV:  11    -0.728344938286E+03    0.18865E-02   -0.47814E-03  4320   0.351E-01    0.107E+00
DAV:  12    -0.728344673089E+03    0.26520E-03   -0.14969E-03  3624   0.258E-01    0.985E-01
DAV:  13    -0.728344177516E+03    0.49557E-03   -0.44912E-04  3464   0.130E-01    0.924E-01
DAV:  14    -0.728344407521E+03   -0.23001E-03   -0.54217E-04  3056   0.226E-01    0.819E-01
DAV:  15    -0.728347600631E+03   -0.31931E-02   -0.11673E-02  3592   0.433E-01    0.338E-01
DAV:  16    -0.728347541697E+03    0.58934E-04   -0.29191E-03  4360   0.259E-01    0.250E-01
DAV:  17    -0.728347527894E+03    0.13803E-04   -0.48996E-04  3704   0.137E-01    0.225E-01
DAV:  18    -0.728347489129E+03    0.38765E-04   -0.59631E-05  2344   0.618E-02    0.218E-01
DAV:  19    -0.728347633504E+03   -0.14438E-03   -0.14615E-04  2664   0.135E-01    0.198E-01
DAV:  20    -0.728348633484E+03   -0.99998E-03   -0.10774E-03  3560   0.250E-01    0.125E-01
DAV:  21    -0.728349194515E+03   -0.56103E-03   -0.12710E-03  3952   0.171E-01    0.118E-01
DAV:  22    -0.728349203309E+03   -0.87944E-05   -0.20541E-04  2848   0.123E-01    0.112E-01
DAV:  23    -0.728349260772E+03   -0.57463E-04   -0.24835E-05  1960   0.481E-02    0.112E-01
DAV:  24    -0.728349495626E+03   -0.23485E-03   -0.34502E-05  2128   0.477E-02    0.118E-01
DAV:  25    -0.728350106874E+03   -0.61125E-03   -0.29833E-04  3344   0.891E-02    0.134E-01
DAV:  26    -0.728350321656E+03   -0.21478E-03   -0.79223E-05  2304   0.529E-02    0.146E-01
DAV:  27    -0.728350379359E+03   -0.57703E-04   -0.21003E-05  1848   0.583E-02    0.139E-01
DAV:  28    -0.728350483947E+03   -0.10459E-03   -0.12893E-04  3088   0.666E-02    0.118E-01
DAV:  29    -0.728350550089E+03   -0.66142E-04   -0.29872E-05  1904   0.528E-02    0.896E-02
DAV:  30    -0.728350605437E+03   -0.55347E-04   -0.43291E-05  2112   0.503E-02    0.602E-02
DAV:  31    -0.728350628974E+03   -0.23538E-04   -0.48123E-05  2032   0.480E-02    0.352E-02
DAV:  32    -0.728350639863E+03   -0.10888E-04   -0.30856E-05  1808   0.412E-02
   1 F= -.72835064E+03 E0= -.72835064E+03  d E =-.321002E-41

  FREE ENERGIE OF THE ION-ELECTRON SYSTEM (eV)
  ---------------------------------------------------
  free  energy   TOTEN  =      -728.35063986 eV

  energy  without entropy=     -728.35063986  energy(sigma->0) =     -728.35063986

 dipolmoment           0.000000      0.000000     -0.958197 electrons x Angstroem

 POSITION                                       TOTAL-FORCE (eV/Angst)
 -----------------------------------------------------------------------------------
      6.56984      1.78299      7.95828         0.014713     -0.010571     -0.026612
     11.10165      7.31567      8.28012        -0.014468      0.019659     -0.052816
      5.18713      5.17800      8.78606        -0.009655      0.053149     -0.005535
      2.76525      2.44138      8.52019        -0.011971      0.037876     -0.003287
      9.48781      3.57395      8.93050        -0.000002     -0.019482     -0.001813
      7.06984     12.95940      9.22649        -0.012568      0.051122      0.055895
     10.64255     13.03942      9.62161         0.037554     -0.000998      0.140885
      3.83853      8.13985     10.26953        -0.070554     -0.056116     -0.002345
      7.50355      7.24985     10.75676         0.053276      0.024465      0.137585
      2.71641      4.49090     11.40172         0.161691      0.038436      0.157017
      0.33627      1.22499     11.58958         0.140153     -0.072706      0.124381
      8.90660     10.27368     11.65418         0.028516      0.089394      0.223089
     11.06397      7.56844     11.83157        -0.087551     -0.000971      0.059655
      5.32132     12.94021     12.18202        -0.133415     -0.066917      0.173282
      9.45725      4.46702     12.36075         0.030946      0.047934      0.189545
      2.62566     10.77338     12.57614        -0.142271      0.098749      0.140198
      5.63070      4.98126     13.12514         0.113124     -0.018225      0.214518
      6.02678      9.12190     13.33453         0.154152     -0.051752     -0.026426
      3.84867      1.88355     14.22330        -0.192935      0.211800      0.358774
      7.59649      2.26582     14.34743         0.028614     -0.163230      0.474180
      7.61164     12.77822     14.82510        -0.146362     -0.293500      0.654524
      3.12451      7.85285     14.88259         0.002881     -0.109669      0.151788
     10.27448     10.32853     15.11108         0.022199     -0.038991      0.042566
      2.22946     13.19162     15.30417         0.006846     -0.029873     -0.023486
      2.26446      4.37832     15.98227        -0.019235      0.118355     -0.004512
      5.84572      4.36588     16.79982         0.105940     -0.010073     -0.134545
      1.98049      7.17790     18.21712        -0.107551      0.040174     -0.067542
      0.66085      2.18881     14.55941        -0.002157      0.048985     -0.317121
      4.61879     11.22147     14.88223        -0.006810      0.029635     -0.045182
      0.97857      5.30455      9.76588         0.025380     -0.008724      0.005291
      4.20168      7.15420     12.60184        -0.085472     -0.082586     -0.180655
      8.98065     13.32841      7.70448         0.052722     -0.035910     -0.189161
      4.38204      3.32951      9.96918        -0.056655     -0.100999      0.003921
      1.48555      9.11848      9.91443         0.028240     -0.036446      0.028098
      8.67541      2.60872     10.97202        -0.233622     -0.072706     -0.301103
      8.37318      8.15735     12.81392         0.096757     -0.155111     -0.300864
      4.96017      0.20495     12.89752         0.229296     -0.004097     -1.002995
     10.98994     12.02853     13.59740         0.204706     -0.070150     -0.115831
      7.34338      4.68521     14.84582        -0.072750      0.573777     -0.136064
      1.33670      6.62903     16.01441         0.032117     -0.029230     -0.112639
      6.14090      1.80361     11.09417        -0.157828      0.032538      0.023590
      9.69291     13.62924     12.03036         0.151237      0.004747     -0.275735
      9.24565      6.59654     14.80206        -0.128527      0.003074      0.021501
      6.13029     10.19118     10.22272        -0.025032      0.007515      0.014600
      5.61493      1.43643     16.66720        -0.003666      0.007651     -0.068614
 -----------------------------------------------------------------------------------
    total drift:                                0.011077     -0.015749      0.045104
```

The slab's point 2, which is its lowest:

```
       N       E                     dE             d eps       ncg     rms          rms(c)
DAV:   1    -0.709820956625E+03   -0.70982E+03   -0.97090E+02  3816   0.138E+02    0.243E+01
DAV:   2    -0.726264208904E+03   -0.16443E+02   -0.17337E+02  4360   0.554E+01    0.358E+00
DAV:   3    -0.728115498662E+03   -0.18513E+01   -0.18635E+01  4480   0.245E+01    0.344E+00
DAV:   4    -0.728458794334E+03   -0.34330E+00   -0.36176E+00  4480   0.983E+00    0.388E+00
DAV:   5    -0.728502315132E+03   -0.43521E-01   -0.88358E-01  4456   0.498E+00    0.363E+00
DAV:   6    -0.728475195811E+03    0.27119E-01   -0.18353E-01  4464   0.241E+00    0.323E+00
DAV:   7    -0.728395637579E+03    0.79558E-01   -0.31811E-01  4288   0.224E+00    0.100E+00
DAV:   8    -0.728416763685E+03   -0.21126E-01   -0.16601E-01  4424   0.161E+00    0.777E-01
DAV:   9    -0.728414604103E+03    0.21596E-02   -0.21323E-02  4328   0.830E-01    0.736E-01
DAV:  10    -0.728410399880E+03    0.42042E-02   -0.15046E-02  4136   0.479E-01    0.597E-01
DAV:  11    -0.728413378150E+03   -0.29783E-02   -0.17184E-02  4056   0.521E-01    0.194E-01
DAV:  12    -0.728413987979E+03   -0.60983E-03   -0.34669E-03  4048   0.354E-01    0.198E-01
DAV:  13    -0.728413622680E+03    0.36530E-03   -0.67624E-04  3752   0.200E-01    0.163E-01
DAV:  14    -0.728412922130E+03    0.70055E-03   -0.22335E-03  3752   0.171E-01    0.571E-02
DAV:  15    -0.728413127139E+03   -0.20501E-03   -0.11990E-03  3680   0.144E-01    0.411E-02
DAV:  16    -0.728413154865E+03   -0.27725E-04   -0.16175E-04  3016   0.923E-02    0.395E-02
DAV:  17    -0.728413258363E+03   -0.10350E-03   -0.41277E-05  2280   0.486E-02    0.288E-02
DAV:  18    -0.728413537137E+03   -0.27877E-03   -0.22682E-04  3048   0.477E-02    0.304E-02
DAV:  19    -0.728413572254E+03   -0.35118E-04   -0.96434E-05  2664   0.611E-02    0.972E-03
DAV:  20    -0.728413583387E+03   -0.11133E-04   -0.19697E-05  1976   0.374E-02
   1 F= -.72841358E+03 E0= -.72841358E+03  d E =-.114245E-18

  FREE ENERGIE OF THE ION-ELECTRON SYSTEM (eV)
  ---------------------------------------------------
  free  energy   TOTEN  =      -728.41358339 eV

  energy  without entropy=     -728.41358339  energy(sigma->0) =     -728.41358339

 dipolmoment           0.000000      0.000000     -0.902103 electrons x Angstroem

 POSITION                                       TOTAL-FORCE (eV/Angst)
 -----------------------------------------------------------------------------------
      6.63387      1.70313      7.90837         0.008093      0.026313      0.008802
     11.10080      7.30710      8.24071        -0.014230      0.016605     -0.004075
      5.18539      5.16409      8.80122         0.002364     -0.011770      0.005381
      2.73011      2.49470      8.48462         0.008053      0.006889      0.002645
      9.49378      3.56025      8.92850        -0.015311     -0.006726      0.003292
      7.15242     12.94638      9.24887         0.004509      0.000248      0.010501
     10.69373     13.01291      9.68086         0.041719     -0.002241      0.034562
      3.82064      8.07571     10.25368        -0.007264     -0.007169     -0.009863
      7.49862      7.24465     10.77947         0.002687     -0.002422      0.001708
      2.71641      4.49090     11.40172         0.172743     -0.013694      0.131276
      0.33627      1.22499     11.58958         0.136036     -0.063409      0.134433
      8.90660     10.27368     11.65418         0.014482      0.091245      0.218887
     11.06397      7.56844     11.83157        -0.119335     -0.037025      0.072145
      5.32132     12.94021     12.18202        -0.140717     -0.055817      0.145283
      9.45725      4.46702     12.36075         0.012984      0.000606      0.156252
      2.62566     10.77338     12.57614        -0.150744      0.087778      0.089720
      5.63070      4.98126     13.12514         0.110329     -0.049734      0.203353
      6.02678      9.12190     13.33453         0.098527     -0.021033     -0.006830
      3.84867      1.88355     14.22330        -0.203080      0.219913      0.351406
      7.59649      2.26582     14.34743         0.054762     -0.154136      0.438743
      7.61164     12.77822     14.82510        -0.147582     -0.331920      0.647703
      3.12451      7.85285     14.88259         0.070738     -0.046840      0.080521
     10.31702     10.33138     15.13819         0.002050     -0.007273     -0.002713
      2.24153     13.20142     15.28842        -0.000505     -0.008841     -0.016643
      2.25611      4.44249     15.98234        -0.002839      0.014613     -0.001230
      5.85942      4.34252     16.76946         0.005810     -0.004003     -0.007212
      1.78049      7.32289     18.15243        -0.047480      0.015673     -0.008209
      0.66085      2.18881     14.55941         0.014850      0.095268     -0.296968
      4.61201     11.24687     14.85055         0.010533      0.000348     -0.004670
      1.05659      5.27437      9.67792         0.026174     -0.022621     -0.011952
      4.20168      7.15420     12.60184        -0.083436     -0.086770     -0.156957
      9.07378     13.25376      7.70571        -0.012853     -0.024026     -0.026323
      4.36247      3.30366      9.96191        -0.018356      0.019069      0.008215
      1.49104      9.08938      9.90766         0.004243     -0.003550     -0.006583
      8.67541      2.60872     10.97202        -0.209964     -0.017543     -0.289343
      8.37318      8.15735     12.81392         0.109670     -0.062255     -0.267876
      4.96017      0.20495     12.89752         0.265050     -0.001277     -1.006280
     10.98994     12.02853     13.59740         0.200492     -0.119709     -0.056758
      7.34338      4.68521     14.84582        -0.143834      0.494344     -0.243957
      1.28912      6.66614     15.94393        -0.026974      0.016506     -0.022230
      6.14090      1.80361     11.09417        -0.152304      0.019908     -0.047095
      9.69291     13.62924     12.03036         0.125094      0.006075     -0.249355
      9.17793      6.59614     14.80074        -0.000337      0.014649     -0.001161
      6.08646     10.20286     10.27095        -0.006178      0.006226     -0.001556
      5.63946      1.40175     16.63347         0.001331      0.009528      0.001009
 -----------------------------------------------------------------------------------
    total drift:                                0.013237      0.006748     -0.017187
```

For each point the relaxation's driver returned the following. Its force is the largest on a free atom, after the crystal's are taken off.

| Point | Energy (eV) | Work added back (eV) | Largest force (eV/Å) | Surface energy (J/m²) | Expected further fall (J/m²) | Electronic cycles |
| --- | --- | --- | --- | --- | --- | --- |
| 1 | −728.3506 | 0.0136 | 0.189 | 0.2209 | 0.0031 | 32 |
| 2 | −728.4136 | 0.0127 | 0.054 | 0.2173 | 0.0005 | 20 |

At the lowest point, γ = (E_slab + W − N e_crystal)/2A = (−728.4136 + (0.0127) − 45 × (−16.27267))/(2 × 142.66) = 0.01356 eV/Å², or 0.217 J/m². PET-MAD gave 0.210. The largest force on a held atom is 1.04 eV/Å. The relaxation ends here, since a further step is expected to gain under 0.004 J/m².

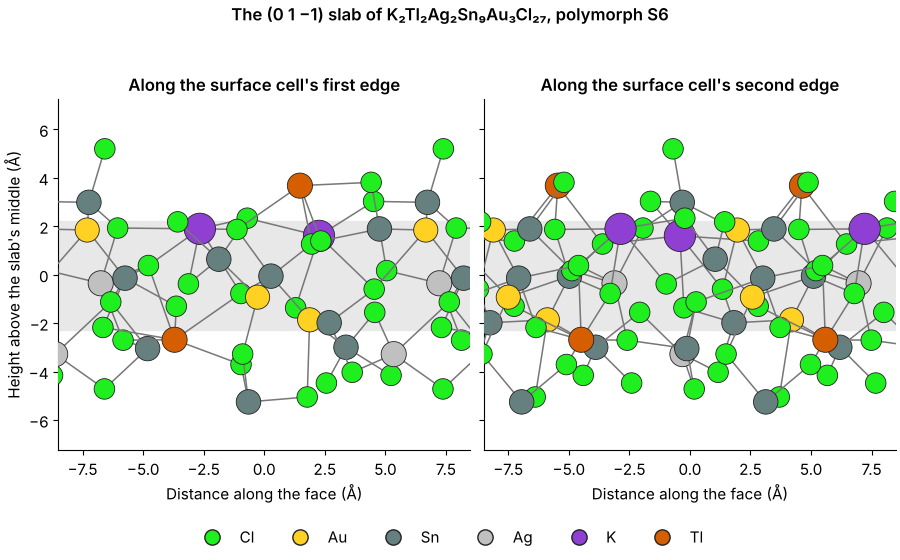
The (0 1 −1) slab at its lowest point in DFT, seen edge on from two directions, with vacuum above and below. The grey band spans the atoms that were held where the crystal has them.

To test the thickness, the same cut is relaxed in PET-MAD with more repeats and a deeper skin of free atoms, in the cut's own symmetry. It returned:

| Atoms | Thickness (Å) | Energy (eV) | Crystal's energy per atom (eV) | γ (J/m²) |
| --- | --- | --- | --- | --- |
| 45 | 10.35 | −165.4248 | −3.759227 | 0.2100 |
| 90 | 19.48 | −334.9965 | −3.759227 | 0.1872 |
| 135 | 28.60 | −504.2737 | −3.759227 | 0.1809 |

Once relaxed it has Cl outermost on top and Sn and Cl below. The atom that moved most is Cl 3, by 0.71 Å. The atoms are numbered in the order of VASP's output. In the table x and y lie in the face and z is the height above the slab's middle, all in Å. The move is from the atom's place in the crystal, and a positive outward move is away from the middle. Neighbours are counted out to the bonds' cutoffs.

| Atom | x | y | z | Move | Outward | Neighbours in the crystal, as cut and relaxed |
| --- | --- | --- | --- | --- | --- | --- |
| Cl 1 | 6.634 | 1.703 | −5.047 | 0.141 | +0.011 | 3, 2, 2 |
| Cl 2 | 11.101 | 7.307 | −4.715 | 0.132 | +0.019 | 4, 2, 2 |
| Cl 3 | 5.185 | 5.164 | −4.154 | 0.708 | −0.451 | 3, 1, 1 |
| Cl 4 | 2.730 | 2.495 | −4.471 | 0.596 | +0.258 | 2, 1, 1 |
| Cl 5 | 9.494 | 3.560 | −4.027 | 0.104 | −0.007 | 3, 2, 2 |
| Cl 6 | 7.152 | 12.946 | −3.707 | 0.248 | −0.211 | 2, 2, 2 |
| Cl 7 | 10.694 | 13.013 | −3.275 | 0.068 | +0.039 | 2, 2, 2 |
| Cl 8 | 3.821 | 8.076 | −2.702 | 0.122 | −0.042 | 3, 3, 3 |
| Cl 9 | 7.499 | 7.245 | −2.176 | 0.092 | −0.018 | 3, 2, 2 |
| Cl 10 | 2.716 | 4.491 | −1.554 | held |  | 2, 2, 2 |
| Cl 11 | 0.336 | 1.225 | −1.366 | held |  | 2, 2, 2 |
| Cl 12 | 8.907 | 10.274 | −1.301 | held |  | 2, 2, 2 |
| Cl 13 | 11.064 | 7.568 | −1.124 | held |  | 3, 3, 3 |
| Cl 14 | 5.321 | 12.940 | −0.773 | held |  | 3, 3, 3 |
| Cl 15 | 9.457 | 4.467 | −0.595 | held |  | 3, 3, 3 |
| Cl 16 | 2.626 | 10.773 | −0.379 | held |  | 2, 2, 2 |
| Cl 17 | 5.631 | 4.981 | 0.170 | held |  | 2, 2, 2 |
| Cl 18 | 6.027 | 9.122 | 0.379 | held |  | 4, 4, 4 |
| Cl 19 | 3.849 | 1.884 | 1.268 | held |  | 3, 3, 3 |
| Cl 20 | 7.596 | 2.266 | 1.392 | held |  | 3, 3, 3 |
| Cl 21 | 7.612 | 12.778 | 1.870 | held |  | 3, 3, 3 |
| Cl 22 | 3.125 | 7.853 | 1.927 | held |  | 3, 3, 3 |
| Cl 23 | 10.317 | 10.331 | 2.183 | 0.088 | +0.071 | 1, 1, 1 |
| Cl 24 | 2.242 | 13.201 | 2.333 | 0.112 | +0.069 | 3, 3, 3 |
| Cl 25 | 2.256 | 4.442 | 3.027 | 0.183 | +0.136 | 2, 2, 2 |
| Cl 26 | 5.859 | 4.343 | 3.814 | 0.066 | +0.042 | 3, 2, 2 |
| Cl 27 | 1.780 | 7.323 | 5.197 | 0.152 | +0.022 | 2, 1, 1 |
| K 28 | 0.661 | 2.189 | 1.604 | held |  | 7, 6, 6 |
| K 29 | 4.612 | 11.247 | 1.895 | 0.256 | −0.234 | 9, 6, 6 |
| Ag 30 | 11.265 | 5.274 | −3.278 | 0.399 | +0.260 | 5, 5, 4 |
| Ag 31 | 4.202 | 7.154 | −0.354 | held |  | 4, 4, 4 |
| Sn 32 | 9.074 | 13.254 | −5.250 | 0.214 | +0.074 | 4, 3, 3 |
| Sn 33 | 4.362 | 3.304 | −2.994 | 0.171 | +0.068 | 4, 4, 4 |
| Sn 34 | 1.491 | 9.089 | −3.048 | 0.224 | +0.130 | 3, 3, 3 |
| Sn 35 | 8.675 | 2.609 | −1.983 | held |  | 4, 4, 4 |
| Sn 36 | 8.373 | 8.157 | −0.142 | held |  | 5, 5, 5 |
| Sn 37 | 4.960 | 0.205 | −0.058 | held |  | 5, 5, 5 |
| Sn 38 | 10.990 | 12.029 | 0.642 | held |  | 4, 4, 4 |
| Sn 39 | 7.343 | 4.685 | 1.890 | held |  | 4, 4, 4 |
| Sn 40 | 1.289 | 6.666 | 2.988 | 0.139 | +0.078 | 4, 4, 4 |
| Au 41 | 6.141 | 1.804 | −1.861 | held |  | 4, 4, 4 |
| Au 42 | 9.693 | 13.629 | −0.925 | held |  | 3, 3, 3 |
| Au 43 | 9.178 | 6.596 | 1.845 | 0.500 | −0.325 | 4, 3, 4 |
| Tl 44 | 6.086 | 10.203 | −2.684 | 0.130 | −0.070 | 8, 6, 6 |
| Tl 45 | 5.639 | 1.402 | 3.678 | 0.449 | −0.297 | 8, 4, 4 |

These are the cut slab's bonds that have an atom within 2 Å of the outermost ones, with the same pairs of atoms after relaxing.

| Bond | Count | Mean and range as cut (Å) | Relaxed (Å) |
| --- | --- | --- | --- |
| Ag–Cl | 5 | 2.725 (2.56 to 3.08) | 2.815 (2.49 to 3.33) |
| Au–Cl | 2 | 2.924 (2.62 to 3.23) | 2.926 (2.63 to 3.23) |
| Sn–Cl | 9 | 2.446 (2.37 to 2.64) | 2.433 (2.34 to 2.57) |
| Tl–Cl | 5 | 3.248 (3.11 to 3.47) | 3.084 (2.95 to 3.18) |

No surface stress is taken from this slab, since a held atom is under more than 0.5 eV/Å or has lost a neighbour.

By Tersoff and Hamann's rule, an STM's current follows the density of the states between the Fermi level and the bias, at the tip. The tip is set to follow the density that those states have on average 2.5 Å above the outermost atom, or 8 times their largest near 5 Å if that is more. From VASP's partial densities the program returned:

| States | Window on the slab's zero (eV) | Levels in it | Density followed (e/Å³) | Lowest and highest tip (Å) | Corrugation (Å) |
| --- | --- | --- | --- | --- | --- |
| filled | −3.97 to −3.46 | 18 | 5.36e−06 | −1.85 and 2.65 | at least 4.50 |
| empty | −1.33 to −0.82 | 8 | 6.33e−06 | −0.72 and 3.72 | 4.44 |

The tip is kept between −2.0 and 5 Å. An image that rests on few levels depends on the k-mesh. A crystal with a gap would have to be doped, or be a thin film on a conductor, to be imaged.

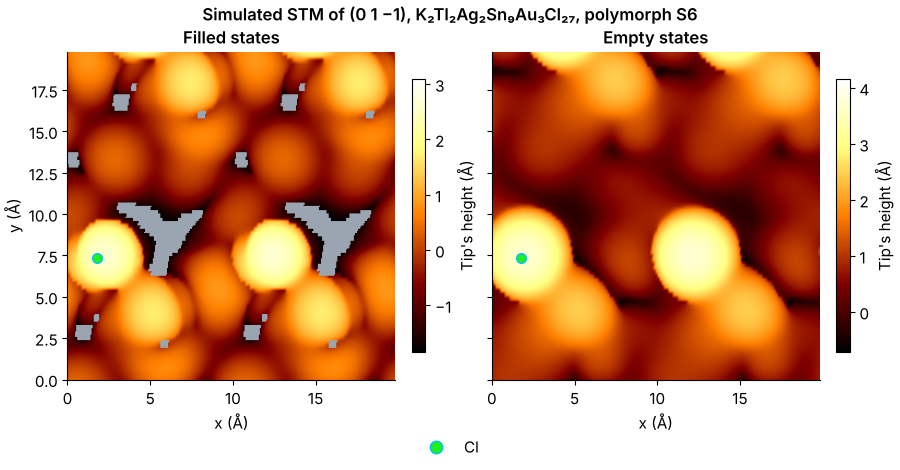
The (0 1 −1) slab's upper side in a simulated constant-current STM, from its filled and empty states within 0.5 eV of the gap. Heights are from the outermost atom, and the atoms within 1.2 Å of that are marked in the left half. In the grey areas the tip came within 1.5 Å of an atom, or within 0.15 Å of its lowest allowed height, before it reached that current, and gaps of under about 1 Å between such areas are grey too.

### What the slabs give

| Face | DFT (J/m²) | PET-MAD (J/m²) | Ratio | 2γ in DFT (meV/Å²) |
| --- | --- | --- | --- | --- |
| (100) | 0.175 | 0.174 | 1.01 | 21.9 |
| (001) | 0.193 | 0.162 | 1.19 | 24.1 |
| (0 1 −1) | 0.217 | 0.210 | 1.03 | 27.1 |

The errors of (100) in J/m² are 0.000 for further relaxation, 0.023 for the thickness and 0.000 for the mesh, which combine as √(0.000² + 0.023² + 0.000²) = 0.023. The errors of (001) in J/m² are 0.003 for further relaxation, 0.023 for the thickness and 0.000 for the mesh, which combine as √(0.003² + 0.023² + 0.000²) = 0.023. The errors of (0 1 −1) in J/m² are 0.001 for further relaxation, 0.029 for the thickness and 0.000 for the mesh, which combine as √(0.001² + 0.029² + 0.000²) = 0.029. The mesh's was found on (001), and is taken for every face. The error bars cover further relaxation, the thickness and the mesh. They don't cover the functional's own error.

The least work that parts the crystal along (100) is that of making two faces, 2γ = 0.351 J/m². A real crack takes more.

### Result

Of the 3 faces calculated in r²SCAN+rVV10, the lowest is (100) at 0.18 ± 0.02 J/m², with Cl and Ag outermost on top and Cl below. Its cut breaks 3 Ag–Cl bonds, 4 K–Cl bonds and 2 Tl–Cl bonds in each surface cell. Making two such faces takes 2γ = 0.35 J/m², or 22 meV/Å². Next come (001) at 0.19 ± 0.02 and (0 1 −1) at 0.22 ± 0.03 J/m². Within the error bars (100) ties with (001). PET-MAD gives 0.17, 0.16 and 0.21 for these. The error bars cover further relaxation, the thickness and the mesh. They don't cover the functional's own error. In PET-MAD the 10 faces run from 0.16 to 0.24 J/m².

By PET-MAD's energies the equilibrium crystal has the most area on (001) (22% of its area), (100) (15%) and (1 −1 0) (13%), with a mean of 0.19 J/m².

### Limits

The faces are clean, in vacuum and at 0 K, and have the crystal's own composition. A rearrangement that one shake missed, a reconstruction in a larger cell, another termination or adsorbed molecules could lower them. The relaxation of (001) ended with forces of up to 0.19 eV/Å. Its next step was expected to gain 0.003 J/m², and later ones could gain more. The two sides of (100) differ, so its energy is their mean. The two sides of (001) differ, so its energy is their mean. The two sides of (0 1 −1) differ, so its energy is their mean. In PET-MAD an atom moves over 2 Å on (101), which may be a reaction. DFT didn't check that, and the ranking depends on it. Spin–orbit coupling is left out, though it is strong in Au and Tl. PET-MAD's test of the thickness didn't settle on (100), so that part of its error bar is unsure.

## Band edges against the vacuum of K₂Tl₂Ag₂Sn₉Au₃Cl₂₇, polymorph S6

### Set-up

The slabs are cut from polymorph S6, as DFT relaxed it. The slabs are those of the surface energies, with the same indices.

A crystal's levels have no zero of their own, so a slab ties them to the vacuum. A thin slab's own levels are moved by its faces and by confinement, so the crystal's edges are carried into it instead, by the potential at the cores of the atoms in its middle. The ionisation energy runs from the valence top to the vacuum, and the electron affinity from the conduction bottom. Both depend on the face, through its dipole.

### The crystal

In r²SCAN+rVV10 on a 3×3×2 mesh, VASP printed the potential at each atom's core, and the levels at the k-points of the two edges:

```
 average (electrostatic) potential at core
       1-151.3705       2-151.6397       3-151.4132       4-151.6052       5-151.7390
       6-151.8652       7-151.4701       8-151.5023       9-151.6116      10-151.6541
      11-151.6344      12-151.6757      13-151.3035      14-151.5344      15-151.4014
      16-151.4969      17-151.7546      18-151.7748      19-151.4247      20-151.6571
      21-151.3980      22-151.3213      23-151.5315      24-151.4496      25-151.6151
      26-151.5951      27-151.8835      28 -83.8319      29 -83.7438      30 -95.9753
      31 -95.9001      32 -84.4262      33 -84.6049      34 -84.4885      35 -84.7687
      36 -84.4025      37 -84.5136      38 -84.4557      39 -84.2296      40 -84.5236
      41 -97.8570      42 -97.8440      43 -97.4034      44 -56.1357      45 -56.4099

 k-point     6 :       0.0000    0.0000    0.5000
  band No.  band energies     occupation 
    227       0.8465      2.00000
    228       1.0025      2.00000
    229       1.2378      2.00000
    230       3.5972      0.00000
    231       3.7294      0.00000
    232       4.0112      0.00000

 k-point     3 :       0.0000    0.3333    0.0000
  band No.  band energies     occupation 
    227       0.8882      2.00000
    228       1.0216      2.00000
    229       1.1009      2.00000
    230       3.5725      0.00000
    231       3.7345      0.00000
    232       3.9559      0.00000
```

The highest filled level is 1.238 eV and the lowest empty one 3.572, on the crystal's own zero. The band structure of this state, which has more k-points and is given with its DFT results, found its top 0.000 eV above the mesh's, so at 1.238 eV, and a gap of 2.335.

### The (100) face

The slab has 45 atoms in 1 repeat of the crystal, and as cut is 11.2 Å thick. No thicker one was run in DFT.

This is VASP's electrostatic energy of an electron, averaged over planes, on the slab's own zero. Each pair is a height above the slab's middle in Å and the energy in eV.

```
−12.87 2.895; −12.37 2.895; −11.87 2.895; −11.37 2.895; −10.87 2.895; −10.37 2.895; −9.87 2.895; −9.37 2.895; −8.87 2.895; −8.37 2.894; −7.87 2.892; −7.37 2.877; −6.87 2.794; −6.37 2.351; −5.87 0.566; −5.37 −0.120; −4.87 0.359; −4.37 −2.562; −3.87 −4.420; −3.37 −2.722; −2.87 −4.338; −2.37 −4.971; −1.87 −6.576; −1.37 −6.449; −0.87 −5.135; −0.37 −6.373; 0.13 −5.457; 0.63 −5.991; 1.13 −7.204; 1.63 −5.222; 2.13 −4.128; 2.63 −4.681; 3.13 −4.417; 3.63 −2.179; 4.13 −2.064; 4.63 −2.671; 5.13 −0.378; 5.63 2.239; 6.13 2.794; 6.63 2.896; 7.13 2.915; 7.63 2.919; 8.13 2.920; 8.63 2.920; 9.13 2.921; 9.63 2.921; 10.13 2.921; 10.63 2.921; 11.13 2.921; 11.63 2.921; 12.13 2.921; 12.63 2.921
```

The vacuum level, read 1.5 Å from the cell's edge, is 2.895 eV below the slab and 2.921 above it. It changes by 0.000 eV over the next 0.7 Å inward.

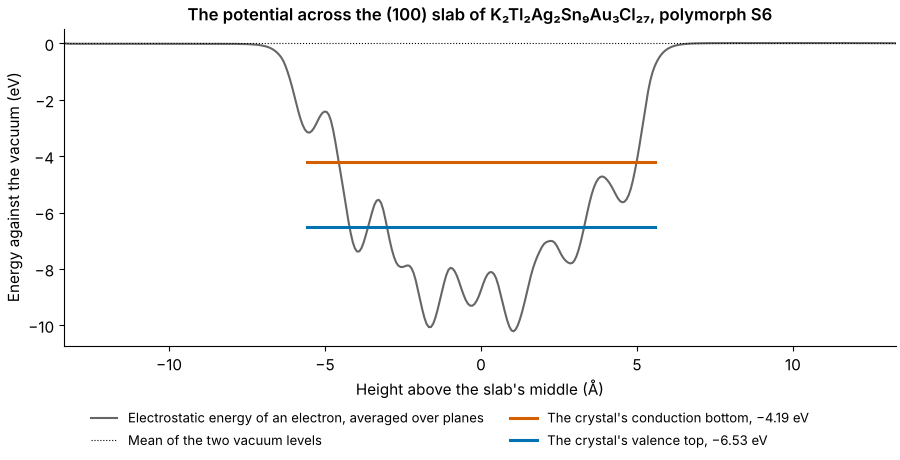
The potential across the (100) slab in r²SCAN+rVV10, with the crystal's band edges placed on it.

VASP printed the potential at each atom's core, and the levels at the k-points of the slab's highest filled one and its lowest empty one:

```
 average (electrostatic) potential at core
       1-155.8032       2-155.9377       3-156.5519       4-156.1970       5-156.2521
       6-155.9339       7-156.3438       8-155.8814       9-156.3085      10-156.4475
      11-156.3527      12-156.6609      13-156.6360      14-156.5420      15-156.6387
      16-156.7567      17-156.7722      18-156.1923      19-156.1666      20-156.6198
      21-156.3301      22-156.0488      23-156.5160      24-156.1895      25-156.1922
      26-156.7337      27-156.2708      28 -88.9156      29 -88.8112      30-101.1303
      31-101.0513      32 -89.0686      33 -89.5552      34 -89.2789      35 -89.1694
      36 -89.3105      37 -89.4809      38 -89.2233      39 -89.1172      40 -89.3275
      41-102.5792      42-102.1885      43-102.6656      44 -61.4544      45 -61.3006

 k-point     3 :       0.0000    0.5000    0.0000
  band No.  band energies     occupation 
    227      -3.8953      2.00000
    228      -3.8439      2.00000
    229      -3.5111      2.00000
    230      -1.1825      0.00000
    231      -1.0291      0.00000
    232      -0.6716      0.00000

 k-point     2 :       0.5000    0.0000    0.0000
  band No.  band energies     occupation 
    227      -3.8566      2.00000
    228      -3.7664      2.00000
    229      -3.7217      2.00000
    230      -1.2258      0.00000
    231      -1.0338      0.00000
    232      -0.6861      0.00000
```

The potential at each atom's core, in eV, is compared with that at the same site of the crystal. The atoms marked as inner give the shift between the two zeros, and the others show how far the face's influence reaches.

| Atom | Height (Å) | In the slab | In the crystal | Shift | Inner |
| --- | --- | --- | --- | --- | --- |
| Cl 1 | −5.72 | −155.803 | −151.883 | −3.920 |  |
| Cl 2 | −5.43 | −155.938 | −151.304 | −4.634 |  |
| Cl 3 | −4.25 | −156.552 | −151.676 | −4.876 |  |
| K 28 | −4.25 | −88.916 | −83.744 | −5.172 |  |
| Sn 32 | −4.05 | −89.069 | −84.524 | −4.545 |  |
| Cl 4 | −3.81 | −156.197 | −151.595 | −4.602 |  |
| Cl 5 | −3.75 | −156.252 | −151.654 | −4.598 |  |
| Tl 44 | −3.29 | −61.454 | −56.136 | −5.319 |  |
| Cl 6 | −2.80 | −155.934 | −151.370 | −4.563 |  |
| Cl 7 | −2.77 | −156.344 | −151.401 | −4.942 |  |
| Cl 8 | −2.54 | −155.881 | −151.605 | −4.276 |  |
| Sn 33 | −2.53 | −89.555 | −84.769 | −4.787 |  |
| Cl 9 | −1.92 | −156.309 | −151.497 | −4.812 | yes |
| Au 41 | −1.84 | −102.579 | −97.844 | −4.735 | yes |
| Cl 10 | −1.72 | −156.447 | −151.634 | −4.813 | yes |
| Cl 11 | −1.63 | −156.353 | −151.534 | −4.818 | yes |
| Cl 12 | −1.43 | −156.661 | −151.413 | −5.248 | yes |
| Tl 45 | −1.31 | −61.301 | −56.410 | −4.891 | yes |
| Sn 34 | −0.98 | −89.279 | −84.403 | −4.876 | yes |
| Sn 35 | −0.69 | −89.169 | −84.514 | −4.656 | yes |
| Sn 36 | −0.46 | −89.311 | −84.426 | −4.884 | yes |
| Cl 13 | −0.41 | −156.636 | −151.640 | −4.996 | yes |
| Au 42 | −0.13 | −102.189 | −97.403 | −4.785 | yes |
| Cl 14 | −0.11 | −156.542 | −151.775 | −4.767 | yes |
| Sn 37 | 0.50 | −89.481 | −84.605 | −4.876 | yes |
| Au 43 | 0.51 | −102.666 | −97.857 | −4.809 | yes |
| Cl 15 | 0.74 | −156.639 | −151.755 | −4.884 | yes |
| Cl 16 | 1.00 | −156.757 | −151.865 | −4.892 | yes |
| Cl 17 | 1.13 | −156.772 | −151.739 | −5.033 | yes |
| Ag 30 | 1.16 | −101.130 | −95.975 | −5.155 |  |
| Cl 18 | 1.36 | −156.192 | −151.425 | −4.768 | yes |
| Sn 38 | 1.58 | −89.223 | −84.489 | −4.735 | yes |
| Cl 19 | 1.77 | −156.167 | −151.450 | −4.717 | yes |
| Cl 20 | 2.16 | −156.620 | −151.615 | −5.005 | yes |
| Sn 39 | 2.46 | −89.117 | −84.230 | −4.888 |  |
| Cl 21 | 2.64 | −156.330 | −151.470 | −4.860 |  |
| Cl 22 | 2.97 | −156.049 | −151.502 | −4.547 |  |
| K 29 | 3.03 | −88.811 | −83.832 | −4.979 |  |
| Sn 40 | 3.11 | −89.328 | −84.456 | −4.872 |  |
| Cl 23 | 3.42 | −156.516 | −151.612 | −4.904 |  |
| Cl 24 | 4.03 | −156.190 | −151.321 | −4.868 |  |
| Cl 25 | 4.35 | −156.192 | −151.398 | −4.794 |  |
| Ag 31 | 4.68 | −101.051 | −95.900 | −5.151 |  |
| Cl 26 | 4.78 | −156.734 | −151.657 | −5.077 |  |
| Cl 27 | 4.86 | −156.271 | −151.531 | −4.739 |  |

The 21 inner atoms' mean shift is −4.857 eV, with a scatter of 0.129 about a slope that, if it went on, would drop 0.01 eV from the middle to a side.

So the crystal's valence top lies at 1.238 + (−4.857) = −3.619 eV on the slab's zero. The ionisation energy is 2.908 − (−3.619) = 6.527 eV, as the mean of 6.51 below and 6.54 above. The electron affinity is that less the gap, 6.527 − 2.335 = 4.192 eV.

At each point of the relaxation the driver returned the mean vacuum level and the held cores' mean potential, in eV.

| Point | Vacuum | Cores | Difference |
| --- | --- | --- | --- |
| 1 | 2.917 | −128.282 | 131.199 |
| 2 | 2.908 | −128.252 | 131.160 |

For both energies the error in eV is 0.129 for the inner cores' scatter, 0.015 for the field inside, 0.039 for the last step of the relaxation and 0.003 for the mesh, which combine as √(0.129² + 0.015² + 0.039² + 0.003²) = 0.136, with the mesh's taken from (001). The slab's highest filled level lies 0.11 eV above the crystal's valence top. Within the atoms' spheres it is 33% Cl p, 23% Au d and 17% Sn s, with 13% on the 42% of the atoms that lie within 2.5 Å of the outermost. The slab's lowest empty level lies 0.06 eV above the crystal's conduction bottom. Within the atoms' spheres it is 34% Sn s, 27% Cl p and 15% Au s, with 16% on the 42% of the atoms that lie within 2.5 Å of the outermost.

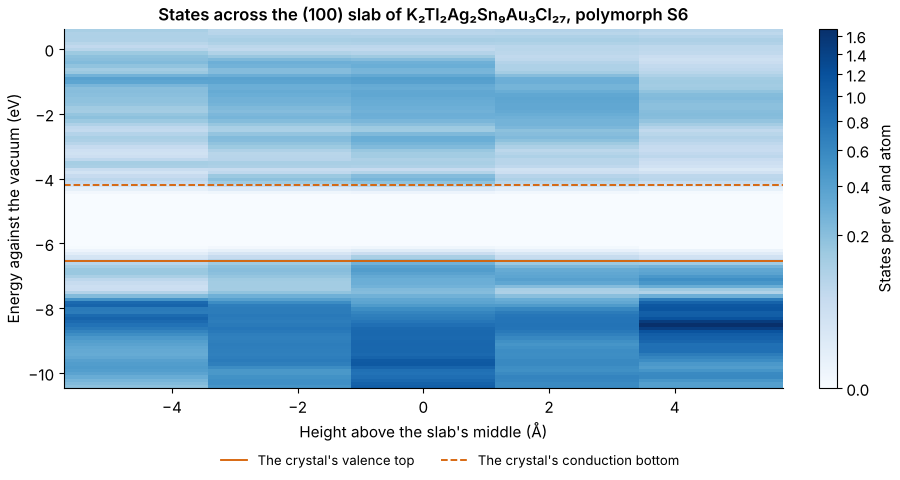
The density of states in slices across the (100) slab in r²SCAN+rVV10, counting only what lies within the atoms' spheres, with each atom shared between its two nearest slices. It comes from a 2×2×1 mesh with each level broadened by a Gaussian of 0.1 eV, so edges are blurred and a wide band can show false dips. The colour scale is stretched at its low end, so that faint states show.

These are the states per eV and atom near the edges, by slices of height in Å. Energies are in eV from the crystal's valence top.

| Energy | −5.7 to −3.4 | −3.4 to −1.1 | −1.1 to 1.1 | 1.1 to 3.4 | 3.4 to 5.7 |
| --- | --- | --- | --- | --- | --- |
| −2.49 | 0.412 | 0.684 | 0.920 | 0.532 | 0.940 |
| −2.29 | 0.552 | 0.693 | 0.908 | 0.674 | 1.040 |
| −2.09 | 0.729 | 0.767 | 0.903 | 0.786 | 1.452 |
| −1.89 | 0.887 | 0.706 | 0.758 | 0.785 | 1.480 |
| −1.69 | 0.882 | 0.737 | 0.682 | 0.765 | 1.029 |
| −1.49 | 0.728 | 0.716 | 0.546 | 0.601 | 1.141 |
| −1.29 | 0.903 | 0.557 | 0.366 | 0.340 | 0.976 |
| −1.09 | 0.221 | 0.283 | 0.280 | 0.198 | 0.289 |
| −0.89 | 0.041 | 0.130 | 0.226 | 0.115 | 0.144 |
| −0.69 | 0.050 | 0.132 | 0.293 | 0.347 | 0.479 |
| −0.49 | 0.112 | 0.166 | 0.330 | 0.361 | 0.457 |
| −0.29 | 0.154 | 0.207 | 0.422 | 0.318 | 0.351 |
| −0.09 | 0.078 | 0.141 | 0.279 | 0.152 | 0.139 |
| 0.11 | 0.021 | 0.054 | 0.113 | 0.050 | 0.027 |
| 0.31 | 0.001 | 0.004 | 0.008 | 0.003 | 0.002 |
| 0.51 | 0.000 | 0.000 | 0.000 | 0.000 | 0.000 |
| 0.71 | 0.000 | 0.000 | 0.000 | 0.000 | 0.000 |
| 0.91 | 0.000 | 0.000 | 0.000 | 0.000 | 0.000 |
| 1.11 | 0.000 | 0.000 | 0.000 | 0.000 | 0.000 |
| 1.31 | 0.000 | 0.000 | 0.000 | 0.000 | 0.000 |
| 1.51 | 0.000 | 0.000 | 0.000 | 0.000 | 0.000 |
| 1.71 | 0.000 | 0.000 | 0.000 | 0.000 | 0.000 |
| 1.91 | 0.000 | 0.000 | 0.000 | 0.000 | 0.000 |
| 2.11 | 0.000 | 0.001 | 0.001 | 0.000 | 0.000 |
| 2.31 | 0.022 | 0.057 | 0.074 | 0.030 | 0.016 |
| 2.51 | 0.069 | 0.189 | 0.256 | 0.102 | 0.074 |
| 2.71 | 0.026 | 0.066 | 0.091 | 0.036 | 0.031 |
| 2.91 | 0.112 | 0.105 | 0.098 | 0.066 | 0.027 |
| 3.11 | 0.064 | 0.082 | 0.106 | 0.080 | 0.047 |
| 3.31 | 0.029 | 0.077 | 0.132 | 0.085 | 0.061 |
| 3.51 | 0.054 | 0.146 | 0.225 | 0.105 | 0.054 |
| 3.71 | 0.106 | 0.209 | 0.297 | 0.187 | 0.083 |
| 3.91 | 0.089 | 0.170 | 0.232 | 0.205 | 0.077 |
| 4.11 | 0.065 | 0.115 | 0.149 | 0.242 | 0.086 |
| 4.31 | 0.150 | 0.216 | 0.247 | 0.268 | 0.171 |
| 4.51 | 0.165 | 0.242 | 0.293 | 0.308 | 0.214 |
| 4.71 | 0.137 | 0.229 | 0.290 | 0.342 | 0.194 |

### The (001) face

The slab has 45 atoms in 1 repeat of the crystal, and as cut is 12.0 Å thick. No thicker one was run in DFT.

This is VASP's electrostatic energy of an electron, averaged over planes, on the slab's own zero. Each pair is a height above the slab's middle in Å and the energy in eV.

```
−13.28 3.055; −12.78 3.055; −12.28 3.055; −11.78 3.055; −11.28 3.055; −10.78 3.056; −10.28 3.056; −9.78 3.057; −9.28 3.057; −8.78 3.057; −8.28 3.054; −7.78 3.036; −7.28 2.929; −6.78 2.355; −6.28 −0.106; −5.78 −2.404; −5.28 −3.416; −4.78 −4.621; −4.28 −4.959; −3.78 −4.916; −3.28 −6.581; −2.78 −7.442; −2.28 −3.450; −1.78 −2.480; −1.28 −2.409; −0.78 −3.252; −0.28 −4.361; 0.22 −4.900; 0.72 −4.281; 1.22 −3.620; 1.72 −4.546; 2.22 −5.519; 2.72 −5.365; 3.22 −2.472; 3.72 −3.482; 4.22 −4.377; 4.72 −2.701; 5.22 −1.888; 5.72 −2.746; 6.22 −0.384; 6.72 2.535; 7.22 3.466; 7.72 3.683; 8.22 3.732; 8.72 3.743; 9.22 3.746; 9.72 3.746; 10.22 3.747; 10.72 3.747; 11.22 3.747; 11.72 3.747; 12.22 3.747; 12.72 3.747; 13.22 3.747
```

The vacuum level, read 1.5 Å from the cell's edge, is 3.055 eV below the slab and 3.747 above it. It changes by 0.000 eV over the next 0.7 Å inward.

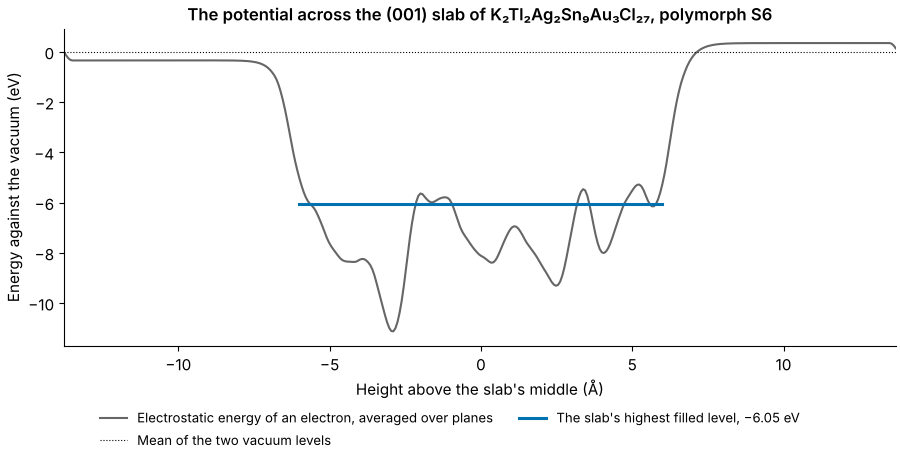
The potential across the (001) slab in r²SCAN+rVV10, with the slab's own highest filled level. The step at the cell's edge is the dipole correction.

VASP printed the potential at each atom's core, and the levels at the k-points of the slab's highest filled one and its lowest empty one:

```
 average (electrostatic) potential at core
       1-156.0469       2-155.9341       3-155.9349       4-156.2380       5-156.0558
       6-156.1586       7-156.0370       8-156.0531       9-156.0385      10-155.9647
      11-156.2375      12-155.9481      13-156.2352      14-156.0456      15-155.4180
      16-155.7250      17-155.9434      18-155.4283      19-155.3603      20-155.6731
      21-155.2940      22-155.1441      23-155.4270      24-155.0666      25-155.2015
      26-155.2814      27-155.1208      28 -88.0983      29 -87.8785      30-100.3930
      31-100.3750      32 -89.0644      33 -88.9729      34 -88.8352      35 -88.9708
      36 -88.5349      37 -88.5728      38 -88.5599      39 -88.3212      40 -87.8849
      41-102.0076      42-101.6666      43-101.0699      44 -61.0945      45 -60.6789

 k-point     2 :       0.5000    0.0000    0.0000
  band No.  band energies     occupation 
    227      -3.3141      2.00000
    228      -3.2254      2.00000
    229      -2.6478      2.00000
    230      -0.6074      0.00000
    231      -0.2018      0.00000
    232      -0.0007      0.00000

 k-point     1 :       0.0000    0.0000    0.0000
  band No.  band energies     occupation 
    227      -3.2616      2.00000
    228      -3.1821      2.00000
    229      -2.6553      2.00000
    230      -0.6884      0.00000
    231      -0.2944      0.00000
    232      -0.0141      0.00000
```

The potential at each atom's core, in eV, is compared with that at the same site of the crystal. The atoms marked as inner give the shift between the two zeros, and the others show how far the face's influence reaches.

| Atom | Height (Å) | In the slab | In the crystal | Shift | Inner |
| --- | --- | --- | --- | --- | --- |
| Cl 1 | −6.11 | −156.047 | −151.321 | −4.726 |  |
| Cl 2 | −5.84 | −155.934 | −151.640 | −4.294 |  |
| Cl 3 | −5.40 | −155.935 | −151.370 | −4.564 |  |
| Cl 4 | −4.92 | −156.238 | −151.657 | −4.581 |  |
| Tl 44 | −4.82 | −61.094 | −56.136 | −4.959 |  |
| Sn 33 | −4.47 | −88.973 | −84.426 | −4.547 |  |
| Sn 32 | −4.44 | −89.064 | −84.456 | −4.609 |  |
| Au 41 | −3.91 | −102.008 | −97.857 | −4.151 |  |
| Sn 34 | −3.83 | −88.835 | −84.230 | −4.606 |  |
| Cl 5 | −3.34 | −156.056 | −151.615 | −4.441 |  |
| Ag 30 | −3.03 | −100.393 | −95.900 | −4.493 |  |
| Cl 6 | −2.98 | −156.159 | −151.531 | −4.627 |  |
| Cl 7 | −2.94 | −156.037 | −151.497 | −4.540 |  |
| Cl 8 | −2.63 | −156.053 | −151.398 | −4.655 |  |
| Cl 9 | −2.60 | −156.038 | −151.413 | −4.625 |  |
| Sn 35 | −2.23 | −88.971 | −84.514 | −4.457 | yes |
| Cl 10 | −1.66 | −155.965 | −151.605 | −4.359 | yes |
| Cl 11 | −1.48 | −156.238 | −151.450 | −4.788 | yes |
| Cl 12 | −0.85 | −155.948 | −151.739 | −4.209 | yes |
| Ag 31 | −0.59 | −100.375 | −95.975 | −4.400 | yes |
| Cl 13 | −0.41 | −156.235 | −151.883 | −4.352 | yes |
| Tl 45 | −0.16 | −60.679 | −56.410 | −4.269 | yes |
| K 28 | 0.10 | −88.098 | −83.832 | −4.266 | yes |
| Cl 14 | 0.13 | −156.046 | −151.775 | −4.271 | yes |
| Cl 15 | 0.53 | −155.418 | −151.654 | −3.764 | yes |
| Cl 16 | 0.73 | −155.725 | −151.595 | −4.130 | yes |
| Sn 36 | 1.39 | −88.535 | −84.524 | −4.011 | yes |
| Sn 37 | 1.45 | −88.573 | −84.605 | −3.968 | yes |
| Cl 17 | 1.56 | −155.943 | −151.865 | −4.078 | yes |
| Au 42 | 2.10 | −101.667 | −97.844 | −3.823 | yes |
| Cl 19 | 2.24 | −155.360 | −151.470 | −3.890 |  |
| Cl 18 | 2.44 | −155.428 | −151.502 | −3.926 |  |
| Sn 38 | 2.68 | −88.560 | −84.769 | −3.791 |  |
| Cl 20 | 2.81 | −155.673 | −151.634 | −4.039 |  |
| Cl 21 | 2.96 | −155.294 | −151.304 | −3.990 |  |
| K 29 | 3.81 | −87.879 | −83.744 | −4.135 |  |
| Cl 22 | 3.86 | −155.144 | −151.534 | −3.610 |  |
| Cl 23 | 4.07 | −155.427 | −151.676 | −3.751 |  |
| Au 43 | 4.32 | −101.070 | −97.403 | −3.666 |  |
| Sn 39 | 4.49 | −88.321 | −84.489 | −3.833 |  |
| Cl 25 | 4.74 | −155.202 | −151.755 | −3.447 |  |
| Cl 24 | 5.34 | −155.067 | −151.425 | −3.642 |  |
| Cl 27 | 5.76 | −155.121 | −151.612 | −3.509 |  |
| Cl 26 | 5.94 | −155.281 | −151.401 | −3.880 |  |
| Sn 40 | 5.99 | −87.885 | −84.403 | −3.482 |  |

The 15 inner atoms' mean shift is −4.210 eV, with a scatter of 0.150 about a slope that, if it went on, would drop 0.99 eV from the middle to a side.

No band edges are taken from this face, since its two sides differ, and its middle holds a field of about 0.2 V/Å, in a slab 12 Å thick. Its own highest filled level lies 5.70 and 6.39 eV under the vacuum below and above.

### The (0 1 −1) face

The slab has 45 atoms in 1 repeat of the crystal, and as cut is 10.4 Å thick. No thicker one was run in DFT.

This is VASP's electrostatic energy of an electron, averaged over planes, on the slab's own zero. Each pair is a height above the slab's middle in Å and the energy in eV.

```
−12.46 3.257; −11.96 3.257; −11.46 3.257; −10.96 3.257; −10.46 3.257; −9.96 3.257; −9.46 3.257; −8.96 3.257; −8.46 3.257; −7.96 3.256; −7.46 3.248; −6.96 3.215; −6.46 3.072; −5.96 2.500; −5.46 0.937; −4.96 −1.311; −4.46 −2.448; −3.96 −3.037; −3.46 −3.834; −2.96 −4.357; −2.46 −4.095; −1.96 −4.131; −1.46 −5.998; −0.96 −6.505; −0.46 −6.483; 0.04 −5.532; 0.54 −3.876; 1.04 −3.961; 1.54 −7.417; 2.04 −8.151; 2.54 −4.450; 3.04 −2.555; 3.54 −1.610; 4.04 −0.416; 4.54 0.971; 5.04 0.646; 5.54 1.155; 6.04 1.938; 6.54 2.087; 7.04 2.112; 7.54 2.115; 8.04 2.115; 8.54 2.115; 9.04 2.114; 9.54 2.114; 10.04 2.114; 10.54 2.113; 11.04 2.113; 11.54 2.113; 12.04 2.113; 12.54 2.113
```

The vacuum level, read 1.5 Å from the cell's edge, is 3.257 eV below the slab and 2.113 above it. It changes by 0.000 eV over the next 0.7 Å inward.

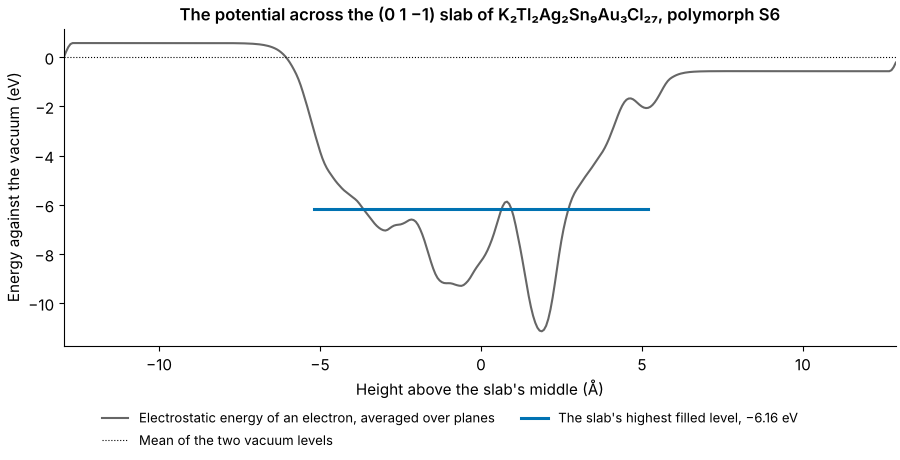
The potential across the (0 1 −1) slab in r²SCAN+rVV10, with the slab's own highest filled level. The step at the cell's edge is the dipole correction.

VASP printed the potential at each atom's core, and the levels at the k-points of the slab's highest filled one and its lowest empty one:

```
 average (electrostatic) potential at core
       1-155.4463       2-155.7515       3-155.4757       4-155.5599       5-156.1567
       6-155.6132       7-155.9907       8-156.0544       9-155.9823      10-156.2039
      11-156.1447      12-156.5594      13-156.0553      14-156.6509      15-156.4227
      16-156.4060      17-156.5502      18-156.3726      19-157.1000      20-157.1959
      21-156.9520      22-156.6266      23-156.3805      24-156.6022      25-156.3869
      26-156.7132      27-156.2176      28 -89.2607      29 -89.3031      30-100.3045
      31-100.6762      32 -88.3719      33 -88.7838      34 -88.6188      35 -89.1599
      36 -89.2901      37 -89.7297      38 -89.4607      39 -89.6356      40 -89.4136
      41-102.4109      42-102.1902      43-102.4044      44 -61.1761      45 -62.2132

 k-point     1 :       0.0000    0.0000    0.0000
  band No.  band energies     occupation 
    227      -3.7650      2.00000
    228      -3.5616      2.00000
    229      -3.4716      2.00000
    230      -1.2861      0.00000
    231      -1.0943      0.00000
    232      -0.7375      0.00000

 k-point     3 :       0.0000    0.5000    0.0000
  band No.  band energies     occupation 
    227      -3.7134      2.00000
    228      -3.5721      2.00000
    229      -3.4912      2.00000
    230      -1.3183      0.00000
    231      -1.1827      0.00000
    232      -0.6801      0.00000
```

The potential at each atom's core, in eV, is compared with that at the same site of the crystal. The atoms marked as inner give the shift between the two zeros, and the others show how far the face's influence reaches.

| Atom | Height (Å) | In the slab | In the crystal | Shift | Inner |
| --- | --- | --- | --- | --- | --- |
| Sn 32 | −5.25 | −88.372 | −84.403 | −3.969 |  |
| Cl 1 | −5.05 | −155.446 | −151.534 | −3.912 |  |
| Cl 2 | −4.71 | −155.751 | −151.450 | −4.302 |  |
| Cl 4 | −4.47 | −155.560 | −151.304 | −4.256 |  |
| Cl 3 | −4.15 | −155.476 | −151.595 | −3.881 |  |
| Cl 5 | −4.03 | −156.157 | −151.865 | −4.292 |  |
| Cl 6 | −3.71 | −155.613 | −151.401 | −4.212 |  |
| Ag 30 | −3.28 | −100.305 | −95.975 | −4.329 |  |
| Cl 7 | −3.27 | −155.991 | −151.755 | −4.236 |  |
| Sn 34 | −3.05 | −88.619 | −84.230 | −4.389 |  |
| Sn 33 | −2.99 | −88.784 | −84.524 | −4.260 |  |
| Cl 8 | −2.70 | −156.054 | −151.531 | −4.523 |  |
| Tl 44 | −2.68 | −61.176 | −56.136 | −5.040 |  |
| Cl 9 | −2.18 | −155.982 | −151.413 | −4.569 |  |
| Sn 35 | −1.98 | −89.160 | −84.605 | −4.555 | yes |
| Au 41 | −1.86 | −102.411 | −97.844 | −4.567 | yes |
| Cl 10 | −1.55 | −156.204 | −151.883 | −4.320 | yes |
| Cl 11 | −1.37 | −156.145 | −151.470 | −4.675 | yes |
| Cl 12 | −1.30 | −156.559 | −151.640 | −4.920 | yes |
| Cl 13 | −1.12 | −156.055 | −151.615 | −4.440 | yes |
| Au 42 | −0.93 | −102.190 | −97.403 | −4.787 | yes |
| Cl 14 | −0.77 | −156.651 | −151.676 | −4.975 | yes |
| Cl 15 | −0.59 | −156.423 | −151.739 | −4.684 | yes |
| Cl 16 | −0.38 | −156.406 | −151.612 | −4.794 | yes |
| Ag 31 | −0.35 | −100.676 | −95.900 | −4.776 | yes |
| Sn 36 | −0.14 | −89.290 | −84.426 | −4.864 | yes |
| Sn 37 | −0.06 | −89.730 | −84.769 | −4.961 | yes |
| Cl 17 | 0.17 | −156.550 | −151.605 | −4.945 | yes |
| Cl 18 | 0.38 | −156.373 | −151.370 | −5.002 | yes |
| Sn 38 | 0.64 | −89.461 | −84.489 | −4.972 | yes |
| Cl 19 | 1.27 | −157.100 | −151.654 | −5.446 | yes |
| Cl 20 | 1.39 | −157.196 | −151.775 | −5.421 | yes |
| K 28 | 1.60 | −89.261 | −83.832 | −5.429 | yes |
| Au 43 | 1.85 | −102.404 | −97.857 | −4.547 |  |
| Cl 21 | 1.87 | −156.952 | −151.634 | −5.318 | yes |
| Sn 39 | 1.89 | −89.636 | −84.514 | −5.122 | yes |
| K 29 | 1.90 | −89.303 | −83.744 | −5.559 |  |
| Cl 22 | 1.93 | −156.627 | −151.657 | −4.969 | yes |
| Cl 23 | 2.18 | −156.381 | −151.425 | −4.956 |  |
| Cl 24 | 2.33 | −156.602 | −151.502 | −5.100 |  |
| Sn 40 | 2.99 | −89.414 | −84.456 | −4.958 |  |
| Cl 25 | 3.03 | −156.387 | −151.398 | −4.989 |  |
| Tl 45 | 3.68 | −62.213 | −56.410 | −5.803 |  |
| Cl 26 | 3.81 | −156.713 | −151.497 | −5.216 |  |
| Cl 27 | 5.20 | −156.218 | −151.321 | −4.896 |  |

The 22 inner atoms' mean shift is −4.906 eV, with a scatter of 0.165 about a slope that, if it went on, would drop 1.06 eV from the middle to a side.

No band edges are taken from this face, since its two sides differ, and its middle holds a field of about 0.2 V/Å, in a slab 10 Å thick. Its own highest filled level lies 6.73 and 5.58 eV under the vacuum below and above.

### The hybrid's correction

A semilocal functional usually puts a crystal's filled levels too high and its gap too narrow. The effect of the hybrid HSE06 is found on a thin slab of 45 atoms cut on (001) and relaxed in PET-MAD, and on the crystal. Each is run in both functionals at one geometry, cutoff (500 eV) and mesh, so that those errors cancel. The slab gives the move of the valence top against the vacuum, and the crystal the change of the gap.

The thin slab in r²SCAN+rVV10, with its cycles, its levels at the two edges and its planar average:

```
       N       E                     dE             d eps       ncg     rms          rms(c)
DAV:   1    -0.729432492303E+03   -0.72943E+03   -0.49032E-03   930   0.515E-01    0.182E-01
DAV:   2    -0.729432398557E+03    0.93746E-04   -0.14965E-03   960   0.220E-01    0.128E-01
DAV:   3    -0.729432163261E+03    0.23530E-03   -0.30651E-04   810   0.189E-01    0.548E-02
DAV:   4    -0.729432158187E+03    0.50747E-05   -0.39884E-04   900   0.745E-02    0.254E-02
DAV:   5    -0.729432153227E+03    0.49593E-05   -0.87200E-06   405   0.356E-02
   1 F= -.72943215E+03 E0= -.72943215E+03  d E =-.505430E-88

 k-point     1 :       0.0000    0.0000    0.0000
  band No.  band energies     occupation 
    227      -3.2318      2.00000
    228      -3.1446      2.00000
    229      -2.4827      2.00000
    230      -0.7771      0.00000
    231      -0.2638      0.00000
    232       0.1360      0.00000

−13.28 2.932; −12.78 2.932; −12.28 2.932; −11.78 2.932; −11.28 2.932; −10.78 2.932; −10.28 2.932; −9.78 2.932; −9.28 2.932; −8.78 2.932; −8.28 2.928; −7.78 2.911; −7.28 2.813; −6.78 2.289; −6.28 −0.072; −5.78 −2.851; −5.28 −3.702; −4.78 −4.586; −4.28 −4.895; −3.78 −4.995; −3.28 −6.818; −2.78 −7.000; −2.28 −3.440; −1.78 −2.487; −1.28 −2.403; −0.78 −3.243; −0.28 −4.350; 0.22 −4.886; 0.72 −4.266; 1.22 −3.599; 1.72 −4.458; 2.22 −5.442; 2.72 −5.349; 3.22 −2.861; 3.72 −3.150; 4.22 −3.591; 4.72 −2.774; 5.22 −2.390; 5.72 −3.108; 6.22 −0.029; 6.72 2.813; 7.22 3.619; 7.72 3.802; 8.22 3.842; 8.72 3.851; 9.22 3.853; 9.72 3.854; 10.22 3.854; 10.72 3.854; 11.22 3.854; 11.72 3.854; 12.22 3.854; 12.72 3.854; 13.22 3.854
```

The crystal in r²SCAN+rVV10:

```
       N       E                     dE             d eps       ncg     rms          rms(c)
DAV:   1    -0.732085029084E+03   -0.73209E+03   -0.92948E+00  3285   0.152E+01    0.633E+00
DAV:   2    -0.732144319941E+03   -0.59291E-01   -0.10592E+00  4320   0.760E+00    0.444E+00
DAV:   3    -0.732177245601E+03   -0.32926E-01   -0.31253E-01  4320   0.443E+00    0.103E+00
DAV:   4    -0.732177411227E+03   -0.16563E-03   -0.95256E-02  4260   0.240E+00    0.607E-01
DAV:   5    -0.732174378886E+03    0.30323E-02   -0.11966E-02  3780   0.125E+00    0.336E-01
DAV:   6    -0.732175258409E+03   -0.87952E-03   -0.14493E-02  4320   0.452E-01    0.174E-01
DAV:   7    -0.732174644865E+03    0.61354E-03   -0.15146E-03  3810   0.357E-01    0.892E-02
DAV:   8    -0.732174433073E+03    0.21179E-03   -0.43410E-04  3720   0.149E-01    0.376E-02
DAV:   9    -0.732174385003E+03    0.48070E-04   -0.55778E-05  2220   0.793E-02    0.159E-02
DAV:  10    -0.732174346138E+03    0.38864E-04   -0.25934E-05  1710   0.659E-02    0.454E-03
DAV:  11    -0.732174333239E+03    0.12899E-04   -0.24458E-05  1710   0.499E-02
   1 F= -.73217433E+03 E0= -.73217433E+03  d E =-.343289E-11

 k-point     2 :       0.5000    0.0000    0.0000
  band No.  band energies     occupation 
    227       0.8443      2.00000
    228       1.0087      2.00000
    229       1.1538      2.00000
    230       3.6372      0.00000
    231       3.9088      0.00000
    232       4.0462      0.00000

 k-point     3 :       0.0000    0.5000    0.0000
  band No.  band energies     occupation 
    227       0.8997      2.00000
    228       1.0083      2.00000
    229       1.1023      2.00000
    230       3.5554      0.00000
    231       3.7307      0.00000
    232       3.9360      0.00000
```

The thin slab in HSE06, with its cycles, its levels at the two edges and its planar average:

```
       N       E                     dE             d eps       ncg     rms          rms(c)
DAV:   1    -0.169341258757E+03   -0.16934E+03   -0.69846E+00   960   0.197E+01    0.599E+00
DAV:   2    -0.169513363274E+03   -0.17210E+00   -0.13097E+00  1050   0.559E+00    0.556E+00
DAV:   3    -0.169452274507E+03    0.61089E-01   -0.12601E-01  1080   0.335E+00    0.409E+00
DAV:   4    -0.169426640928E+03    0.25634E-01   -0.18209E-01   900   0.366E+00    0.152E+00
DAV:   5    -0.169427150795E+03   -0.50987E-03   -0.38499E-02  1050   0.186E+00    0.548E-01
DAV:   6    -0.169428299754E+03   -0.11490E-02   -0.48974E-03  1080   0.572E-01    0.372E-01
DAV:   7    -0.169427884913E+03    0.41484E-03   -0.10002E-03   990   0.426E-01    0.187E-01
DAV:   8    -0.169427714755E+03    0.17016E-03   -0.32007E-03   990   0.555E-01    0.136E-01
DAV:   9    -0.169427775261E+03   -0.60507E-04   -0.94099E-04   990   0.304E-01    0.692E-02
DAV:  10    -0.169427792807E+03   -0.17546E-04   -0.11138E-04   960   0.951E-02    0.586E-02
DAV:  11    -0.169427829924E+03   -0.37117E-04   -0.53199E-05   840   0.483E-02    0.347E-02
DAV:  12    -0.169427849357E+03   -0.19433E-04   -0.27868E-05   660   0.665E-02    0.164E-02
DAV:  13    -0.169427904243E+03   -0.54886E-04   -0.66376E-05   870   0.459E-02    0.131E-02
DAV:  14    -0.169427908426E+03   -0.41831E-05   -0.61629E-06   480   0.256E-02
   1 F= -.16942791E+03 E0= -.16942791E+03  d E =-.252957E-43

 k-point     1 :       0.0000    0.0000    0.0000
  band No.  band energies     occupation 
    227      -3.6098      2.00000
    228      -3.4786      2.00000
    229      -2.8026      2.00000
    230      -0.5097      0.00000
    231      -0.0265      0.00000
    232       0.3936      0.00000

−13.28 2.913; −12.78 2.912; −12.28 2.912; −11.78 2.912; −11.28 2.912; −10.78 2.911; −10.28 2.911; −9.78 2.910; −9.28 2.909; −8.78 2.908; −8.28 2.903; −7.78 2.884; −7.28 2.783; −6.78 2.257; −6.28 −0.107; −5.78 −2.889; −5.28 −3.742; −4.78 −4.625; −4.28 −4.925; −3.78 −5.016; −3.28 −6.833; −2.78 −7.012; −2.28 −3.455; −1.78 −2.512; −1.28 −2.428; −0.78 −3.262; −0.28 −4.362; 0.22 −4.897; 0.72 −4.280; 1.22 −3.607; 1.72 −4.452; 2.22 −5.426; 2.72 −5.331; 3.22 −2.840; 3.72 −3.122; 4.22 −3.551; 4.72 −2.725; 5.22 −2.341; 5.72 −3.062; 6.22 0.012; 6.72 2.845; 7.22 3.648; 7.72 3.830; 8.22 3.869; 8.72 3.877; 9.22 3.879; 9.72 3.879; 10.22 3.879; 10.72 3.879; 11.22 3.879; 11.72 3.879; 12.22 3.879; 12.72 3.879; 13.22 3.879
```

The crystal in HSE06:

```
       N       E                     dE             d eps       ncg     rms          rms(c)
DAV:   1    -0.169872683711E+03   -0.16987E+03   -0.68463E+00  3840   0.198E+01    0.593E+00
DAV:   2    -0.170042396623E+03   -0.16971E+00   -0.12967E+00  4200   0.571E+00    0.550E+00
DAV:   3    -0.169981874249E+03    0.60522E-01   -0.12245E-01  4320   0.339E+00    0.406E+00
DAV:   4    -0.169959089755E+03    0.22784E-01   -0.16690E-01  3840   0.343E+00    0.159E+00
DAV:   5    -0.169959309526E+03   -0.21977E-03   -0.30145E-02  4080   0.168E+00    0.578E-01
DAV:   6    -0.169960483887E+03   -0.11744E-02   -0.42321E-03  4320   0.633E-01    0.387E-01
DAV:   7    -0.169959886003E+03    0.59788E-03   -0.12449E-03  3480   0.524E-01    0.176E-01
DAV:   8    -0.169959586306E+03    0.29970E-03   -0.21820E-03  3240   0.588E-01    0.152E-01
DAV:   9    -0.169959750566E+03   -0.16426E-03   -0.18546E-03  3960   0.275E-01    0.769E-02
DAV:  10    -0.169959722855E+03    0.27711E-04   -0.15027E-04  3300   0.986E-02    0.682E-02
DAV:  11    -0.169959706138E+03    0.16718E-04   -0.95617E-05  2940   0.785E-02    0.340E-02
DAV:  12    -0.169959705735E+03    0.40260E-06   -0.41567E-05  2880   0.303E-02
   1 F= -.16995971E+03 E0= -.16995971E+03  d E =-.385518-106

 k-point     2 :       0.5000    0.0000    0.0000
  band No.  band energies     occupation 
    227       0.5094      2.00000
    228       0.6416      2.00000
    229       0.8432      2.00000
    230       3.9040      0.00000
    231       4.1969      0.00000
    232       4.3596      0.00000

 k-point     3 :       0.0000    0.5000    0.0000
  band No.  band energies     occupation 
    227       0.5416      2.00000
    228       0.6818      2.00000
    229       0.7849      2.00000
    230       3.8210      0.00000
    231       4.0153      0.00000
    232       4.2417      0.00000
```

| eV | r²SCAN+rVV10 | HSE06 |
| --- | --- | --- |
| Slab (1×1×1): vacuum level | 3.393 | 3.396 |
| Slab: highest filled level | −2.483 | −2.803 |
| Slab: their difference | 5.876 | 6.199 |
| Crystal (2×2×1): highest filled level | 1.154 | 0.843 |
| Crystal: lowest empty level | 3.555 | 3.821 |
| Crystal: gap on that mesh | 2.401 | 2.978 |

HSE06 changes the ionisation energy by 6.199 − 5.876 = +0.323 eV, and the gap by +0.577 eV, to 2.91. The electron affinity therefore changes by −0.254 eV. These changes are applied to every face, which assumes that the thin slab's levels respond as the crystal's do. As a test, the thin slab's own gap goes from 1.706 to 2.293 eV, a change that differs from the crystal's by 0.010 eV. That is taken as the error of the shift, though it tests the gap and not the valence top alone.

### The alignment

| Face | Ionisation energy, r²SCAN+rVV10 (eV) | Electron affinity (eV) | Ionisation energy, shifted by HSE06 (eV) | Electron affinity (eV) |
| --- | --- | --- | --- | --- |
| (100) | 6.53 | 4.19 | 6.85 | 3.94 |

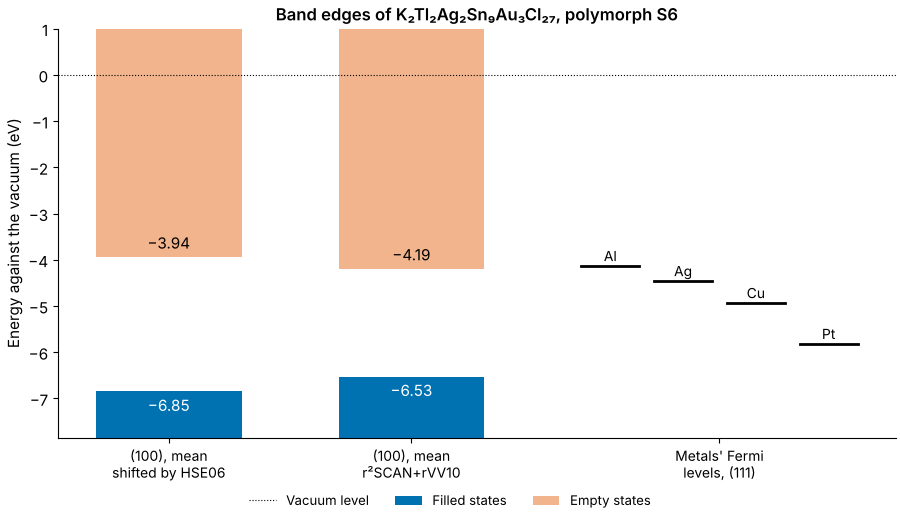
The band edges against the vacuum, face by face, beside the Fermi levels of metals as calculated in r²SCAN+rVV10. A mean is that of a slab's two unlike sides.

In r²SCAN+rVV10 the (100) slab has no state as much as 0.15 eV inside the crystal's gap, on its k-mesh.

By the Schottky–Mott rule a metal of work function Φ has a barrier of Φ less the affinity for electrons, and of the ionisation energy less Φ for holes. A negative barrier means that carriers spill in. Real interfaces have states of their own, which draw the barriers toward a common value. The metals' work functions come from (111) slabs, calculated in r²SCAN+rVV10 by the same method. For each, the Fermi level and the planar average were:

```
Al, 9 layers, 20×20×1 mesh

 E-fermi :   4.0038     XC(G=0):  -7.6679     alpha+bet : -9.9940

−14.64 8.146; −13.14 8.146; −11.64 8.032; −10.14 3.371; −8.64 −3.695; −7.14 −11.490; −5.64 3.044; −4.14 −6.661; −2.64 −9.401; −1.14 3.188; 0.36 −9.142; 1.86 −6.858; 3.36 3.047; 4.86 −11.383; 6.36 −4.547; 7.86 2.814; 9.36 −13.411; 10.86 7.278; 12.36 8.130; 13.86 8.147; 15.36 8.145
```

So Al has 8.146 − (4.004) = 4.14 eV.

```
Ag, 9 layers, 20×20×1 mesh

 E-fermi :   3.0705     XC(G=0):  -8.9833     alpha+bet : -6.3007

−15.12 7.538; −13.62 7.537; −12.12 7.489; −10.62 5.384; −9.12 −10.134; −7.62 −4.396; −6.12 2.654; −4.62 −13.264; −3.12 0.235; −1.62 −0.237; −0.12 −13.071; 1.38 2.918; 2.88 −5.026; 4.38 −9.917; 5.88 3.656; 7.38 −9.875; 8.88 −4.741; 10.38 3.585; 11.88 7.450; 13.38 7.536; 14.88 7.538
```

So Ag has 7.538 − (3.070) = 4.47 eV.

```
Cu, 10 layers, 22×22×1 mesh

 E-fermi :   1.7365     XC(G=0):  -9.4817     alpha+bet : -7.3724

−14.81 6.679; −13.31 6.674; −11.81 6.627; −10.31 4.255; −8.81 −5.879; −7.31 −8.695; −5.81 −1.137; −4.31 0.255; −2.81 −7.567; −1.31 −7.301; 0.19 0.661; 1.69 −1.623; 3.19 −9.003; 4.69 −5.147; 6.19 1.355; 7.69 −3.765; 9.19 −9.046; 10.69 5.743; 12.19 6.656; 13.69 6.675; 15.19 6.680
```

So Cu has 6.679 − (1.736) = 4.94 eV.

```
Pt, 9 layers, 20×20×1 mesh

 E-fermi :   4.3449     XC(G=0): -10.1580     alpha+bet : -9.2344

−14.69 10.172; −13.19 10.170; −11.69 10.127; −10.19 6.765; −8.69 −10.223; −7.19 −10.721; −5.69 3.965; −4.19 −12.144; −2.69 −10.215; −1.19 3.995; 0.31 −12.902; 1.81 −9.117; 3.31 3.831; 4.81 −13.684; 6.31 −8.427; 7.81 4.113; 9.31 −14.334; 10.81 9.616; 12.31 10.164; 13.81 10.171; 15.31 10.172
```

So Pt has 10.172 − (4.345) = 5.83 eV.

The barriers are those on (100), as the mean of its two sides, in the HSE06-shifted levels, whose ionisation energy is 6.85 eV and affinity 3.94 eV.

| Metal | Φ on (111) (eV) | Barrier for electrons (eV) | Barrier for holes (eV) |
| --- | --- | --- | --- |
| Al | 4.14 | 0.20 | 2.71 |
| Ag | 4.47 | 0.53 | 2.38 |
| Cu | 4.94 | 1.00 | 1.91 |
| Pt | 5.83 | 1.89 | 1.02 |

### Result

On (100), the lowest of the faces that give band edges in DFT, the ionisation energy is 6.85 ± 0.14 eV and the electron affinity 3.94 ± 0.14 eV in the HSE06-shifted levels, with a gap of 2.91 eV. These are the means of its two unlike sides. The error in eV is 0.129 for the inner cores' scatter, 0.015 for the field inside, 0.039 for the last step of the relaxation, 0.003 for the mesh and 0.010 for the hybrid's shift, which combine as √(0.129² + 0.015² + 0.039² + 0.003² + 0.010²) = 0.136, and leaves out the functional's own. In r²SCAN+rVV10 they are 6.53 and 4.19 eV, which shows how much the functional matters.

By the Schottky–Mott rule, which ignores the interface's own states, the barrier for electrons from Al is 0.20 eV, and that for holes from Pt is 1.02 eV. Water's redox levels weren't simulated, so nothing is claimed about splitting it.

### Limits

The faces are clean and in vacuum. Water, adsorbates or another termination add dipoles, which would move these levels. Spin–orbit coupling is left out, and would move an edge that lies on a heavy element. (001) gives no band edges, since its two sides differ, and its middle holds a field of about 0.2 V/Å, in a slab 12 Å thick. (0 1 −1) gives no band edges, since its two sides differ, and its middle holds a field of about 0.2 V/Å, in a slab 10 Å thick.

HSE06's shift comes from a thin slab of (001), a face whose full slab holds an electric field, so it is less sure on the other faces than the ± says.

## Adsorption of small molecules on K₂Tl₂Ag₂Sn₉Au₃Cl₂₇, polymorph S6

### Set-up

The slabs are cut from polymorph S6, as DFT relaxed it. Its indices are those of the surface energies.

The adsorption energy is E = E_both − E_slab − E_molecule, which is negative where the molecule binds. It bears on how the crystal takes to air, and on its use as a sensor or a catalyst.

The face is (001), on its best cut. It is the upper side of the (001) slab, whose other side differs and isn't searched. It is in a slab of 45 atoms whose surface cell is 10.21 by 10.57 Å at 100.2°, with one molecule in it. The sites are searched in PET-MAD, an open machine-learned potential trained on r²SCAN, with the D3 dispersion correction added. In each try the molecule is turned at random, lowered at a random place until it touches, and relaxed together with 16 of the slab's atoms. Those over 4 Å under the top are held. Water is also started split, as OH and H. A molecule counts as split if its own bonds have changed. After each try the molecule is taken away and the face relaxed again. If that lies over 0.05 eV under the clean face, the molecule has also set off a change of the face, and E_slab is the changed face's energy. A try doesn't count if it gains over 6 eV, if it only swaps an H with the slab, or if the molecule or a piece of it ends over 4.5 Å from the slab.

### The search

PET-MAD returned −166.9754 eV for the clean slab, and the following for the molecules alone.

| Molecule | Energy (eV) | Bonds (Å) |
| --- | --- | --- |
| H₂O | −15.3019 | O–H 0.96, O–H 0.96 |
| CO₂ | −24.7570 | C–O 1.16, C–O 1.16 |
| CO | −16.0395 | O–C 1.13 |
| NH₃ | −20.7768 | N–H 1.01, N–H 1.01, N–H 1.01 |

#### H₂O

The contacts are the shortest distance from each of the molecule's elements to the slab, and name the molecule's atom first. The height is its mean above the face's outermost atom.

| Started | Ended | Energy (eV) | E_slab (eV) | Adsorption energy (eV) | Its bonds (Å) | Closest contacts (Å) | Height (Å) | Face's largest move (Å) | Counts |
| --- | --- | --- | --- | --- | --- | --- | --- | --- | --- |
| split | whole | −182.8795 | −166.9754 | −0.602 | O–H 0.96, O–H 0.96 | O–K 2.70, H–Cl 2.74 | 0.00 | 0.21 | yes |
| whole | whole | −182.8750 | −166.9754 | −0.598 | O–H 0.96, O–H 0.96 | O–K 2.68, H–Cl 2.72 | 0.02 | 0.27 | yes |
| whole | whole | −182.8728 | −166.9754 | −0.595 | O–H 0.96, O–H 0.96 | H–Cl 2.68, O–K 2.68 | −0.06 | 0.17 | yes |
| split | whole | −182.8726 | −166.9754 | −0.595 | O–H 0.96, O–H 0.96 | O–K 2.69, H–Cl 2.76 | 0.01 | 0.19 | yes |
| whole | whole | −182.8298 | −166.9754 | −0.552 | O–H 0.96, O–H 0.97 | H–Cl 2.56, O–K 2.75 | −0.13 | 0.28 | yes |
| whole | whole | −182.7752 | −166.9754 | −0.498 | O–H 0.96, O–H 0.96 | O–K 2.72, H–Cl 2.91 | 0.34 | 0.15 | yes |
| split | whole | −182.7370 | −166.9754 | −0.460 | O–H 0.96, O–H 0.98 | H–Cl 2.28, O–Sn 2.53 | 0.50 | 1.01 | yes |
| split | whole | −182.7338 | −166.9754 | −0.456 | O–H 0.96, O–H 0.96 | H–Cl 2.62, O–K 2.72 | 0.65 | 0.19 | yes |
| split | whole | −182.7201 | −166.9754 | −0.443 | O–H 0.96, O–H 0.97 | H–Cl 2.28, O–Sn 2.55 | 0.43 | 1.03 | yes |
| whole | whole | −182.6321 | −166.9754 | −0.355 | O–H 0.96, O–H 0.96 | H–Cl 2.68, O–Sn 2.74 | 1.65 | 0.20 | yes |
| whole | whole | −182.6250 | −166.9754 | −0.348 | O–H 0.96, O–H 0.96 | H–Cl 2.48, O–Sn 2.79 | 1.39 | 0.56 | yes |
| whole | whole | −182.6223 | −166.9754 | −0.345 | O–H 0.96, O–H 0.97 | H–Cl 2.43, O–Sn 2.79 | 1.41 | 0.77 | yes |
| whole | whole | −182.5742 | −166.9754 | −0.297 | O–H 0.96, O–H 0.96 | H–Cl 2.55, O–Sn 2.84 | 1.37 | 0.16 | yes |
| whole | whole | −182.5726 | −166.9754 | −0.295 | O–H 0.96, O–H 0.96 | H–Cl 2.53, O–Sn 2.88 | 1.67 | 0.22 | yes |
| whole | whole | −182.5314 | −166.9754 | −0.254 | O–H 0.96, O–H 0.97 | H–Cl 2.41, O–Au 3.04 | 0.89 | 0.27 | yes |
| split | whole | −182.4850 | −166.9754 | −0.208 | O–H 0.96, O–H 1.00 | H–Cl 1.97, O–Sn 2.36 | 1.27 | 1.13 | yes, though still falling |
| whole | whole | −182.4772 | −166.9754 | −0.200 | O–H 0.96, O–H 0.96 | H–Cl 2.84, O–Cl 3.55 | 0.64 | 0.28 | yes |
| whole | whole | −182.4707 | −166.9754 | −0.193 | O–H 0.96, O–H 0.96 | H–Cl 2.68, O–Cl 3.54 | 1.18 | 0.13 | yes |
| whole | whole | −182.4052 | −166.9754 | −0.128 | O–H 0.96, O–H 0.96 | H–Cl 2.66, O–Cl 3.46 | 2.54 | 0.09 | yes |
| whole | whole | −182.3991 | −166.9754 | −0.122 | O–H 0.96, O–H 0.96 | H–Cl 2.68, O–Cl 3.63 | 3.20 | 0.06 | yes |
| split | split | −182.2702 | −166.9754 | 0.007 | O–H 0.96 | H–Cl 1.39, O–Sn 2.03 | −1.27 | 2.36 | yes |
| split | split | −181.9463 | −166.9754 | 0.331 | O–H 0.97 | H–Cl 1.30, O–Au 2.12 | −1.31 | 2.72 | yes |
| split | split | −181.5160 | −166.9754 | 0.761 | O–H 0.96 | H–Cl 1.29, O–Sn 1.98 | 0.04 | 2.98 | yes, though still falling |
| split | split | −181.0506 | −166.9754 | 1.227 | O–H 0.97 | H–Au 1.60, O–Sn 2.06 | −3.33 | 0.69 | yes |
| split | split | −180.9092 | −166.9754 | 1.368 | O–H 0.96 | H–Au 1.67, O–Sn 1.98 | −0.65 | 1.07 | yes |
| split | split | −180.4286 | −166.9754 | 1.849 | O–H 0.96 | H–Au 1.60, O–Sn 1.99 | 0.74 | 0.86 | yes |
| split | split | −179.0075 | −166.9754 | 3.270 | O–H 0.96 | H–Sn 1.69, O–K 2.58 | 0.20 | 1.23 | yes, though still falling |
| split | split | −178.7752 | −166.9754 | 3.502 | O–H 0.99 | O–Cl 1.69, H–Sn 1.71 | −2.26 | 2.11 | yes |

#### CO₂

| Started | Ended | Energy (eV) | E_slab (eV) | Adsorption energy (eV) | Its bonds (Å) | Closest contacts (Å) | Height (Å) | Face's largest move (Å) | Counts |
| --- | --- | --- | --- | --- | --- | --- | --- | --- | --- |
| whole | whole | −192.2510 | −166.9754 | −0.519 | C–O 1.15, C–O 1.17 | O–K 2.83, C–Cl 3.44 | 0.51 | 0.12 | yes |
| whole | whole | −192.2449 | −166.9754 | −0.512 | C–O 1.16, C–O 1.16 | O–K 2.85, C–Cl 3.52 | 0.64 | 0.15 | yes |
| whole | whole | −192.2231 | −166.9754 | −0.491 | C–O 1.16, C–O 1.16 | O–K 2.83, C–Cl 3.37 | 0.53 | 0.15 | yes |
| whole | whole | −192.2221 | −166.9754 | −0.490 | C–O 1.16, C–O 1.16 | O–K 2.83, C–Cl 3.40 | 0.53 | 0.11 | yes |
| whole | whole | −192.1934 | −166.9754 | −0.461 | C–O 1.15, C–O 1.16 | O–K 2.83, C–Cl 3.23 | 1.16 | 0.10 | yes |
| whole | whole | −192.0576 | −166.9754 | −0.325 | C–O 1.16, C–O 1.16 | O–Cl 3.49, C–Cl 3.50 | 0.89 | 0.09 | yes |
| whole | whole | −192.0541 | −166.9754 | −0.322 | C–O 1.16, C–O 1.16 | O–Cl 3.39, C–Cl 3.51 | 2.06 | 0.10 | yes |
| whole | whole | −192.0531 | −166.9754 | −0.321 | C–O 1.16, C–O 1.16 | C–Cl 3.38, O–Cl 3.46 | 1.35 | 0.19 | yes |
| whole | whole | −192.0382 | −166.9754 | −0.306 | C–O 1.16, C–O 1.16 | O–Sn 3.26, C–Cl 3.57 | 2.41 | 0.14 | yes |
| whole | whole | −192.0296 | −166.9754 | −0.297 | C–O 1.16, C–O 1.16 | O–Cl 3.41, C–Cl 3.48 | 3.24 | 0.15 | yes |
| whole | whole | −192.0293 | −166.9754 | −0.297 | C–O 1.16, C–O 1.16 | C–Cl 3.23, O–Cl 3.40 | 2.50 | 0.08 | yes |
| whole | whole | −192.0124 | −166.9754 | −0.280 | C–O 1.16, C–O 1.16 | C–Cl 3.56, O–Cl 3.60 | 3.09 | 0.11 | yes |
| whole | whole | −191.9929 | −166.9754 | −0.261 | C–O 1.16, C–O 1.16 | C–Cl 3.35, O–Cl 3.48 | 2.95 | 0.13 | yes |
| whole | whole | −191.9888 | −166.9754 | −0.256 | C–O 1.16, C–O 1.16 | C–Cl 3.51, O–Cl 3.54 | 3.30 | 0.08 | yes |

#### CO

| Started | Ended | Energy (eV) | E_slab (eV) | Adsorption energy (eV) | Its bonds (Å) | Closest contacts (Å) | Height (Å) | Face's largest move (Å) | Counts |
| --- | --- | --- | --- | --- | --- | --- | --- | --- | --- |
| whole | whole | −183.2814 | −166.9754 | −0.267 | O–C 1.12 | C–K 3.13, O–Cl 3.95 | 0.63 | 0.08 | yes |
| whole | whole | −183.2395 | −166.9754 | −0.225 | O–C 1.13 | O–K 3.15, C–Cl 3.55 | 0.42 | 0.06 | yes |
| whole | whole | −183.2321 | −166.9754 | −0.217 | O–C 1.12 | C–K 3.27, O–Cl 3.81 | 1.12 | 0.09 | yes |
| whole | whole | −183.2284 | −166.9754 | −0.214 | O–C 1.13 | O–K 3.33, C–Cl 3.61 | 0.52 | 0.14 | yes |
| whole | whole | −183.1521 | −166.9754 | −0.137 | O–C 1.12 | C–Cl 3.40, O–Cl 3.76 | 2.13 | 0.10 | yes |
| whole | whole | −183.1489 | −166.9754 | −0.134 | O–C 1.13 | O–Cl 3.57, C–Cl 3.62 | 0.65 | 0.11 | yes |
| whole | whole | −183.1464 | −166.9754 | −0.132 | O–C 1.13 | C–Cl 3.54, O–Cl 3.73 | 3.32 | 0.16 | yes |
| whole | whole | −183.1406 | −166.9754 | −0.126 | O–C 1.13 | O–Cl 3.56, C–Cl 3.61 | 1.60 | 0.09 | yes |
| whole | whole | −183.1402 | −166.9754 | −0.125 | O–C 1.13 | C–Cl 3.65, O–Cl 3.81 | 2.47 | 0.11 | yes |
| whole | whole | −183.1360 | −166.9754 | −0.121 | O–C 1.12 | C–Cl 3.56, O–Cl 3.65 | 2.94 | 0.10 | yes |
| whole | whole | −183.1178 | −166.9754 | −0.103 | O–C 1.13 | C–Cl 3.50, O–Cl 3.62 | 2.76 | 0.13 | yes |
| whole | whole | −183.1174 | −166.9754 | −0.103 | O–C 1.13 | C–Cl 3.49, O–Cl 3.66 | 1.78 | 0.20 | yes |
| whole | whole | −183.1135 | −166.9754 | −0.099 | O–C 1.13 | C–Cl 3.60, O–Cl 3.66 | 3.14 | 0.09 | yes |
| whole | whole | −183.1021 | −166.9754 | −0.087 | O–C 1.13 | C–Cl 3.49, O–Cl 3.55 | 3.21 | 0.07 | yes |

#### NH₃

| Started | Ended | Energy (eV) | E_slab (eV) | Adsorption energy (eV) | Its bonds (Å) | Closest contacts (Å) | Height (Å) | Face's largest move (Å) | Counts |
| --- | --- | --- | --- | --- | --- | --- | --- | --- | --- |
| whole | whole | −188.4443 | −166.9754 | −0.692 | N–H 1.01, N–H 1.01, N–H 1.02 | N–Sn 2.45, H–Cl 2.48 | 0.66 | 1.05 | yes |
| whole | whole | −188.3718 | −166.9754 | −0.620 | N–H 1.01, N–H 1.01, N–H 1.02 | N–K 2.81, H–Cl 2.89 | 0.31 | 0.19 | yes |
| whole | whole | −188.3226 | −166.9754 | −0.570 | N–H 1.01, N–H 1.01, N–H 1.01 | H–Cl 2.74, N–K 2.87 | 0.33 | 0.23 | yes |
| whole | whole | −188.3202 | −166.9754 | −0.568 | N–H 1.01, N–H 1.01, N–H 1.01 | H–Cl 2.65, N–K 2.88 | 0.27 | 0.22 | yes |
| whole | whole | −188.2705 | −166.9754 | −0.518 | N–H 1.01, N–H 1.01, N–H 1.02 | H–Cl 2.75, N–K 2.87 | 0.06 | 0.90 | yes, though still falling |
| whole | whole | −188.2578 | −166.9754 | −0.506 | N–H 1.01, N–H 1.01, N–H 1.01 | N–Sn 2.66, H–Cl 2.98 | 1.79 | 0.33 | yes, though still falling |
| whole | whole | −188.2458 | −166.9754 | −0.494 | N–H 1.01, N–H 1.01, N–H 1.01 | N–Sn 2.64, H–Cl 2.72 | 1.58 | 0.86 | yes |
| whole | whole | −188.0232 | −166.9754 | −0.271 | N–H 1.01, N–H 1.01, N–H 1.01 | H–Cl 2.69, N–K 3.50 | 0.22 | 0.20 | yes |
| whole | whole | −187.9480 | −166.9754 | −0.196 | N–H 1.01, N–H 1.01, N–H 1.01 | H–Cl 2.74, N–Sn 3.59 | 2.24 | 0.23 | yes |
| whole | whole | −187.9406 | −166.9754 | −0.188 | N–H 1.01, N–H 1.01, N–H 1.01 | H–Cl 2.88, N–Cl 3.68 | 2.29 | 0.19 | yes |
| whole | whole | −187.9303 | −166.9754 | −0.178 | N–H 1.01, N–H 1.01, N–H 1.01 | H–Cl 2.81, N–Cl 3.70 | 2.15 | 0.22 | yes |
| whole | whole | −187.9006 | −166.9754 | −0.148 | N–H 1.01, N–H 1.01, N–H 1.01 | H–Cl 3.03, N–Cl 3.49 | 2.83 | 0.07 | yes |
| whole | whole | −187.8897 | −166.9754 | −0.138 | N–H 1.01, N–H 1.01, N–H 1.01 | H–Cl 3.04, N–Cl 3.62 | 1.64 | 0.10 | yes |
| whole | whole | −187.8539 | −166.9754 | −0.102 | N–H 1.01, N–H 1.01, N–H 1.01 | H–Cl 3.26, N–Cl 3.76 | 3.28 | 0.13 | yes |

For the most strongly bound try, NH₃, E = −188.4443 − (−166.9754) − (−20.7768) = −0.692 eV.

### The check in DFT

These lowest tries are run as they are in r²SCAN+rVV10, with a dipole correction, a 600 eV cutoff and a 2×2×1 mesh. Forces remain, since DFT relaxes nothing here and the held atoms never moved. For the clean slab VASP printed:

```
       N       E                     dE             d eps       ncg     rms          rms(c)
DAV:   1    -0.729508611308E+03   -0.72951E+03   -0.94346E+00  3568   0.174E+01    0.747E+00
DAV:   2    -0.729583472521E+03   -0.74861E-01   -0.11450E+00  4352   0.785E+00    0.458E+00
DAV:   3    -0.729617380472E+03   -0.33908E-01   -0.24134E-01  4128   0.418E+00    0.156E+00
DAV:   4    -0.729629770852E+03   -0.12390E-01   -0.12730E-01  4320   0.196E+00    0.595E-01
DAV:   5    -0.729626362235E+03    0.34086E-02   -0.11735E-02  3584   0.137E+00    0.351E-01
DAV:   6    -0.729627215519E+03   -0.85328E-03   -0.15108E-02  4048   0.458E-01    0.165E-01
DAV:   7    -0.729626950443E+03    0.26508E-03   -0.17358E-03  3496   0.353E-01    0.104E-01
DAV:   8    -0.729626797569E+03    0.15287E-03   -0.56293E-04  2944   0.188E-01    0.442E-02
DAV:   9    -0.729626802009E+03   -0.44401E-05   -0.10186E-04  1864   0.148E-01
   1 F= -.72962680E+03 E0= -.72962680E+03  d E =-.104223E-39

  FREE ENERGIE OF THE ION-ELECTRON SYSTEM (eV)
  ---------------------------------------------------
  free  energy   TOTEN  =      -729.62680201 eV

  energy  without entropy=     -729.62680201  energy(sigma->0) =     -729.62680201

 dipolmoment           0.000000      0.000000      0.519690 electrons x Angstroem
```

With NH₃:

```
       N       E                     dE             d eps       ncg     rms          rms(c)
DAV:   1    -0.750561022034E+03   -0.75056E+03   -0.96886E+00  3704   0.161E+01    0.675E+00
DAV:   2    -0.750626716723E+03   -0.65695E-01   -0.10355E+00  4448   0.799E+00    0.490E+00
DAV:   3    -0.750667305288E+03   -0.40589E-01   -0.32041E-01  4360   0.415E+00    0.753E-01
DAV:   4    -0.750670636103E+03   -0.33308E-02   -0.92334E-02  4472   0.242E+00    0.458E-01
DAV:   5    -0.750669638602E+03    0.99750E-03   -0.11938E-02  3920   0.958E-01    0.372E-01
DAV:   6    -0.750670112058E+03   -0.47346E-03   -0.62094E-03  3896   0.394E-01    0.253E-01
DAV:   7    -0.750669610412E+03    0.50165E-03   -0.19293E-03  3488   0.262E-01    0.114E-01
DAV:   8    -0.750669479461E+03    0.13095E-03   -0.59272E-04  3160   0.222E-01    0.512E-02
DAV:   9    -0.750669508577E+03   -0.29116E-04   -0.31236E-04  2616   0.108E-01
   1 F= -.75066951E+03 E0= -.75066951E+03  d E =-.176700-109

  FREE ENERGIE OF THE ION-ELECTRON SYSTEM (eV)
  ---------------------------------------------------
  free  energy   TOTEN  =      -750.66950858 eV

  energy  without entropy=     -750.66950858  energy(sigma->0) =     -750.66950858

 dipolmoment           0.000000      0.000000      0.227499 electrons x Angstroem

 POSITION                                       TOTAL-FORCE (eV/Angst)
 -----------------------------------------------------------------------------------
      6.24956      1.59059     20.84962        -0.035089     -0.062908      0.021278
      7.76138      1.89466     21.43266         0.089922     -0.060462      0.122349
      6.66771      3.12045     21.34239        -0.048704      0.106660      0.093462
      6.99902      2.27879     20.89173         0.023413      0.030052     -0.251608
      0.84626      2.50622      8.02250        -0.065530     -0.105787      0.029108
      6.16000      5.94628      8.31021         0.026610      0.062054      0.024742
      3.11534      7.68118      8.66489         0.017694     -0.008256      0.003933
      0.57410      9.88832      9.17183        -0.042648      0.041030      0.018238
      8.50071      7.24445     10.76539        -0.029248     -0.068740     -0.028692
      1.22179      5.52594     10.97589        -0.041000      0.029527      0.030498
      5.06774      2.69012     11.15942         0.079889     -0.123333      0.037484
      1.38553      2.02474     11.48983         0.002184     -0.044146     -0.067902
      4.68539      6.35296     11.51265         0.066513      0.073510     -0.086240
      2.97560      9.60103     12.43188         0.038969      0.023177     -0.113530
      8.40923      4.15585     12.61843         0.092691      0.053055     -0.228277
      6.80215      9.17749     13.25002         0.041184     -0.069833     -0.403313
      0.06131      8.32482     13.68962        -0.214054      0.056419     -0.401385
      6.81829      1.57428     14.22677        -0.039921      0.001591     -0.325187
      3.07046      1.64898     14.62169         0.010654      0.054021     -0.073856
      2.07623      5.47004     14.82953         0.025892     -0.156483     -0.194661
      6.92974      6.57147     15.65269        -0.045918     -0.098330     -0.086046
      9.08648      3.62339     16.54340         0.078240      0.051028     -0.122972
      7.95332     10.03216     16.33973         0.000092     -0.009934     -0.026818
      4.56976      3.68375     16.99367         0.002073      0.116199     -0.026393
     -0.03907      7.16883     17.09897        -0.007547      0.016872     -0.051487
      3.48736      7.02482     18.26882         0.023159      0.000816     -0.040500
      2.29955      1.26590     18.15112        -0.070647      0.000772      0.043512
      7.11726      5.02219     19.19669         0.004976      0.087685     -0.018747
      6.22493      9.27378     19.11150        -0.035010     -0.072699     -0.026706
      3.03195      9.93817     20.46850         0.018812      0.004994     -0.083823
     -0.26057      2.82982     19.91699         0.052853      0.026350     -0.015332
     -0.11735      1.79721     14.19251        -0.003526      0.081391      0.195955
      1.51742      4.46755     17.89751         0.021193     -0.007540      0.030207
      1.18081      8.13837     11.05322         0.039686      0.000989      0.028911
      8.40369      6.55825     13.51102        -0.060756      0.098128      0.193255
      0.46798      0.76614      9.65583        -0.016942      0.035333      0.042100
      5.33244      7.79372      9.65682         0.042730     -0.055748      0.082711
      9.08970      4.85216     10.23538        -0.019316      0.025711      0.122089
      6.56517      0.84961     11.86527         0.006024     -0.030752      0.084216
      1.59419      7.74397     15.48472         0.266859      0.105069      0.473301
      6.02031      8.85176     15.54692        -0.064931      0.065919      0.468907
      4.19163      1.30350     16.75780         0.340550     -0.262140      0.051004
      7.88540      2.84115     18.67776        -0.181969     -0.120597      0.105741
      4.51387      7.96379     20.37552        -0.019972     -0.019469      0.053944
      6.48562     10.11519     10.20260        -0.134993      0.049297      0.006612
      3.49486      9.33759     16.24315        -0.013985      0.118503      0.039776
      6.68894      0.77634     17.70049        -0.163461     -0.061637     -0.047530
      3.39560      4.35001      9.12310        -0.013450      0.069302      0.104487
      5.12048      4.35803     13.93185        -0.044248     -0.046660      0.213186
 -----------------------------------------------------------------------------------
    total drift:                                0.013142     -0.003339      0.023937
```

For NH₃ alone:

```
  FREE ENERGIE OF THE ION-ELECTRON SYSTEM (eV)
  ---------------------------------------------------
  free  energy   TOTEN  =       -20.19720939 eV

  energy  without entropy=      -20.19720939  energy(sigma->0) =      -20.19720939
```

So E = −750.6695 − (−729.6268) − (−20.1972) = −0.845 eV, against PET-MAD's −0.692. The largest force on the molecule's atoms is 0.25 eV/Å.

With H₂O:

```
       N       E                     dE             d eps       ncg     rms          rms(c)
DAV:   1    -0.745179984904E+03   -0.74518E+03   -0.96700E+00  3720   0.158E+01    0.668E+00
DAV:   2    -0.745246899577E+03   -0.66915E-01   -0.10220E+00  4432   0.773E+00    0.499E+00
DAV:   3    -0.745284413710E+03   -0.37514E-01   -0.26019E-01  4320   0.335E+00    0.148E+00
DAV:   4    -0.745292347831E+03   -0.79341E-02   -0.76522E-02  4448   0.165E+00    0.482E-01
DAV:   5    -0.745290849937E+03    0.14979E-02   -0.92070E-03  3816   0.102E+00    0.304E-01
DAV:   6    -0.745291413588E+03   -0.56365E-03   -0.75126E-03  3936   0.385E-01    0.180E-01
DAV:   7    -0.745290968660E+03    0.44493E-03   -0.12389E-03  3096   0.309E-01    0.857E-02
DAV:   8    -0.745290765281E+03    0.20338E-03   -0.50063E-04  2712   0.181E-01    0.188E-02
DAV:   9    -0.745290763319E+03    0.19621E-05   -0.81700E-05  1800   0.111E-01
   1 F= -.74529076E+03 E0= -.74529076E+03  d E =-.725730E-71

  FREE ENERGIE OF THE ION-ELECTRON SYSTEM (eV)
  ---------------------------------------------------
  free  energy   TOTEN  =      -745.29076332 eV

  energy  without entropy=     -745.29076332  energy(sigma->0) =     -745.29076332

 dipolmoment           0.000000      0.000000      0.535036 electrons x Angstroem

 POSITION                                       TOTAL-FORCE (eV/Angst)
 -----------------------------------------------------------------------------------
     -0.56577      5.19333     20.28590        -0.056297     -0.056896      0.049699
     -0.17664      6.55712     19.73904         0.007407      0.055606     -0.024661
      0.19590      5.70972     20.00098         0.041464     -0.026968     -0.035679
      0.84626      2.50622      8.02250        -0.066968     -0.103833      0.028538
      6.16000      5.94628      8.31021         0.027719      0.061893      0.025566
      3.11534      7.68118      8.66489         0.021848     -0.007904      0.003598
      0.57410      9.88832      9.17183        -0.045800      0.046140      0.017019
      8.50071      7.24445     10.76539        -0.035478     -0.080565     -0.035673
      1.22179      5.52594     10.97589        -0.051253      0.020600      0.024198
      5.06774      2.69012     11.15942         0.088417     -0.124177      0.041506
      1.38553      2.02474     11.48983        -0.005050     -0.046653     -0.069131
      4.68539      6.35296     11.51265         0.071705      0.080394     -0.094952
      2.97560      9.60103     12.43188         0.052436      0.029226     -0.111416
      8.40923      4.15585     12.61843         0.090093      0.037631     -0.184289
      6.80215      9.17749     13.25002         0.076980     -0.076939     -0.329111
      0.06131      8.32482     13.68962        -0.350068      0.084354     -0.550641
      6.81829      1.57428     14.22677        -0.043875     -0.018543     -0.324846
      3.07046      1.64898     14.62169        -0.160338      0.131058     -0.141078
      2.07623      5.47004     14.82953        -0.033035     -0.404228     -0.265100
      6.92974      6.57147     15.65269        -0.023310     -0.066135     -0.138320
      8.80080      3.51514     16.58640         0.057576      0.018921     -0.073133
      7.88514     10.10438     16.38979         0.012109      0.006565     -0.021894
      4.85543      3.47299     16.99186         0.015441      0.107155     -0.062271
     -0.09644      7.16200     17.06431        -0.008997     -0.008987     -0.035018
      3.69720      6.57297     17.78616         0.003350     -0.033681     -0.011621
      2.24296      1.31477     18.15811        -0.026208      0.007845      0.002255
      7.03957      4.56312     19.56696         0.032683      0.072514     -0.017753
      6.47828      8.44133     19.00321        -0.010049     -0.003154     -0.067371
      3.17115      9.28337     19.97920        -0.005393     -0.081812      0.039424
      9.77438      2.38375     19.88644         0.075773      0.041077     -0.010053
     -0.11735      1.79721     14.19251         0.041518      0.031104      0.121972
      1.40183      4.40541     17.97201        -0.000257      0.006559      0.056573
      1.18081      8.13837     11.05322         0.036808      0.006550      0.046870
      8.40369      6.55825     13.51102        -0.050033      0.134779      0.177600
      0.46798      0.76614      9.65583        -0.009280      0.035800      0.045163
      5.33244      7.79372      9.65682         0.036845     -0.059307      0.088423
      9.08970      4.85216     10.23538        -0.000454      0.040853      0.095025
      6.56517      0.84961     11.86527        -0.018016     -0.046522      0.104695
      1.59419      7.74397     15.48472         0.588513      0.253417      0.630896
      6.02031      8.85176     15.54692        -0.126310      0.073035      0.642435
      4.15056      1.17975     16.76593         0.276864     -0.142197      0.100072
      7.80641      2.53165     18.56307        -0.119834     -0.036135      0.137048
      4.67584      7.12966     20.00982        -0.059558      0.079752      0.074426
      6.48562     10.11519     10.20260        -0.135099      0.050760      0.000452
      3.55276      9.36442     16.26497        -0.043104     -0.039661     -0.064466
      6.35257      0.46288     18.67348        -0.071758     -0.037256     -0.237756
      3.39560      4.35001      9.12310        -0.010971      0.063800      0.100186
      5.12048      4.35803     13.93185        -0.088756     -0.075835      0.252593
 -----------------------------------------------------------------------------------
    total drift:                                0.001250     -0.004009      0.013027
```

For H₂O alone:

```
  FREE ENERGIE OF THE ION-ELECTRON SYSTEM (eV)
  ---------------------------------------------------
  free  energy   TOTEN  =       -15.06444121 eV

  energy  without entropy=      -15.06444121  energy(sigma->0) =      -15.06444121
```

So E = −745.2908 − (−729.6268) − (−15.0644) = −0.600 eV, against PET-MAD's −0.602. The largest force on the molecule's atoms is 0.09 eV/Å.

With CO₂:

```
       N       E                     dE             d eps       ncg     rms          rms(c)
DAV:   1    -0.755087918576E+03   -0.75509E+03   -0.99709E+00  3760   0.162E+01    0.748E+00
DAV:   2    -0.755148670488E+03   -0.60752E-01   -0.10162E+00  4544   0.770E+00    0.460E+00
DAV:   3    -0.755184185846E+03   -0.35515E-01   -0.27815E-01  4384   0.362E+00    0.133E+00
DAV:   4    -0.755191258801E+03   -0.70730E-02   -0.85349E-02  4528   0.184E+00    0.519E-01
DAV:   5    -0.755188630190E+03    0.26286E-02   -0.93530E-03  3824   0.111E+00    0.330E-01
DAV:   6    -0.755189357826E+03   -0.72764E-03   -0.11664E-02  4104   0.372E-01    0.173E-01
DAV:   7    -0.755188907988E+03    0.44984E-03   -0.12812E-03  3168   0.376E-01    0.111E-01
DAV:   8    -0.755188741882E+03    0.16611E-03   -0.78710E-04  3416   0.197E-01    0.349E-02
DAV:   9    -0.755188735610E+03    0.62719E-05   -0.82531E-05  1856   0.114E-01
   1 F= -.75518874E+03 E0= -.75518874E+03  d E =-.287190E-30

  FREE ENERGIE OF THE ION-ELECTRON SYSTEM (eV)
  ---------------------------------------------------
  free  energy   TOTEN  =      -755.18873561 eV

  energy  without entropy=     -755.18873561  energy(sigma->0) =     -755.18873561

 dipolmoment           0.000000      0.000000      0.475651 electrons x Angstroem

 POSITION                                       TOTAL-FORCE (eV/Angst)
 -----------------------------------------------------------------------------------
      0.04156      6.63275     20.50249         0.012330     -0.033976     -0.055670
     -0.84864      7.27705     20.85340        -0.149969      0.132932      0.068646
      0.94511      5.98119     20.16063         0.135173     -0.096454     -0.045281
      0.84626      2.50622      8.02250        -0.066203     -0.103193      0.026410
      6.16000      5.94628      8.31021         0.029127      0.060103      0.023934
      3.11534      7.68118      8.66489         0.019424     -0.008115      0.001802
      0.57410      9.88832      9.17183        -0.044024      0.044077      0.015639
      8.50071      7.24445     10.76539        -0.034695     -0.078652     -0.036153
      1.22179      5.52594     10.97589        -0.047463      0.020944      0.026216
      5.06774      2.69012     11.15942         0.086628     -0.122892      0.040175
      1.38553      2.02474     11.48983        -0.003535     -0.045602     -0.069574
      4.68539      6.35296     11.51265         0.070668      0.077849     -0.092651
      2.97560      9.60103     12.43188         0.048303      0.025498     -0.110732
      8.40923      4.15585     12.61843         0.091020      0.037968     -0.190702
      6.80215      9.17749     13.25002         0.076059     -0.077758     -0.371423
      0.06131      8.32482     13.68962        -0.352921      0.069389     -0.514834
      6.81829      1.57428     14.22677        -0.044769     -0.008510     -0.314302
      3.07046      1.64898     14.62169        -0.154978      0.118560     -0.118007
      2.07623      5.47004     14.82953        -0.002689     -0.403154     -0.291154
      6.92974      6.57147     15.65269        -0.015802     -0.075125     -0.134186
      8.86838      3.53442     16.52665         0.042733      0.032932     -0.093516
      7.90790     10.08946     16.36995         0.013123      0.015980     -0.046636
      4.79661      3.51225     16.98500         0.019463      0.090570     -0.052038
     -0.05864      7.12120     17.09396        -0.051216     -0.001965     -0.000829
      3.69201      6.62893     17.79618         0.003810     -0.060215     -0.002589
      2.26292      1.29477     18.17229        -0.031631      0.004409     -0.006169
      7.07622      4.70957     19.41521         0.013049      0.084215     -0.009222
      6.45177      8.54816     18.93486         0.013231     -0.007841     -0.061786
      3.20870      9.37983     19.97662        -0.027061     -0.102343      0.050102
     -0.40297      2.53917     19.86202         0.090969      0.050300     -0.011182
     -0.11735      1.79721     14.19251         0.049371      0.009091      0.086816
      1.47603      4.37025     17.89562         0.011197      0.007926      0.050285
      1.18081      8.13837     11.05322         0.039112      0.006004      0.041875
      8.40369      6.55825     13.51102        -0.056987      0.131265      0.179557
      0.46798      0.76614      9.65583        -0.011628      0.034757      0.045677
      5.33244      7.79372      9.65682         0.038410     -0.057423      0.088509
      9.08970      4.85216     10.23538        -0.005178      0.035788      0.095068
      6.56517      0.84961     11.86527        -0.010021     -0.048248      0.099476
      1.59419      7.74397     15.48472         0.569098      0.267090      0.664438
      6.02031      8.85176     15.54692        -0.080712      0.096057      0.666843
      4.16511      1.19355     16.76558         0.268661     -0.139809      0.106759
      7.83910      2.63666     18.53100        -0.152587     -0.081625      0.153425
      4.70314      7.21947     19.99968        -0.070491      0.079986      0.072032
      6.48562     10.11519     10.20260        -0.135115      0.050421     -0.003526
      3.55147      9.36837     16.26325        -0.035313     -0.012911     -0.064105
      6.40199      0.54567     18.62630        -0.064759     -0.010487     -0.241360
      3.39560      4.35001      9.12310        -0.010188      0.061502      0.099914
      5.12048      4.35803     13.93185        -0.081024     -0.069316      0.234031
 -----------------------------------------------------------------------------------
    total drift:                               -0.009893      0.022204      0.020631
```

For CO₂ alone:

```
  FREE ENERGIE OF THE ION-ELECTRON SYSTEM (eV)
  ---------------------------------------------------
  free  energy   TOTEN  =       -25.19075556 eV

  energy  without entropy=      -25.19075556  energy(sigma->0) =      -25.19075556
```

So E = −755.1887 − (−729.6268) − (−25.1908) = −0.371 eV, against PET-MAD's −0.519. The largest force on the molecule's atoms is 0.21 eV/Å.

With H₂O, split:

```
       N       E                     dE             d eps       ncg     rms          rms(c)
DAV:   1    -0.744553246958E+03   -0.74455E+03   -0.95645E+00  3624   0.162E+01    0.658E+00
DAV:   2    -0.744631253747E+03   -0.78007E-01   -0.11486E+00  4432   0.810E+00    0.497E+00
DAV:   3    -0.744671752029E+03   -0.40498E-01   -0.31411E-01  4320   0.424E+00    0.106E+00
DAV:   4    -0.744677909909E+03   -0.61579E-02   -0.97837E-02  4456   0.215E+00    0.527E-01
DAV:   5    -0.744675523766E+03    0.23861E-02   -0.11054E-02  3840   0.114E+00    0.374E-01
DAV:   6    -0.744676271320E+03   -0.74755E-03   -0.10027E-02  4032   0.408E-01    0.223E-01
DAV:   7    -0.744675916352E+03    0.35497E-03   -0.16553E-03  3456   0.326E-01    0.105E-01
DAV:   8    -0.744675660737E+03    0.25561E-03   -0.62010E-04  3152   0.214E-01    0.348E-02
DAV:   9    -0.744675677781E+03   -0.17044E-04   -0.13601E-04  2064   0.110E-01
   1 F= -.74467568E+03 E0= -.74467568E+03  d E =-.456082E-87

  FREE ENERGIE OF THE ION-ELECTRON SYSTEM (eV)
  ---------------------------------------------------
  free  energy   TOTEN  =      -744.67567778 eV

  energy  without entropy=     -744.67567778  energy(sigma->0) =     -744.67567778

 dipolmoment           0.000000      0.000000      0.719732 electrons x Angstroem

 POSITION                                       TOTAL-FORCE (eV/Angst)
 -----------------------------------------------------------------------------------
     -0.18219      1.49964     19.28875        -0.007801     -0.059634      0.008598
      0.20626      3.21679     20.24154         0.000645      0.003147      0.022387
      9.61501      2.36753     19.37816         0.078599      0.057609     -0.063739
      0.84626      2.50622      8.02250        -0.066793     -0.105205      0.029397
      6.16000      5.94628      8.31021         0.026752      0.063573      0.025816
      3.11534      7.68118      8.66489         0.021846     -0.007627      0.004494
      0.57410      9.88832      9.17183        -0.046816      0.044693      0.018118
      8.50071      7.24445     10.76539        -0.034291     -0.078996     -0.033978
      1.22179      5.52594     10.97589        -0.050453      0.023567      0.024930
      5.06774      2.69012     11.15942         0.088859     -0.124432      0.042570
      1.38553      2.02474     11.48983        -0.005839     -0.047369     -0.070070
      4.68539      6.35296     11.51265         0.071051      0.080062     -0.093692
      2.97560      9.60103     12.43188         0.049009      0.027087     -0.117608
      8.40923      4.15585     12.61843         0.092011      0.045320     -0.200489
      6.80215      9.17749     13.25002         0.090970     -0.072686     -0.307853
      0.06131      8.32482     13.68962        -0.367138      0.076231     -0.542745
      6.81829      1.57428     14.22677        -0.064449     -0.038126     -0.357327
      3.07046      1.64898     14.62169        -0.175541      0.151650     -0.139059
      2.07623      5.47004     14.82953        -0.029956     -0.405953     -0.287185
      6.92974      6.57147     15.65269        -0.031149     -0.016042     -0.124118
      8.75462      3.52916     16.43442         0.059047      0.035848     -0.086644
      7.88677     10.10967     16.39917         0.023752      0.011107     -0.030677
      4.83784      3.49680     16.99732         0.006703      0.115053     -0.051573
     -0.06933      7.17908     17.09504        -0.040447     -0.019080     -0.017411
      3.63933      6.59508     17.81239         0.002427     -0.042513     -0.040620
      2.21049      1.36408     18.15713        -0.022885      0.012340      0.009703
      7.31218      4.57605     19.52425        -0.002557      0.082029     -0.009044
      6.39004      8.49851     18.99376         0.010595     -0.000058     -0.083782
      3.12013      9.36125     19.97673         0.028619     -0.054117      0.000760
      1.07151      4.06842     20.90920         0.026251      0.046176      0.007126
     -0.11735      1.79721     14.19251         0.057183      0.006794      0.074415
      1.33411      4.43683     17.87461         0.007904     -0.021145      0.047165
      1.18081      8.13837     11.05322         0.036816      0.005618      0.045663
      8.40369      6.55825     13.51102        -0.047308      0.125399      0.174562
      0.46798      0.76614      9.65583        -0.010249      0.035301      0.043842
      5.33244      7.79372      9.65682         0.036317     -0.059491      0.085649
      9.08970      4.85216     10.23538        -0.005810      0.036057      0.100474
      6.56517      0.84961     11.86527        -0.020903     -0.043337      0.112472
      1.59419      7.74397     15.48472         0.593127      0.288691      0.673493
      6.02031      8.85176     15.54692        -0.161156      0.066654      0.657221
      4.14161      1.19730     16.77511         0.303971     -0.160264      0.090293
      7.82080      2.55146     18.44980        -0.112826     -0.088966      0.158522
      4.58519      7.19591     20.03559        -0.031133      0.080434      0.097744
      6.48562     10.11519     10.20260        -0.135990      0.051031      0.002500
      3.54744      9.37713     16.24582        -0.067028     -0.050980     -0.053914
      6.35543      0.49631     18.64203        -0.084385     -0.060967     -0.199324
      3.39560      4.35001      9.12310        -0.012794      0.066851      0.103037
      5.12048      4.35803     13.93185        -0.076760     -0.081331      0.249901
 -----------------------------------------------------------------------------------
    total drift:                                0.010394     -0.010882      0.021796
```

So E = −744.6757 − (−729.6268) − (−15.0644) = 0.016 eV, against PET-MAD's 0.007. The largest force on the molecule's atoms is 0.12 eV/Å.

### Result

| Molecule | PET-MAD (eV) | DFT at that geometry, where checked (eV) | Closest contacts (Å) |
| --- | --- | --- | --- |
| NH₃ | −0.69 | −0.85 | N–Sn 2.45, H–Cl 2.48 |
| H₂O | −0.60 | −0.60 | O–K 2.70, H–Cl 2.74 |
| CO₂ | −0.52 | −0.37 | O–K 2.83, C–Cl 3.44 |
| CO | −0.27 |  | C–K 3.13, O–Cl 3.95 |
| H₂O, split | 0.01 | 0.02 | H–Cl 1.39, O–Sn 2.03 |

DFT differs from PET-MAD by −0.15, 0.00, +0.15 and +0.01 eV. The largest in size, 0.15 eV, is taken as PET-MAD's error bar for the molecules that were checked.

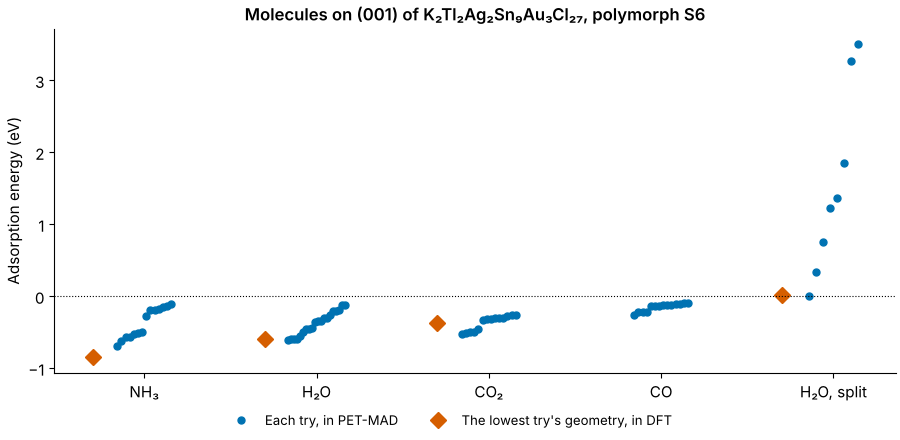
The adsorption energy at the end of each try that counts. Below zero the molecule is bound.

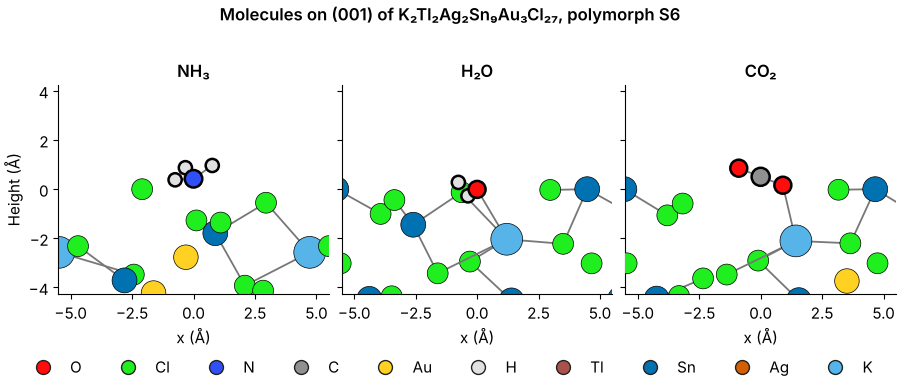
The geometries of the most strongly bound molecules in PET-MAD, seen along y, with a slice of the slab 7.2 Å deep. The molecule's atoms have heavy outlines and are drawn in front, and heights are from the face's outermost atom, which can lie outside the slice.

### Limits

These are static energies at 0 K for one molecule in each cell, with no zero-point energy or entropy. No barrier to splitting was calculated, and a search from random starts can miss the lowest site. Molecules with a spin, such as O₂, were left out, as PET-MAD has none. CO₂ was only started straight, and its lowest try stayed nearly so. Bent and bonded to the face, it might bind far more strongly. Under NH₃ an atom of the face moves 1.1 Å. Under H₂O, split, an atom of the face moves 2.4 Å. Spin–orbit coupling is left out, though it is strong in Au and Tl.
